# Simulated properties of NaZn2AsSe, polymorph F3

The nominal charges in NaZn2AsSe are Na +1, Zn +2, As -3 and Se -2. A structure search gave the polymorphs and their orderings their names. “The learned potential” is the interatomic potential of that search. PET-MAD and PET-OMat are open learned potentials, and are named wherever they're used. Our DFT code, like VASP, is a plane-wave DFT code. These logs supplement a report on the compound, whose other calculations supply the inputs that aren't derived here.

F3-43, an ordering of polymorph F3, as relaxed in r²SCAN+rVV10 with no U, in fractional coordinates:
P1; a 7.079, b 7.079, c 29.227, α 85.4, β 87.6, γ 60.0
Na 0.333 0.125 0.411
Na 0.000 0.208 0.159
Na 0.005 0.290 0.909
Na 0.997 0.373 0.662
Na 0.999 0.791 0.410
Na 0.667 0.875 0.159
Na 0.669 0.956 0.909
Na 0.667 0.042 0.662
Na 0.666 0.458 0.410
Na 0.333 0.542 0.159
Na 0.334 0.626 0.909
Na 0.331 0.710 0.662
Zn 0.002 0.932 0.988
Zn 0.000 0.850 0.234
Zn 0.334 0.908 0.061
Zn 0.000 0.491 0.313
Zn 0.999 0.092 0.507
Zn 0.013 0.997 0.755
Zn 0.332 0.065 0.588
Zn 0.321 0.990 0.813
Zn 0.668 0.598 0.989
Zn 0.666 0.516 0.234
Zn 0.000 0.575 0.061
Zn 0.667 0.158 0.313
Zn 0.666 0.758 0.508
Zn 0.665 0.694 0.749
Zn 0.999 0.732 0.588
Zn 0.001 0.670 0.813
Zn 0.335 0.265 0.990
Zn 0.333 0.183 0.234
Zn 0.668 0.241 0.060
Zn 0.333 0.824 0.313
Zn 0.333 0.425 0.508
Zn 0.318 0.346 0.749
Zn 0.665 0.399 0.587
Zn 0.682 0.307 0.819
As 0.333 0.852 0.228
As 0.330 0.020 0.726
As 0.336 0.936 0.976
As 0.998 0.064 0.593
As 0.004 0.975 0.846
As 0.000 0.518 0.228
As 0.999 0.689 0.726
As 0.002 0.602 0.976
As 0.665 0.730 0.593
As 0.667 0.185 0.228
As 0.668 0.270 0.976
As 0.332 0.397 0.593
Se 0.999 0.436 0.476
Se 0.000 0.897 0.094
Se 0.000 0.147 0.345
Se 0.666 0.102 0.476
Se 0.667 0.563 0.094
Se 0.666 0.814 0.345
Se 0.668 0.646 0.843
Se 0.332 0.769 0.476
Se 0.334 0.230 0.094
Se 0.333 0.480 0.345
Se 0.664 0.353 0.730
Se 0.335 0.313 0.843
Na has 6 As/Se at 2.97–3.11 Å; Zn has 3 or 4 As/Se at 2.36–2.76 Å.
By those neighbours, the Na polyhedra share edges with one another and form sheets; the Zn polyhedra share corners and edges with one another and form sheets. All the bonds between cations and anions together form a three-dimensional network.

F3-9, an ordering of polymorph F3, as relaxed in r²SCAN+rVV10 with no U, in fractional coordinates:
P1; a 7.083, b 7.085, c 29.110, α 90.0, β 90.0, γ 120.0
Na 0.332 0.002 0.593
Na 0.004 0.670 0.844
Na 0.997 0.666 0.091
Na 0.000 0.667 0.341
Na 0.999 0.335 0.593
Na 0.670 0.003 0.844
Na 0.668 0.997 0.091
Na 0.666 0.000 0.341
Na 0.666 0.669 0.593
Na 0.331 0.331 0.844
Na 0.331 0.329 0.091
Na 0.333 0.333 0.341
Zn 0.013 0.012 0.999
Zn 0.000 0.001 0.749
Zn 0.321 0.000 0.942
Zn 0.000 0.668 0.668
Zn 0.999 0.001 0.497
Zn 0.000 0.999 0.244
Zn 0.333 0.000 0.415
Zn 0.333 0.998 0.170
Zn 0.665 0.316 0.006
Zn 0.667 0.335 0.748
Zn 0.001 0.320 0.942
Zn 0.666 0.002 0.668
Zn 0.666 0.334 0.497
Zn 0.666 0.332 0.244
Zn 0.000 0.334 0.415
Zn 0.999 0.332 0.170
Zn 0.317 0.664 0.006
Zn 0.334 0.667 0.748
Zn 0.682 0.681 0.935
Zn 0.333 0.335 0.668
Zn 0.332 0.668 0.497
Zn 0.332 0.666 0.244
Zn 0.666 0.667 0.415
Zn 0.666 0.665 0.172
As 0.004 0.003 0.909
As 0.999 0.001 0.664
As 0.331 0.997 0.029
As 0.000 0.000 0.412
As 0.999 0.997 0.160
As 0.666 0.335 0.663
As 0.999 0.329 0.029
As 0.666 0.334 0.412
As 0.666 0.332 0.160
As 0.333 0.668 0.663
As 0.333 0.667 0.412
As 0.333 0.665 0.160
Se 0.335 0.001 0.781
Se 0.999 0.668 0.529
Se 0.333 0.999 0.278
Se 0.001 0.336 0.781
Se 0.666 0.001 0.529
Se 0.668 0.334 0.912
Se 0.000 0.333 0.278
Se 0.666 0.666 0.781
Se 0.333 0.334 0.529
Se 0.335 0.667 0.912
Se 0.666 0.666 0.278
Se 0.664 0.663 0.025
Na has 6 As/Se at 2.97–3.15 Å; Zn has 3 or 4 As/Se at 2.36–2.72 Å.
By those neighbours, the Na polyhedra share edges with one another and form sheets; the Zn polyhedra share corners and edges with one another and form sheets. All the bonds between cations and anions together form a three-dimensional network.

F3-1, one ordering of polymorph F3, as relaxed in r²SCAN+rVV10 with no U, in fractional coordinates:
P1; a 4.088, b 4.088, c 29.140, α 90.0, β 90.0, γ 60.0
Na 0.332 0.333 0.592
Na 0.667 0.665 0.843
Na 0.671 0.665 0.091
Na 0.665 0.668 0.341
Zn 0.003 0.998 0.012
Zn 0.000 0.999 0.748
Zn 0.335 0.332 0.942
Zn 0.665 0.665 0.667
Zn 0.998 0.000 0.496
Zn 0.000 0.000 0.244
Zn 0.331 0.335 0.415
Zn 0.336 0.333 0.170
As 0.999 0.999 0.663
As 0.337 0.332 0.027
As 0.998 0.001 0.412
As 0.003 0.999 0.160
Se 0.333 0.332 0.780
Se 0.665 0.667 0.529
Se 0.001 0.998 0.909
Se 0.333 0.334 0.278
Na has 6 As/Se at 2.98–3.13 Å; Zn has 3 or 4 As/Se at 2.36–2.56 Å.
By those neighbours, the Na polyhedra share edges with one another and form sheets; the Zn polyhedra share corners with one another and form sheets. All the bonds between cations and anions together form a three-dimensional network.

A calculation below may use another cell or other axes, or relax the structure again.

## Charges and bonding of NaZn2AsSe in polymorph F3

Values are weighted means over 3 orderings of this polymorph, ordering F3-43 (P1) (58%), ordering F3-9 (P1) (19%) and ordering F3-1 (Cm) (18%), which together stand for 96% of its weight at 300 K. Each one's share includes the orderings that it stands for, which have no DFT of their own.

Bader's analysis divides space at the surfaces across which the electron density has no gradient, so that each nucleus has a basin. The basins were found in the density of all electrons, rebuilt from the projector-augmented waves, with the weights of Yu and Trinkle in critic2. The smooth valence density was then added up in them, since a grid can't resolve the cusps at the nuclei.

### Ordering F3-43 (P1)

The cell has 60 atoms, and these vectors in Å, which fix the axes x, y and z and all fractional coordinates: a₁ = (7.0791, 0.0019, 0.0073); a₂ = (3.5357, 6.1327, 0.0042); a₃ = (2.3244, 0.0290, 29.1347). The density is that of r²SCAN+rVV10 in VASP at 600 eV, on a 4×4×1 mesh of k-points, and is tabulated on a grid of 120×120×500 points.

```
       N       E                     dE             d eps       ncg     rms          rms(c)
DAV:   1    -0.625896806976E+03   -0.62590E+03   -0.15731E+01 10605   0.215E+01    0.414E+00
DAV:   2    -0.625460590747E+03    0.43622E+00   -0.26917E+00 10320   0.204E+01    0.152E+00
DAV:   3    -0.625469318294E+03   -0.87275E-02   -0.64378E-01 11520   0.111E+01    0.676E-01
DAV:   4    -0.625462675235E+03    0.66431E-02   -0.11366E-01 11820   0.593E+00    0.279E-01
DAV:   5    -0.625463023371E+03   -0.34814E-03   -0.32992E-02 12105   0.148E+00    0.150E-01
DAV:   6    -0.625462402432E+03    0.62094E-03   -0.72005E-03  9615   0.120E+00    0.889E-02
DAV:   7    -0.625461412857E+03    0.98958E-03   -0.16497E-03 10545   0.543E-01    0.334E-02
DAV:   8    -0.625461102752E+03    0.31010E-03   -0.61913E-04  9195   0.325E-01    0.146E-02
DAV:   9    -0.625461044866E+03    0.57886E-04   -0.13865E-04  7020   0.105E-01    0.108E-02
DAV:  10    -0.625460997256E+03    0.47610E-04   -0.70369E-05  7320   0.890E-02    0.514E-03
DAV:  11    -0.625460961605E+03    0.35652E-04   -0.10958E-05  4740   0.474E-02    0.278E-03
DAV:  12    -0.625460958519E+03    0.30854E-05   -0.44256E-06  4695   0.231E-02
   1 F= -.62546096E+03 E0= -.62546096E+03  d E =-.445602E-25
```

This is critic2's table, with the atoms in order of atomic number. Volumes are in bohr³, each of 0.14818 Å³. The last column has the valence electrons in each basin, and the columns cp, ncp and mult, which label the sites, aren't used. Nor are Pop and Lap, the sums of the whole density and its Laplacian, which the cusps spoil.

```
* Integrated atomic properties
# Integrable properties 1 to 4
# Id   cp   ncp   Name  Z   mult     Volume            Pop             Lap          electrons
  1    1    1      Na   11  --   6.55256489E+01  1.02328104E+01  2.74208219E-01  6.14452079E+00
  2    2    2      Na   11  --   6.42843631E+01  1.01521017E+01 -9.24887107E-02  6.15336192E+00
  3    3    3      Na   11  --   6.41065076E+01  1.00688031E+01  5.33724971E-02  6.15404335E+00
  4    4    4      Na   11  --   6.37155828E+01  1.01409951E+01  1.30474157E-02  6.15747963E+00
  5    5    5      Na   11  --   6.55567280E+01  1.02787271E+01  1.52079666E-01  6.14444346E+00
  6    6    6      Na   11  --   6.42898693E+01  1.01482032E+01 -6.75917921E-02  6.15336147E+00
  7    7    7      Na   11  --   6.40603256E+01  1.00976171E+01  4.05872420E-02  6.15407730E+00
  8    8    8      Na   11  --   6.36749690E+01  1.06176536E+01  3.46007091E-02  6.15747242E+00
  9    9    9      Na   11  --   6.55658211E+01  1.02670125E+01  1.92899420E-01  6.14438230E+00
  10   10   10     Na   11  --   6.42827316E+01  1.01505679E+01  3.39732921E-01  6.15336656E+00
  11   11   11     Na   11  --   6.39099586E+01  1.01573444E+01  2.68372430E-01  6.15442173E+00
  12   12   12     Na   11  --   6.35619752E+01  1.02574381E+01  1.86285577E-01  6.15787722E+00
  13   13   13     Zn   30  --   1.07403976E+02  3.22087567E+01  3.14812554E+01  1.14772668E+01
  14   14   14     Zn   30  --   1.14360445E+02  4.02824420E+01  3.56762943E+01  1.15220718E+01
  15   15   15     Zn   30  --   1.02203441E+02  2.99280385E+01  4.17247271E-01  1.12681162E+01
  16   16   16     Zn   30  --   1.00985494E+02  2.97684034E+01 -3.20179730E+00  1.12707901E+01
  17   17   17     Zn   30  --   1.01193506E+02  2.97457166E+01 -5.81429875E-01  1.12695703E+01
  18   18   18     Zn   30  --   1.00346671E+02  2.82695691E+01 -9.87444888E-01  1.14012714E+01
  19   19   19     Zn   30  --   1.14472184E+02  3.12578226E+01  1.72235641E+00  1.15254549E+01
  20   20   20     Zn   30  --   1.00325508E+02  2.81580013E+01 -5.59531432E-01  1.13476697E+01
  21   21   21     Zn   30  --   1.07608221E+02  2.95856063E+01  1.49892746E+01  1.14772619E+01
  22   22   22     Zn   30  --   1.14351684E+02  4.06183366E+01  3.45103470E+01  1.15214253E+01
  23   23   23     Zn   30  --   1.02225099E+02  3.01208835E+01  7.82220788E-01  1.12684669E+01
  24   24   24     Zn   30  --   1.00990065E+02  2.97678795E+01 -3.21303043E+00  1.12708530E+01
  25   25   25     Zn   30  --   1.01224248E+02  3.10562767E+01 -2.00909061E+00  1.12697135E+01
  26   26   26     Zn   30  --   1.03538883E+02  2.93797398E+01  6.44584035E+00  1.13884854E+01
  27   27   27     Zn   30  --   1.14501707E+02  3.07962689E+01  2.10679550E+00  1.15255787E+01
  28   28   28     Zn   30  --   1.00255687E+02  2.81656865E+01 -3.43124176E-01  1.13475497E+01
  29   29   29     Zn   30  --   1.07345942E+02  3.20560279E+01  2.81032479E+01  1.14740245E+01
  30   30   30     Zn   30  --   1.14274802E+02  3.20349759E+01  2.25169693E+01  1.15198297E+01
  31   31   31     Zn   30  --   1.02191729E+02  3.31297658E+01 -5.13759975E-02  1.12685694E+01
  32   32   32     Zn   30  --   1.00961201E+02  2.90938099E+01 -1.51321684E+00  1.12707141E+01
  33   33   33     Zn   30  --   1.01241278E+02  3.18310081E+01 -3.20642127E+00  1.12698503E+01
  34   34   34     Zn   30  --   1.03559733E+02  2.85550321E+01  1.65304487E+00  1.13886788E+01
  35   35   35     Zn   30  --   1.15487183E+02  2.90398067E+01  2.34940741E+00  1.15307009E+01
  36   36   36     Zn   30  --   1.00978162E+02  2.91300143E+01  1.55565313E+00  1.13015685E+01
  37   37   37     As   33  --   2.01753591E+02  3.59916086E+01 -2.17857929E+01  1.60071082E+01
  38   38   38     As   33  --   2.09003442E+02  3.40011625E+01  3.38701982E-01  1.60649214E+01
  39   39   39     As   33  --   2.05015398E+02  3.32289721E+01 -3.02935163E+01  1.60364919E+01
  40   40   40     As   33  --   2.00338349E+02  3.27260540E+01 -2.11102808E+00  1.60014495E+01
  41   41   41     As   33  --   2.15418283E+02  3.33146759E+01 -3.19791341E-01  1.60861615E+01
  42   42   42     As   33  --   2.01681818E+02  3.80331129E+01 -3.48766316E+01  1.60066849E+01
  43   43   43     As   33  --   2.09184023E+02  3.35252532E+01 -1.81842619E+00  1.60659065E+01
  44   44   44     As   33  --   2.04918447E+02  3.40111903E+01 -2.48028130E+01  1.60362571E+01
  45   45   45     As   33  --   2.00270842E+02  3.26504714E+01 -6.76329988E+00  1.60009333E+01
  46   46   46     As   33  --   2.01697428E+02  3.74125216E+01 -3.53337259E+01  1.60061425E+01
  47   47   47     As   33  --   2.04969305E+02  3.31344344E+01 -2.24874015E+01  1.60346366E+01
  48   48   48     As   33  --   2.00292968E+02  3.26893507E+01  1.84191555E+00  1.59998305E+01
  49   49   49     Se   34  --   2.36265541E+02  3.58107257E+01  2.10861718E+00  7.05031184E+00
  50   50   50     Se   34  --   2.31006048E+02  3.60791197E+01 -1.08537935E+00  7.06784957E+00
  51   51   51     Se   34  --   2.36082586E+02  3.38355758E+01  3.59125271E+00  7.04943418E+00
  52   52   52     Se   34  --   2.36277450E+02  3.66456950E+01  1.11251237E+00  7.05037441E+00
  53   53   53     Se   34  --   2.30817377E+02  3.48565258E+01 -2.99876104E-01  7.06948776E+00
  54   54   54     Se   34  --   2.36090082E+02  3.37542086E+01  2.63091894E+00  7.04955201E+00
  55   55   55     Se   34  --   2.23510530E+02  3.37960326E+01 -2.15808822E+00  7.05391724E+00
  56   56   56     Se   34  --   2.36242888E+02  3.58158655E+01  3.20362030E+00  7.05002930E+00
  57   57   57     Se   34  --   2.30850020E+02  3.59183014E+01  1.21531374E+00  7.07068729E+00
  58   58   58     Se   34  --   2.36068252E+02  3.38251590E+01  2.35313092E+00  7.04923804E+00
  59   59   59     Se   34  --   2.17677159E+02  3.44085505E+01 -6.14580007E+00  7.03305060E+00
  60   60   60     Se   34  --   2.23609438E+02  3.38185778E+01  1.84698967E+00  7.05525264E+00
------------------------------------------------------------------------------------------------
  Sum                            8.53360259E+03  1.69583229E+03 -5.08815212E-11  6.23999999E+02
```

critic2 took 17.3 s, reading the grids included, with 16 threads (Intel(R) Xeon(R) Processor).

The basins hold 624.000 of the cell's 624 valence electrons, and fill 1264.55 of its 1264.55 Å³. An atom's charge is the valence count that the calculation gives it, less the electrons N in its basin. Its radius is that of a sphere of the basin's volume.

| Site | Atoms | Fractional position | Valence | N | Charge (e) | Volume (Å³) | Radius (Å) |
| --- | --- | --- | --- | --- | --- | --- | --- |
| Na1 | 1 | 0.875 0.667 0.589 | 7 | 6.144 | +0.856 | 9.71 | 1.32 |
| Na2 | 1 | 0.792 0.000 0.841 | 7 | 6.153 | +0.847 | 9.53 | 1.32 |
| Na3 | 1 | 0.710 0.995 0.091 | 7 | 6.154 | +0.846 | 9.50 | 1.31 |
| Na4 | 1 | 0.627 0.003 0.338 | 7 | 6.157 | +0.843 | 9.44 | 1.31 |
| Na5 | 1 | 0.209 0.001 0.590 | 7 | 6.144 | +0.856 | 9.71 | 1.32 |
| Na6 | 1 | 0.125 0.333 0.841 | 7 | 6.153 | +0.847 | 9.53 | 1.32 |
| Na7 | 1 | 0.044 0.331 0.091 | 7 | 6.154 | +0.846 | 9.49 | 1.31 |
| Na8 | 1 | 0.958 0.333 0.338 | 7 | 6.157 | +0.843 | 9.44 | 1.31 |
| Na9 | 1 | 0.542 0.334 0.590 | 7 | 6.144 | +0.856 | 9.72 | 1.32 |
| Na10 | 1 | 0.458 0.667 0.841 | 7 | 6.153 | +0.847 | 9.53 | 1.32 |
| Na11 | 1 | 0.374 0.666 0.091 | 7 | 6.154 | +0.846 | 9.47 | 1.31 |
| Na12 | 1 | 0.290 0.669 0.338 | 7 | 6.158 | +0.842 | 9.42 | 1.31 |
| Zn1 | 1 | 0.068 0.998 0.012 | 12 | 11.477 | +0.523 | 15.92 | 1.56 |
| Zn2 | 1 | 0.150 0.000 0.766 | 12 | 11.522 | +0.478 | 16.95 | 1.59 |
| Zn3 | 1 | 0.092 0.666 0.939 | 12 | 11.268 | +0.732 | 15.14 | 1.53 |
| Zn4 | 1 | 0.509 0.000 0.687 | 12 | 11.271 | +0.729 | 14.96 | 1.53 |
| Zn5 | 1 | 0.908 0.001 0.493 | 12 | 11.270 | +0.730 | 15.00 | 1.53 |
| Zn6 | 1 | 0.003 0.987 0.245 | 12 | 11.401 | +0.599 | 14.87 | 1.53 |
| Zn7 | 1 | 0.935 0.668 0.412 | 12 | 11.525 | +0.475 | 16.96 | 1.59 |
| Zn8 | 1 | 0.010 0.679 0.187 | 12 | 11.348 | +0.652 | 14.87 | 1.53 |
| Zn9 | 1 | 0.402 0.332 0.011 | 12 | 11.477 | +0.523 | 15.95 | 1.56 |
| Zn10 | 1 | 0.484 0.334 0.766 | 12 | 11.521 | +0.479 | 16.95 | 1.59 |
| Zn11 | 1 | 0.425 0.000 0.939 | 12 | 11.268 | +0.732 | 15.15 | 1.53 |
| Zn12 | 1 | 0.842 0.333 0.687 | 12 | 11.271 | +0.729 | 14.97 | 1.53 |
| Zn13 | 1 | 0.242 0.334 0.492 | 12 | 11.270 | +0.730 | 15.00 | 1.53 |
| Zn14 | 1 | 0.306 0.335 0.251 | 12 | 11.389 | +0.611 | 15.34 | 1.54 |
| Zn15 | 1 | 0.268 0.001 0.412 | 12 | 11.526 | +0.474 | 16.97 | 1.59 |
| Zn16 | 1 | 0.330 0.999 0.187 | 12 | 11.348 | +0.652 | 14.86 | 1.53 |
| Zn17 | 1 | 0.735 0.665 0.010 | 12 | 11.474 | +0.526 | 15.91 | 1.56 |
| Zn18 | 1 | 0.817 0.667 0.766 | 12 | 11.520 | +0.480 | 16.93 | 1.59 |
| Zn19 | 1 | 0.759 0.332 0.940 | 12 | 11.269 | +0.731 | 15.14 | 1.53 |
| Zn20 | 1 | 0.176 0.667 0.687 | 12 | 11.271 | +0.729 | 14.96 | 1.53 |
| Zn21 | 1 | 0.575 0.667 0.492 | 12 | 11.270 | +0.730 | 15.00 | 1.53 |
| Zn22 | 1 | 0.654 0.682 0.251 | 12 | 11.389 | +0.611 | 15.35 | 1.54 |
| Zn23 | 1 | 0.601 0.335 0.413 | 12 | 11.531 | +0.469 | 17.11 | 1.60 |
| Zn24 | 1 | 0.693 0.318 0.181 | 12 | 11.302 | +0.698 | 14.96 | 1.53 |
| As1 | 1 | 0.148 0.667 0.772 | 15 | 16.007 | -1.007 | 29.90 | 1.93 |
| As2 | 1 | 0.980 0.670 0.274 | 15 | 16.065 | -1.065 | 30.97 | 1.95 |
| As3 | 1 | 0.064 0.664 0.024 | 15 | 16.037 | -1.037 | 30.38 | 1.94 |
| As4 | 1 | 0.936 0.002 0.407 | 15 | 16.001 | -1.001 | 29.69 | 1.92 |
| As5 | 1 | 0.025 0.996 0.154 | 15 | 16.086 | -1.086 | 31.92 | 1.97 |
| As6 | 1 | 0.482 0.000 0.772 | 15 | 16.007 | -1.007 | 29.89 | 1.93 |
| As7 | 1 | 0.311 0.001 0.274 | 15 | 16.066 | -1.066 | 31.00 | 1.95 |
| As8 | 1 | 0.398 0.998 0.024 | 15 | 16.036 | -1.036 | 30.37 | 1.94 |
| As9 | 1 | 0.270 0.335 0.407 | 15 | 16.001 | -1.001 | 29.68 | 1.92 |
| As10 | 1 | 0.815 0.333 0.772 | 15 | 16.006 | -1.006 | 29.89 | 1.93 |
| As11 | 1 | 0.730 0.332 0.024 | 15 | 16.035 | -1.035 | 30.37 | 1.94 |
| As12 | 1 | 0.603 0.668 0.407 | 15 | 16.000 | -1.000 | 29.68 | 1.92 |
| Se1 | 1 | 0.564 0.001 0.524 | 6 | 7.050 | -1.050 | 35.01 | 2.03 |
| Se2 | 1 | 0.103 0.000 0.906 | 6 | 7.068 | -1.068 | 34.23 | 2.01 |
| Se3 | 1 | 0.853 0.000 0.655 | 6 | 7.049 | -1.049 | 34.98 | 2.03 |
| Se4 | 1 | 0.898 0.334 0.524 | 6 | 7.050 | -1.050 | 35.01 | 2.03 |
| Se5 | 1 | 0.437 0.333 0.906 | 6 | 7.069 | -1.069 | 34.20 | 2.01 |
| Se6 | 1 | 0.186 0.334 0.655 | 6 | 7.050 | -1.050 | 34.98 | 2.03 |
| Se7 | 1 | 0.354 0.332 0.157 | 6 | 7.054 | -1.054 | 33.12 | 1.99 |
| Se8 | 1 | 0.231 0.668 0.524 | 6 | 7.050 | -1.050 | 35.01 | 2.03 |
| Se9 | 1 | 0.770 0.666 0.906 | 6 | 7.071 | -1.071 | 34.21 | 2.01 |
| Se10 | 1 | 0.520 0.667 0.655 | 6 | 7.049 | -1.049 | 34.98 | 2.03 |
| Se11 | 1 | 0.647 0.336 0.270 | 6 | 7.033 | -1.033 | 32.26 | 1.97 |
| Se12 | 1 | 0.687 0.665 0.157 | 6 | 7.055 | -1.055 | 33.14 | 1.99 |

For an error bar the charges were found again in r²SCAN with lighter settings: 500 eV, a 2×2×1 mesh, a grid of 100×100×432 points and no rVV10.

```
* Integrated atomic properties
# Integrable properties 1 to 4
# Id   cp   ncp   Name  Z   mult     Volume            Pop             Lap          electrons
  1    1    1      Na   11  --   6.56903621E+01  1.00263688E+01  2.89324219E-01  6.14340936E+00
  2    2    2      Na   11  --   6.44392101E+01  1.01437869E+01  6.02843556E-01  6.15251769E+00
  3    3    3      Na   11  --   6.42647306E+01  1.00484763E+01  2.07821290E-01  6.15340637E+00
  4    4    4      Na   11  --   6.38680857E+01  1.02753128E+01 -1.35217336E-01  6.15678797E+00
  5    5    5      Na   11  --   6.57221706E+01  1.02268823E+01  7.30917790E-01  6.14332782E+00
  6    6    6      Na   11  --   6.44439421E+01  1.00372869E+01  2.55906400E-01  6.15252948E+00
  7    7    7      Na   11  --   6.42148219E+01  1.00638404E+01  2.96807197E-01  6.15340144E+00
  8    8    8      Na   11  --   6.38246570E+01  1.03136620E+01  8.34110700E-02  6.15677881E+00
  9    9    9      Na   11  --   6.57292428E+01  1.00286524E+01  3.01401918E-01  6.14325324E+00
  10   10   10     Na   11  --   6.44387566E+01  1.00490140E+01  3.14416882E-01  6.15256240E+00
  11   11   11     Na   11  --   6.40672922E+01  1.00973667E+01  1.64368540E-01  6.15378162E+00
  12   12   12     Na   11  --   6.37144320E+01  1.08650106E+01  1.38880413E+00  6.15722332E+00
  13   13   13     Zn   30  --   1.06335587E+02  3.05571266E+01 -7.15090043E+00  1.14556015E+01
  14   14   14     Zn   30  --   1.13136497E+02  3.88268474E+01  1.87819054E+01  1.14983163E+01
  15   15   15     Zn   30  --   1.02019752E+02  2.88394941E+01  1.16106500E+00  1.12624229E+01
  16   16   16     Zn   30  --   1.00899986E+02  2.91593085E+01  2.46328180E+00  1.12668987E+01
  17   17   17     Zn   30  --   1.01116503E+02  3.22521978E+01  8.73266163E+00  1.12657534E+01
  18   18   18     Zn   30  --   9.96130730E+01  2.91273300E+01  3.09805193E+00  1.13861086E+01
  19   19   19     Zn   30  --   1.13233697E+02  2.89923401E+01  1.40011057E+01  1.15016496E+01
  20   20   20     Zn   30  --   9.98781943E+01  3.28844687E+01  1.15555681E+01  1.13378594E+01
  21   21   21     Zn   30  --   1.06525023E+02  2.82955301E+01 -1.10717259E+00  1.14556539E+01
  22   22   22     Zn   30  --   1.13121619E+02  2.83559798E+01  4.99520016E+00  1.14973957E+01
  23   23   23     Zn   30  --   1.02038687E+02  2.83654560E+01 -1.04941528E-01  1.12628625E+01
  24   24   24     Zn   30  --   1.00906651E+02  2.78927769E+01  4.54470586E-01  1.12669546E+01
  25   25   25     Zn   30  --   1.01160301E+02  2.80725704E+01 -4.25677244E-01  1.12661509E+01
  26   26   26     Zn   30  --   1.02733096E+02  2.80385922E+01 -2.37070276E+00  1.13722341E+01
  27   27   27     Zn   30  --   1.13269233E+02  3.80086343E+01  1.01405416E+01  1.15019005E+01
  28   28   28     Zn   30  --   9.98071496E+01  3.37095015E+01  1.13796633E+01  1.13376709E+01
  29   29   29     Zn   30  --   1.06263654E+02  2.81864326E+01 -3.31557394E+00  1.14523597E+01
  30   30   30     Zn   30  --   1.13043661E+02  2.81589203E+01  2.76189472E+00  1.14957850E+01
  31   31   31     Zn   30  --   1.02017331E+02  3.51936343E+01  1.32393062E+01  1.12632853E+01
  32   32   32     Zn   30  --   1.00878099E+02  2.79318205E+01  5.70493924E-01  1.12667908E+01
  33   33   33     Zn   30  --   1.01178131E+02  2.82695176E+01 -2.56689441E-01  1.12663123E+01
  34   34   34     Zn   30  --   1.02763787E+02  2.79578218E+01 -2.22064649E+00  1.13726481E+01
  35   35   35     Zn   30  --   1.14222653E+02  2.80726523E+01  7.85380631E+00  1.15067469E+01
  36   36   36     Zn   30  --   1.00440883E+02  3.08279330E+01 -1.28146757E+01  1.12904401E+01
  37   37   37     As   33  --   2.02626936E+02  3.26393424E+01 -1.25396389E+01  1.60277178E+01
  38   38   38     As   33  --   2.09770045E+02  3.43402465E+01 -1.02659096E+00  1.60805878E+01
  39   39   39     As   33  --   2.05818876E+02  3.26008126E+01  8.26360231E+00  1.60556272E+01
  40   40   40     As   33  --   2.01209099E+02  3.39050594E+01 -8.56286525E+00  1.60218814E+01
  41   41   41     As   33  --   2.16085891E+02  3.26655823E+01 -6.45166793E+00  1.60996627E+01
  42   42   42     As   33  --   2.02556588E+02  3.35260978E+01 -1.02668439E+01  1.60272727E+01
  43   43   43     As   33  --   2.09948838E+02  3.32647769E+01 -1.44276930E+00  1.60816264E+01
  44   44   44     As   33  --   2.05707005E+02  3.30121806E+01 -9.16672101E-01  1.60552807E+01
  45   45   45     As   33  --   2.01139773E+02  3.28612582E+01 -9.93108459E+00  1.60212573E+01
  46   46   46     As   33  --   2.02566145E+02  3.25622305E+01 -2.48671808E+00  1.60266600E+01
  47   47   47     As   33  --   2.05755778E+02  3.30235483E+01  5.09285640E+00  1.60534986E+01
  48   48   48     As   33  --   2.01152940E+02  3.42799818E+01 -1.26262462E+01  1.60200798E+01
  49   49   49     Se   34  --   2.36517029E+02  3.35416821E+01 -5.69685728E+00  7.05826078E+00
  50   50   50     Se   34  --   2.31313676E+02  3.41298490E+01 -6.69800611E-03  7.07646441E+00
  51   51   51     Se   34  --   2.36322186E+02  3.56978725E+01 -1.44239615E+00  7.05748768E+00
  52   52   52     Se   34  --   2.36526202E+02  3.36011895E+01 -3.38150823E+00  7.05826811E+00
  53   53   53     Se   34  --   2.31145697E+02  3.44164770E+01 -7.51174830E+00  7.07844074E+00
  54   54   54     Se   34  --   2.36336989E+02  3.42379179E+01 -1.60771651E+00  7.05774019E+00
  55   55   55     Se   34  --   2.23913760E+02  3.36433978E+01 -1.91583982E+00  7.06541789E+00
  56   56   56     Se   34  --   2.36487215E+02  3.39180665E+01  1.26054946E+00  7.05783098E+00
  57   57   57     Se   34  --   2.31186204E+02  3.36808638E+01 -9.92345938E+00  7.07974738E+00
  58   58   58     Se   34  --   2.36316094E+02  3.51200223E+01 -2.04414934E+00  7.05738408E+00
  59   59   59     Se   34  --   2.18171887E+02  3.34893680E+01  1.26431165E+00  7.04629696E+00
  60   60   60     Se   34  --   2.24006788E+02  3.37672552E+01 -2.02269138E+00  7.06673702E+00
------------------------------------------------------------------------------------------------
  Sum                            8.53360259E+03  1.65607763E+03 -1.63953295E-11  6.24000010E+02
```

critic2 took 15.9 s, reading the grids included, with 16 threads (AMD EPYC).

Then they were found with those settings in the hybrid HSE06.

```
       N       E                     dE             d eps       ncg     rms          rms(c)
DAV:   1    -0.206932275796E+03   -0.20693E+03   -0.19435E+01  4200   0.340E+01    0.653E+00
DAV:   2    -0.207192519958E+03   -0.26024E+00   -0.29902E+00  4380   0.634E+00    0.534E+00
DAV:   3    -0.207147795340E+03    0.44725E-01   -0.14070E-01  3870   0.294E+00    0.395E+00
DAV:   4    -0.207129504333E+03    0.18291E-01   -0.41673E-02  3630   0.140E+00    0.280E+00
DAV:   5    -0.207121270901E+03    0.82334E-02   -0.80609E-03  2550   0.493E-01    0.201E+00
DAV:   6    -0.207116649234E+03    0.46217E-02   -0.30968E-03  2025   0.244E-01    0.145E+00
DAV:   7    -0.207114007137E+03    0.26421E-02   -0.13402E-03  1695   0.215E-01    0.107E+00
DAV:   8    -0.207112548046E+03    0.14591E-02   -0.12458E-03  1575   0.217E-01    0.773E-01
DAV:   9    -0.207111771937E+03    0.77611E-03   -0.10968E-03  1560   0.183E-01    0.561E-01
DAV:  10    -0.207111371326E+03    0.40061E-03   -0.92505E-04  1560   0.191E-01    0.404E-01
DAV:  11    -0.207111170583E+03    0.20074E-03   -0.72191E-04  1560   0.164E-01    0.287E-01
DAV:  12    -0.207111079131E+03    0.91453E-04   -0.57385E-04  1560   0.148E-01    0.201E-01
DAV:  13    -0.207111039562E+03    0.39568E-04   -0.41541E-04  1560   0.137E-01    0.140E-01
DAV:  14    -0.207111026817E+03    0.12746E-04   -0.30921E-04  1560   0.115E-01
   1 F= -.20711103E+03 E0= -.20711103E+03  d E =-.616290E-27
```

```
* Integrated atomic properties
# Integrable properties 1 to 4
# Id   cp   ncp   Name  Z   mult     Volume            Pop             Lap          electrons
  1    1    1      Na   11  --   6.59038560E+01  1.00322989E+01  2.84055494E-01  6.14907263E+00
  2    2    2      Na   11  --   6.46203094E+01  1.01512742E+01  5.88118814E-01  6.15973103E+00
  3    3    3      Na   11  --   6.44201970E+01  1.00563545E+01  1.85844069E-01  6.16091420E+00
  4    4    4      Na   11  --   6.40202783E+01  1.02837915E+01 -2.43952789E-01  6.16486194E+00
  5    5    5      Na   11  --   6.59356100E+01  1.02328251E+01  7.48569328E-01  6.14899790E+00
  6    6    6      Na   11  --   6.46254260E+01  1.00447495E+01  2.57136162E-01  6.15972400E+00
  7    7    7      Na   11  --   6.43718690E+01  1.00717673E+01  2.87151775E-01  6.16095510E+00
  8    8    8      Na   11  --   6.39764083E+01  1.03221500E+01  1.28237458E-02  6.16486049E+00
  9    9    9      Na   11  --   6.59454174E+01  1.00346136E+01  2.91676281E-01  6.14894535E+00
  10   10   10     Na   11  --   6.46188573E+01  1.00564612E+01  2.99601638E-01  6.15974189E+00
  11   11   11     Na   11  --   6.42200567E+01  1.01053023E+01  1.06205072E-01  6.16134139E+00
  12   12   12     Na   11  --   6.38617431E+01  1.08735102E+01  1.37064226E+00  6.16529748E+00
  13   13   13     Zn   30  --   1.04773001E+02  3.05340207E+01 -6.43182557E+00  1.14329566E+01
  14   14   14     Zn   30  --   1.11208864E+02  3.87972638E+01  2.40050421E+01  1.14696955E+01
  15   15   15     Zn   30  --   1.00754652E+02  2.88209448E+01  1.21434850E+00  1.12442359E+01
  16   16   16     Zn   30  --   9.99379772E+01  2.91427281E+01  2.43416406E+00  1.12505668E+01
  17   17   17     Zn   30  --   1.00136877E+02  3.22354101E+01  8.14227197E+00  1.12492528E+01
  18   18   18     Zn   30  --   9.84403994E+01  2.91090593E+01  2.46911291E+00  1.13681518E+01
  19   19   19     Zn   30  --   1.11295051E+02  2.89631385E+01  1.39234062E+01  1.14730123E+01
  20   20   20     Zn   30  --   9.86738091E+01  3.28655125E+01  1.15182134E+01  1.13192640E+01
  21   21   21     Zn   30  --   1.04985371E+02  2.82730902E+01 -1.28989161E+00  1.14336239E+01
  22   22   22     Zn   30  --   1.11199019E+02  2.83269719E+01  5.02589561E+00  1.14691011E+01
  23   23   23     Zn   30  --   1.00773558E+02  2.83468579E+01 -3.21999174E-02  1.12445637E+01
  24   24   24     Zn   30  --   9.99427965E+01  2.78762015E+01  4.87193965E-01  1.12506395E+01
  25   25   25     Zn   30  --   1.00178427E+02  2.80557812E+01 -4.33702813E-01  1.12495497E+01
  26   26   26     Zn   30  --   1.01337853E+02  2.80183686E+01 -2.25257283E+00  1.13523421E+01
  27   27   27     Zn   30  --   1.11326361E+02  3.79790221E+01  1.49770587E+01  1.14731618E+01
  28   28   28     Zn   30  --   9.86131000E+01  3.36906177E+01  1.14594693E+01  1.13192266E+01
  29   29   29     Zn   30  --   1.04740458E+02  2.81642727E+01 -3.27177408E+00  1.14306008E+01
  30   30   30     Zn   30  --   1.11119968E+02  2.81299353E+01  2.89790987E+00  1.14675103E+01
  31   31   31     Zn   30  --   1.00755998E+02  3.51748736E+01  1.42130113E+01  1.12449625E+01
  32   32   32     Zn   30  --   9.99172052E+01  2.79152607E+01  6.28349804E-01  1.12504828E+01
  33   33   33     Zn   30  --   1.00195675E+02  2.82527079E+01 -3.35279868E-01  1.12497026E+01
  34   34   34     Zn   30  --   1.01369843E+02  2.79375942E+01 -1.94766414E+00  1.13527348E+01
  35   35   35     Zn   30  --   1.12245884E+02  2.80432069E+01  7.68095907E+00  1.14778706E+01
  36   36   36     Zn   30  --   9.91353782E+01  3.08090757E+01 -1.32562021E+01  1.12718814E+01
  37   37   37     As   33  --   2.04539838E+02  3.26655188E+01 -1.49256647E+01  1.60531477E+01
  38   38   38     As   33  --   2.11516964E+02  3.43635651E+01 -9.31698662E-01  1.61030297E+01
  39   39   39     As   33  --   2.07584438E+02  3.26239569E+01  8.27418066E+00  1.60778906E+01
  40   40   40     As   33  --   2.03087711E+02  3.39316113E+01 -1.14898126E+01  1.60474814E+01
  41   41   41     As   33  --   2.17853735E+02  3.26893366E+01 -7.44640768E+00  1.61225196E+01
  42   42   42     As   33  --   2.04463565E+02  3.35521913E+01 -1.28144646E+01  1.60526301E+01
  43   43   43     As   33  --   2.11698519E+02  3.32881941E+01 -9.19639435E-01  1.61041515E+01
  44   44   44     As   33  --   2.07471655E+02  3.30353946E+01 -1.39227797E+00  1.60776153E+01
  45   45   45     As   33  --   2.03058836E+02  3.28880846E+01 -1.21730133E+01  1.60471351E+01
  46   46   46     As   33  --   2.04477654E+02  3.25883954E+01 -2.45140956E+00  1.60520822E+01
  47   47   47     As   33  --   2.07547418E+02  3.30470189E+01  5.37023635E+00  1.60761064E+01
  48   48   48     As   33  --   2.03071351E+02  3.43068434E+01 -1.21583227E+01  1.60460037E+01
  49   49   49     Se   34  --   2.37333131E+02  3.35538595E+01 -5.57107341E+00  7.07014499E+00
  50   50   50     Se   34  --   2.32192885E+02  3.41414228E+01 -2.83888088E-01  7.08800008E+00
  51   51   51     Se   34  --   2.37125170E+02  3.57098575E+01 -1.40839122E+00  7.06921474E+00
  52   52   52     Se   34  --   2.37346917E+02  3.36134266E+01 -3.04442223E+00  7.07021195E+00
  53   53   53     Se   34  --   2.32009800E+02  3.44277420E+01 -8.18065989E+00  7.08967041E+00
  54   54   54     Se   34  --   2.37133324E+02  3.42497703E+01 -1.57909029E+00  7.06933867E+00
  55   55   55     Se   34  --   2.24578902E+02  3.36523357E+01 -1.23532231E+00  7.07417899E+00
  56   56   56     Se   34  --   2.37312436E+02  3.39304148E+01  1.35961768E+00  7.06987389E+00
  57   57   57     Se   34  --   2.32041544E+02  3.36919979E+01 -1.08137716E+01  7.09084461E+00
  58   58   58     Se   34  --   2.37113262E+02  3.51319178E+01 -2.09823355E+00  7.06902655E+00
  59   59   59     Se   34  --   2.18803583E+02  3.34979894E+01  1.47230123E+00  7.05475268E+00
  60   60   60     Se   34  --   2.24662399E+02  3.37761207E+01 -1.57193783E+00  7.07542577E+00
------------------------------------------------------------------------------------------------
  Sum                            8.53360259E+03  1.65608398E+03 -4.02369249E-11  6.24000010E+02
```

The error bar is the root of the sum of the squares of the two changes in each element's mean. It covers the settings and the choice between these two functionals, and not the choice of how to divide space.

| Element | First run (e) | Lighter settings (e) | HSE06 (e) | ± |
| --- | --- | --- | --- | --- |
| Na | +0.848 | +0.848 | +0.841 | 0.007 |
| Zn | +0.618 | +0.631 | +0.652 | 0.025 |
| As | -1.029 | -1.048 | -1.072 | 0.030 |
| Se | -1.054 | -1.063 | -1.074 | 0.014 |

Hirshfeld's rule divides space otherwise. It shares the density at each point among the atoms in proportion to their free, neutral densities, and usually gives smaller charges. Here it was applied to the smooth valence density of the first run.

```
* Integrated atomic properties
# Integrable properties 1 to 4
# Id   cp   ncp   Name  Z   mult     Volume            Pop             Lap          electrons
  1    1    1      Na   11  --   1.37265656E+02  1.09518942E+01  1.15098260E+00  6.84502960E+00
  2    2    2      Na   11  --   1.28837951E+02  1.08624675E+01  1.08902255E+00  6.86018189E+00
  3    3    3      Na   11  --   1.27093309E+02  1.07753122E+01  1.01078617E+00  6.86341032E+00
  4    4    4      Na   11  --   1.24096877E+02  1.08462815E+01  9.85670564E-01  6.87041539E+00
  5    5    5      Na   11  --   1.37329359E+02  1.09977716E+01  1.15142239E+00  6.84493504E+00
  6    6    6      Na   11  --   1.28844970E+02  1.08585513E+01  1.08893349E+00  6.86017471E+00
  7    7    7      Na   11  --   1.27047010E+02  1.08042486E+01  1.00926814E+00  6.86365838E+00
  8    8    8      Na   11  --   1.24072885E+02  1.13230638E+01  9.81093275E-01  6.87062159E+00
  9    9    9      Na   11  --   1.37321665E+02  1.09859563E+01  1.15134525E+00  6.84477590E+00
  10   10   10     Na   11  --   1.28834978E+02  1.08609427E+01  1.08867319E+00  6.86019407E+00
  11   11   11     Na   11  --   1.26734842E+02  1.08641343E+01  1.00549988E+00  6.86433486E+00
  12   12   12     Na   11  --   1.23782114E+02  1.09629432E+01  9.81057878E-01  6.87130545E+00
  13   13   13     Zn   30  --   1.23968211E+02  3.25610100E+01 -4.70305376E-01  1.18594177E+01
  14   14   14     Zn   30  --   1.28332088E+02  4.05832231E+01 -6.22493462E-01  1.18554513E+01
  15   15   15     Zn   30  --   1.28494931E+02  3.04346058E+01 -4.48493892E-02  1.17708779E+01
  16   16   16     Zn   30  --   1.28497415E+02  3.02792779E+01 -3.48547373E-02  1.17765703E+01
  17   17   17     Zn   30  --   1.28852482E+02  3.02573754E+01 -3.95277196E-02  1.17761595E+01
  18   18   18     Zn   30  --   1.19486520E+02  2.86913985E+01 -2.59514341E-01  1.18413700E+01
  19   19   19     Zn   30  --   1.28144590E+02  3.15533258E+01 -5.46511662E-01  1.18539271E+01
  20   20   20     Zn   30  --   1.22187920E+02  2.86149790E+01 -1.56668821E-01  1.18122499E+01
  21   21   21     Zn   30  --   1.23989466E+02  2.99410187E+01 -4.30891382E-01  1.18623761E+01
  22   22   22     Zn   30  --   1.28363410E+02  4.09195507E+01 -6.26753782E-01  1.18552616E+01
  23   23   23     Zn   30  --   1.28484397E+02  3.06271591E+01 -4.53430975E-02  1.17709519E+01
  24   24   24     Zn   30  --   1.28500520E+02  3.02787622E+01 -3.59877517E-02  1.17766174E+01
  25   25   25     Zn   30  --   1.28879131E+02  3.15675905E+01 -5.01483059E-02  1.17759475E+01
  26   26   26     Zn   30  --   1.23211761E+02  2.98035282E+01 -2.61578874E-01  1.18249714E+01
  27   27   27     Zn   30  --   1.28170902E+02  3.10916738E+01 -5.40001567E-01  1.18539554E+01
  28   28   28     Zn   30  --   1.22139752E+02  2.86227824E+01 -1.57883663E-01  1.18121795E+01
  29   29   29     Zn   30  --   1.23840665E+02  3.24144001E+01 -4.58417395E-01  1.18618718E+01
  30   30   30     Zn   30  --   1.28325600E+02  3.23372789E+01 -5.04957466E-01  1.18546940E+01
  31   31   31     Zn   30  --   1.28436124E+02  3.36356682E+01 -7.26555057E-02  1.17706184E+01
  32   32   32     Zn   30  --   1.28481653E+02  2.96047542E+01 -3.17784108E-02  1.17765003E+01
  33   33   33     Zn   30  --   1.28887886E+02  3.23422221E+01 -5.69889638E-02  1.17759828E+01
  34   34   34     Zn   30  --   1.23238521E+02  2.89784981E+01 -2.51466684E-01  1.18248352E+01
  35   35   35     Zn   30  --   1.28438692E+02  2.93335910E+01 -5.16322780E-01  1.18573712E+01
  36   36   36     Zn   30  --   1.24691976E+02  2.96174330E+01 -1.29677267E-01  1.17858033E+01
  37   37   37     As   33  --   1.56938343E+02  3.52602591E+01  2.17933463E-01  1.52287815E+01
  38   38   38     As   33  --   1.60309160E+02  3.32283939E+01  3.46804148E-02  1.52489305E+01
  39   39   39     As   33  --   1.57984834E+02  3.24754659E+01  1.48617540E-01  1.52368807E+01
  40   40   40     As   33  --   1.56086204E+02  3.19960447E+01  1.87678855E-01  1.52242465E+01
  41   41   41     As   33  --   1.64144218E+02  3.25352867E+01 -8.98982146E-03  1.52660486E+01
  42   42   42     As   33  --   1.56879258E+02  3.73020803E+01  1.89545313E-01  1.52286148E+01
  43   43   43     As   33  --   1.60351434E+02  3.27515659E+01  4.48441858E-02  1.52490333E+01
  44   44   44     As   33  --   1.57968692E+02  3.32578653E+01  1.42753360E-01  1.52368235E+01
  45   45   45     As   33  --   1.56127204E+02  3.19210192E+01  1.88947335E-01  1.52243759E+01
  46   46   46     As   33  --   1.56915965E+02  3.66819318E+01  1.97958605E-01  1.52285264E+01
  47   47   47     As   33  --   1.58122437E+02  3.23821500E+01  1.56188147E-01  1.52364357E+01
  48   48   48     As   33  --   1.56194173E+02  3.19607513E+01  1.94096814E-01  1.52241380E+01
  49   49   49     Se   34  --   1.74508869E+02  3.50235524E+01 -6.65670502E-01  6.28593251E+00
  50   50   50     Se   34  --   1.70194293E+02  3.52597123E+01 -7.02829430E-01  6.27162949E+00
  51   51   51     Se   34  --   1.74430634E+02  3.30489058E+01 -6.56158736E-01  6.28550328E+00
  52   52   52     Se   34  --   1.74512211E+02  3.58584919E+01 -6.72942496E-01  6.28596269E+00
  53   53   53     Se   34  --   1.70061147E+02  3.40355345E+01 -6.95948744E-01  6.27167636E+00
  54   54   54     Se   34  --   1.74433164E+02  3.29675096E+01 -6.55765061E-01  6.28558772E+00
  55   55   55     Se   34  --   1.65586706E+02  3.29674830E+01 -6.68403517E-01  6.25027562E+00
  56   56   56     Se   34  --   1.74513992E+02  3.50288532E+01 -6.66040433E-01  6.28581297E+00
  57   57   57     Se   34  --   1.70023334E+02  3.50961190E+01 -7.04663724E-01  6.27166470E+00
  58   58   58     Se   34  --   1.74437371E+02  3.30385929E+01 -6.55795557E-01  6.28541228E+00
  59   59   59     Se   34  --   1.62005051E+02  3.35808821E+01 -6.27323373E-01  6.23195188E+00
  60   60   60     Se   34  --   1.65567669E+02  3.29891635E+01 -6.70889609E-01  6.25075487E+00
------------------------------------------------------------------------------------------------
  Sum                            8.53360259E+03  1.69583229E+03  8.49283199E-10  6.23999999E+02
```

critic2 took 39.3 s, reading the grids included, with 16 threads (Intel(R) Xeon(R) Processor).

| Element | Valence | Mean N | Hirshfeld charge (e) | Bader charge (e) |
| --- | --- | --- | --- | --- |
| Na | 7 | 6.860 | +0.140 | +0.848 |
| Zn | 12 | 11.816 | +0.184 | +0.618 |
| As | 15 | 15.236 | -0.236 | -1.029 |
| Se | 6 | 6.272 | -0.272 | -1.054 |

The nominal charges are oxidation states that were assumed with the composition, and not calculated, so they need not be this structure's. Against them the mean Bader charges are Na +0.85 for +1 (85%), Zn +0.62 for +2 (31%), As -1.03 for -3 (34%) and Se -1.05 for -2 (53%).

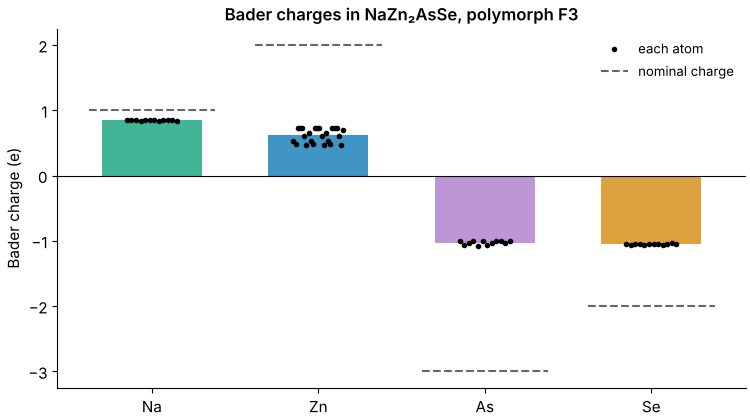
Ordering F3-43 (P1). The Bader charge of each atom (dots) and each element's mean (bars), with the assumed nominal charges (dashed).

Neighbours are pairs with no third atom in the sphere that they span, and within 1.2 times either atom's nearest distance, with each distance scaled by the two covalent radii. A contact with under a fifth of the density of the densest one between the same elements is left out, as is one whose line dips twice. Along each pair's straight line the density of all electrons was interpolated, and its least value found. That lies close to the bond critical point of an unbent bond. It is low where closed shells touch, and higher where electrons are shared. Its place divides the distance into two radii.

| Pair | Distance (Å) | In the cell | Least density (e/Å³) | First radius (Å) | Second radius (Å) |
| --- | --- | --- | --- | --- | --- |
| Zn23–As12 | 2.364 | 1 | 0.497 | 1.09 | 1.28 |
| Zn7–As12 | 2.365 | 1 | 0.497 | 1.09 | 1.28 |
| Zn15–As12 | 2.365 | 1 | 0.497 | 1.09 | 1.28 |
| Zn15–As9 | 2.365 | 1 | 0.497 | 1.09 | 1.28 |
| Zn23–As9 | 2.365 | 1 | 0.497 | 1.09 | 1.28 |
| Zn23–As4 | 2.365 | 1 | 0.496 | 1.09 | 1.28 |
| Zn7–As9 | 2.366 | 1 | 0.497 | 1.09 | 1.28 |
| Zn7–As4 | 2.366 | 1 | 0.496 | 1.09 | 1.28 |
| Zn15–As4 | 2.366 | 1 | 0.496 | 1.09 | 1.28 |
| Zn10–As10 | 2.367 | 1 | 0.495 | 1.09 | 1.28 |
| Zn10–As6 | 2.367 | 1 | 0.495 | 1.09 | 1.28 |
| Zn2–As6 | 2.368 | 1 | 0.495 | 1.09 | 1.28 |
| Zn2–As1 | 2.368 | 1 | 0.494 | 1.09 | 1.28 |
| Zn2–As10 | 2.368 | 1 | 0.495 | 1.09 | 1.28 |
| Zn10–As1 | 2.368 | 1 | 0.495 | 1.09 | 1.28 |
| Zn18–As10 | 2.368 | 1 | 0.495 | 1.09 | 1.28 |
| Zn18–As6 | 2.368 | 1 | 0.494 | 1.09 | 1.28 |
| Zn18–As1 | 2.368 | 1 | 0.494 | 1.09 | 1.28 |
| Zn1–As3 | 2.391 | 1 | 0.474 | 1.10 | 1.29 |
| Zn9–As3 | 2.391 | 1 | 0.472 | 1.10 | 1.29 |
| Zn9–As8 | 2.391 | 1 | 0.473 | 1.10 | 1.29 |
| Zn1–As8 | 2.392 | 1 | 0.473 | 1.10 | 1.29 |
| Zn1–As11 | 2.392 | 1 | 0.473 | 1.10 | 1.29 |
| Zn9–As11 | 2.392 | 1 | 0.472 | 1.10 | 1.29 |
| Zn17–As11 | 2.393 | 1 | 0.470 | 1.10 | 1.29 |
| Zn17–As8 | 2.393 | 1 | 0.471 | 1.10 | 1.29 |
| Zn17–As3 | 2.393 | 1 | 0.471 | 1.10 | 1.29 |
| Zn14–As7 | 2.409 | 1 | 0.460 | 1.11 | 1.30 |
| Zn22–As2 | 2.409 | 1 | 0.460 | 1.11 | 1.30 |
| Zn14–As2 | 2.410 | 1 | 0.458 | 1.11 | 1.30 |
| Zn22–As7 | 2.410 | 1 | 0.459 | 1.11 | 1.30 |
| Zn24–As5 | 2.413 | 1 | 0.459 | 1.11 | 1.30 |
| Zn6–As2 | 2.451 | 1 | 0.426 | 1.13 | 1.32 |
| Zn6–As7 | 2.452 | 1 | 0.426 | 1.13 | 1.32 |
| Zn8–As5 | 2.454 | 1 | 0.427 | 1.13 | 1.33 |
| Zn16–As5 | 2.454 | 1 | 0.427 | 1.13 | 1.33 |
| Zn3–As3 | 2.465 | 1 | 0.410 | 1.13 | 1.33 |
| Zn11–As8 | 2.465 | 1 | 0.411 | 1.13 | 1.33 |
| Zn19–As11 | 2.468 | 1 | 0.408 | 1.14 | 1.33 |
| Zn5–As4 | 2.490 | 1 | 0.391 | 1.15 | 1.34 |
| Zn13–As9 | 2.492 | 1 | 0.390 | 1.15 | 1.35 |
| Zn21–As12 | 2.493 | 1 | 0.390 | 1.15 | 1.35 |
| Zn4–As6 | 2.494 | 1 | 0.389 | 1.15 | 1.35 |
| Zn12–As10 | 2.494 | 1 | 0.388 | 1.15 | 1.35 |
| Zn20–As1 | 2.496 | 1 | 0.387 | 1.15 | 1.35 |
| Zn8–As2 | 2.535 | 1 | 0.361 | 1.17 | 1.37 |
| Zn16–As7 | 2.536 | 1 | 0.361 | 1.17 | 1.37 |
| Zn6–As5 | 2.656 | 1 | 0.295 | 1.20 | 1.46 |
| Zn24–Se12 | 2.507 | 1 | 0.380 | 1.10 | 1.40 |
| Zn24–Se7 | 2.507 | 1 | 0.380 | 1.10 | 1.40 |
| Zn22–Se11 | 2.512 | 1 | 0.373 | 1.11 | 1.41 |
| Zn14–Se11 | 2.513 | 1 | 0.373 | 1.11 | 1.41 |
| Zn5–Se4 | 2.535 | 1 | 0.364 | 1.12 | 1.42 |
| Zn5–Se8 | 2.535 | 1 | 0.364 | 1.12 | 1.42 |
| Zn12–Se3 | 2.535 | 1 | 0.364 | 1.12 | 1.42 |
| Zn4–Se10 | 2.536 | 1 | 0.364 | 1.12 | 1.42 |
| Zn4–Se6 | 2.536 | 1 | 0.364 | 1.12 | 1.42 |
| Zn5–Se1 | 2.536 | 1 | 0.364 | 1.12 | 1.42 |
| Zn12–Se10 | 2.536 | 1 | 0.363 | 1.12 | 1.42 |
| Zn13–Se1 | 2.536 | 1 | 0.364 | 1.12 | 1.42 |
| Zn13–Se8 | 2.536 | 1 | 0.364 | 1.12 | 1.42 |
| Zn20–Se10 | 2.536 | 1 | 0.364 | 1.12 | 1.42 |
| Zn20–Se6 | 2.536 | 1 | 0.364 | 1.12 | 1.42 |
| Zn20–Se3 | 2.536 | 1 | 0.364 | 1.12 | 1.42 |
| Zn21–Se1 | 2.536 | 1 | 0.364 | 1.12 | 1.42 |
| Zn13–Se4 | 2.537 | 1 | 0.363 | 1.12 | 1.42 |
| Zn21–Se8 | 2.537 | 1 | 0.363 | 1.12 | 1.42 |
| Zn21–Se4 | 2.537 | 1 | 0.363 | 1.12 | 1.42 |
| Zn4–Se3 | 2.538 | 1 | 0.362 | 1.12 | 1.42 |
| Zn12–Se6 | 2.538 | 1 | 0.363 | 1.12 | 1.42 |
| Zn11–Se2 | 2.552 | 1 | 0.351 | 1.12 | 1.43 |
| Zn3–Se2 | 2.553 | 1 | 0.350 | 1.12 | 1.43 |
| Zn19–Se2 | 2.554 | 1 | 0.350 | 1.12 | 1.43 |
| Zn11–Se5 | 2.555 | 1 | 0.349 | 1.12 | 1.43 |
| Zn19–Se5 | 2.555 | 1 | 0.349 | 1.12 | 1.43 |
| Zn3–Se9 | 2.556 | 1 | 0.348 | 1.12 | 1.43 |
| Zn3–Se5 | 2.556 | 1 | 0.348 | 1.12 | 1.43 |
| Zn11–Se9 | 2.558 | 1 | 0.347 | 1.13 | 1.43 |
| Zn19–Se9 | 2.558 | 1 | 0.347 | 1.13 | 1.43 |
| Zn16–Se7 | 2.561 | 1 | 0.341 | 1.13 | 1.43 |
| Zn8–Se12 | 2.563 | 1 | 0.339 | 1.13 | 1.44 |
| Zn6–Se11 | 2.570 | 1 | 0.332 | 1.13 | 1.44 |
| Zn8–Se7 | 2.570 | 1 | 0.335 | 1.13 | 1.44 |
| Zn16–Se12 | 2.570 | 1 | 0.335 | 1.13 | 1.44 |
| Zn24–Se11 | 2.594 | 1 | 0.316 | 1.14 | 1.45 |
| Zn14–Se7 | 2.758 | 1 | 0.232 | 1.21 | 1.54 |
| Zn22–Se12 | 2.759 | 1 | 0.231 | 1.21 | 1.55 |
| Zn17–Se9 | 3.034 | 1 | 0.140 | 1.33 | 1.70 |
| Zn9–Se5 | 3.053 | 1 | 0.135 | 1.34 | 1.71 |
| Zn16–Zn6 | 2.785 | 1 | 0.198 | 1.39 | 1.39 |
| Zn6–Zn8 | 2.794 | 1 | 0.196 | 1.40 | 1.40 |
| Na11–As5 | 2.965 | 1 | 0.079 | 1.16 | 1.81 |
| Na7–As5 | 2.991 | 1 | 0.076 | 1.17 | 1.82 |
| Na3–As5 | 2.998 | 1 | 0.075 | 1.17 | 1.83 |
| Na12–As7 | 2.998 | 1 | 0.074 | 1.17 | 1.83 |
| Na12–As2 | 2.999 | 1 | 0.074 | 1.17 | 1.83 |
| Na8–As7 | 3.002 | 1 | 0.073 | 1.17 | 1.83 |
| Na4–As2 | 3.004 | 1 | 0.073 | 1.17 | 1.83 |
| Na8–As2 | 3.025 | 1 | 0.072 | 1.18 | 1.85 |
| Na4–As7 | 3.031 | 1 | 0.071 | 1.18 | 1.85 |
| Na7–As3 | 3.053 | 1 | 0.069 | 1.19 | 1.86 |
| Na11–As8 | 3.053 | 1 | 0.068 | 1.19 | 1.86 |
| Na3–As3 | 3.055 | 1 | 0.068 | 1.19 | 1.86 |
| Na11–As11 | 3.056 | 1 | 0.069 | 1.19 | 1.86 |
| Na3–As8 | 3.057 | 1 | 0.069 | 1.19 | 1.86 |
| Na7–As8 | 3.057 | 1 | 0.068 | 1.19 | 1.86 |
| Na11–As3 | 3.060 | 1 | 0.068 | 1.19 | 1.87 |
| Na7–As11 | 3.065 | 1 | 0.067 | 1.20 | 1.87 |
| Na3–As11 | 3.069 | 1 | 0.066 | 1.20 | 1.87 |
| Na8–As4 | 3.090 | 1 | 0.068 | 1.21 | 1.88 |
| Na4–As4 | 3.094 | 1 | 0.067 | 1.21 | 1.89 |
| Na6–As10 | 3.094 | 1 | 0.067 | 1.21 | 1.89 |
| Na10–As1 | 3.094 | 1 | 0.066 | 1.21 | 1.89 |
| Na2–As6 | 3.095 | 1 | 0.066 | 1.21 | 1.89 |
| Na10–As6 | 3.095 | 1 | 0.066 | 1.21 | 1.89 |
| Na6–As1 | 3.096 | 1 | 0.066 | 1.21 | 1.89 |
| Na12–As4 | 3.096 | 1 | 0.066 | 1.21 | 1.89 |
| Na12–As9 | 3.096 | 1 | 0.067 | 1.21 | 1.89 |
| Na2–As1 | 3.097 | 1 | 0.066 | 1.21 | 1.89 |
| Na2–As10 | 3.099 | 1 | 0.066 | 1.21 | 1.89 |
| Na4–As9 | 3.099 | 1 | 0.067 | 1.21 | 1.89 |
| Na8–As12 | 3.099 | 1 | 0.066 | 1.21 | 1.89 |
| Na6–As6 | 3.100 | 1 | 0.066 | 1.21 | 1.89 |
| Na10–As10 | 3.101 | 1 | 0.066 | 1.21 | 1.89 |
| Na12–As12 | 3.104 | 1 | 0.066 | 1.21 | 1.89 |
| Na4–As12 | 3.111 | 1 | 0.064 | 1.21 | 1.90 |
| Na8–As9 | 3.111 | 1 | 0.065 | 1.21 | 1.90 |
| Na10–Se9 | 3.014 | 1 | 0.069 | 1.18 | 1.84 |
| Na2–Se2 | 3.016 | 1 | 0.069 | 1.18 | 1.84 |
| Na6–Se5 | 3.018 | 1 | 0.069 | 1.18 | 1.84 |
| Na2–Se5 | 3.020 | 1 | 0.068 | 1.18 | 1.84 |
| Na6–Se2 | 3.022 | 1 | 0.068 | 1.18 | 1.84 |
| Na3–Se12 | 3.023 | 1 | 0.067 | 1.18 | 1.84 |
| Na6–Se9 | 3.023 | 1 | 0.068 | 1.18 | 1.84 |
| Na10–Se5 | 3.023 | 1 | 0.068 | 1.18 | 1.84 |
| Na10–Se2 | 3.023 | 1 | 0.068 | 1.18 | 1.84 |
| Na1–Se4 | 3.024 | 1 | 0.068 | 1.18 | 1.84 |
| Na2–Se9 | 3.024 | 1 | 0.068 | 1.18 | 1.84 |
| Na1–Se1 | 3.025 | 1 | 0.068 | 1.18 | 1.85 |
| Na5–Se4 | 3.026 | 1 | 0.068 | 1.18 | 1.85 |
| Na9–Se1 | 3.027 | 1 | 0.068 | 1.18 | 1.85 |
| Na9–Se8 | 3.027 | 1 | 0.068 | 1.18 | 1.85 |
| Na1–Se6 | 3.028 | 1 | 0.067 | 1.18 | 1.85 |
| Na5–Se8 | 3.028 | 1 | 0.068 | 1.18 | 1.85 |
| Na5–Se10 | 3.028 | 1 | 0.068 | 1.18 | 1.85 |
| Na9–Se3 | 3.028 | 1 | 0.068 | 1.18 | 1.85 |
| Na9–Se10 | 3.029 | 1 | 0.067 | 1.18 | 1.85 |
| Na1–Se3 | 3.030 | 1 | 0.067 | 1.18 | 1.85 |
| Na1–Se8 | 3.030 | 1 | 0.067 | 1.18 | 1.85 |
| Na5–Se6 | 3.030 | 1 | 0.067 | 1.18 | 1.85 |
| Na5–Se1 | 3.032 | 1 | 0.067 | 1.18 | 1.85 |
| Na1–Se10 | 3.034 | 1 | 0.067 | 1.18 | 1.85 |
| Na5–Se3 | 3.034 | 1 | 0.067 | 1.18 | 1.85 |
| Na7–Se7 | 3.034 | 1 | 0.065 | 1.18 | 1.85 |
| Na9–Se6 | 3.034 | 1 | 0.067 | 1.18 | 1.85 |
| Na9–Se4 | 3.034 | 1 | 0.067 | 1.18 | 1.85 |
| Na11–Se7 | 3.043 | 1 | 0.065 | 1.19 | 1.86 |
| Na11–Se12 | 3.046 | 1 | 0.064 | 1.19 | 1.86 |
| Na7–Se12 | 3.051 | 1 | 0.064 | 1.19 | 1.86 |
| Na3–Se7 | 3.053 | 1 | 0.064 | 1.19 | 1.86 |
| Na4–Se11 | 3.076 | 1 | 0.060 | 1.20 | 1.88 |
| Na8–Se11 | 3.087 | 1 | 0.059 | 1.20 | 1.88 |
| Na12–Se11 | 3.094 | 1 | 0.059 | 1.21 | 1.89 |
| Na12–Zn7 | 3.190 | 1 | 0.050 | 1.28 | 1.91 |
| Na8–Zn15 | 3.197 | 1 | 0.049 | 1.28 | 1.92 |
| Na12–Zn15 | 3.197 | 1 | 0.049 | 1.28 | 1.92 |
| Na4–Zn7 | 3.202 | 1 | 0.049 | 1.28 | 1.92 |
| Na4–Zn15 | 3.208 | 1 | 0.049 | 1.28 | 1.92 |
| Na8–Zn23 | 3.210 | 1 | 0.049 | 1.28 | 1.93 |
| Na8–Zn7 | 3.210 | 1 | 0.048 | 1.28 | 1.93 |
| Na4–Zn23 | 3.212 | 1 | 0.049 | 1.28 | 1.93 |
| Na6–Zn2 | 3.219 | 1 | 0.048 | 1.29 | 1.93 |
| Na10–Zn2 | 3.219 | 1 | 0.048 | 1.29 | 1.93 |
| Na2–Zn10 | 3.221 | 1 | 0.048 | 1.29 | 1.93 |
| Na2–Zn2 | 3.224 | 1 | 0.048 | 1.29 | 1.93 |
| Na6–Zn10 | 3.224 | 1 | 0.048 | 1.29 | 1.93 |
| Na10–Zn10 | 3.224 | 1 | 0.048 | 1.29 | 1.93 |
| Na2–Zn18 | 3.227 | 1 | 0.048 | 1.29 | 1.94 |
| Na6–Zn18 | 3.227 | 1 | 0.048 | 1.29 | 1.94 |
| Na12–Zn23 | 3.228 | 1 | 0.049 | 1.29 | 1.94 |
| Na10–Zn18 | 3.229 | 1 | 0.048 | 1.29 | 1.94 |
| Na11–Zn1 | 3.292 | 1 | 0.046 | 1.28 | 2.01 |
| Na3–Zn1 | 3.305 | 1 | 0.045 | 1.29 | 2.02 |
| Na7–Zn1 | 3.305 | 1 | 0.045 | 1.29 | 2.02 |
| Na7–Zn9 | 3.314 | 1 | 0.046 | 1.29 | 2.02 |
| Na3–Zn17 | 3.326 | 1 | 0.045 | 1.30 | 2.03 |
| Na11–Zn9 | 3.327 | 1 | 0.045 | 1.30 | 2.03 |
| Na11–Zn17 | 3.332 | 1 | 0.045 | 1.30 | 2.03 |
| Na3–Zn9 | 3.335 | 1 | 0.045 | 1.30 | 2.03 |
| Na7–Zn17 | 3.340 | 1 | 0.045 | 1.30 | 2.04 |
| Na8–Zn14 | 3.392 | 1 | 0.045 | 1.29 | 2.10 |
| Na4–Zn22 | 3.399 | 1 | 0.045 | 1.29 | 2.11 |
| Na4–Zn14 | 3.489 | 1 | 0.039 | 1.33 | 2.16 |
| Na8–Zn22 | 3.492 | 1 | 0.039 | 1.33 | 2.17 |
| Na12–Zn22 | 3.494 | 1 | 0.040 | 1.33 | 2.17 |
| Na7–Zn24 | 3.496 | 1 | 0.041 | 1.33 | 2.17 |
| Na12–Zn14 | 3.496 | 1 | 0.040 | 1.33 | 2.17 |
| Na3–Zn24 | 3.500 | 1 | 0.041 | 1.33 | 2.17 |
| Na12–Zn6 | 3.528 | 1 | 0.043 | 1.31 | 2.22 |
| Na11–Zn24 | 3.595 | 1 | 0.035 | 1.37 | 2.23 |
| Na3–Zn8 | 3.617 | 1 | 0.040 | 1.34 | 2.28 |
| Na4–Zn6 | 3.618 | 1 | 0.038 | 1.34 | 2.28 |
| Na7–Zn16 | 3.622 | 1 | 0.039 | 1.34 | 2.28 |
| Na8–Zn6 | 3.626 | 1 | 0.038 | 1.34 | 2.28 |

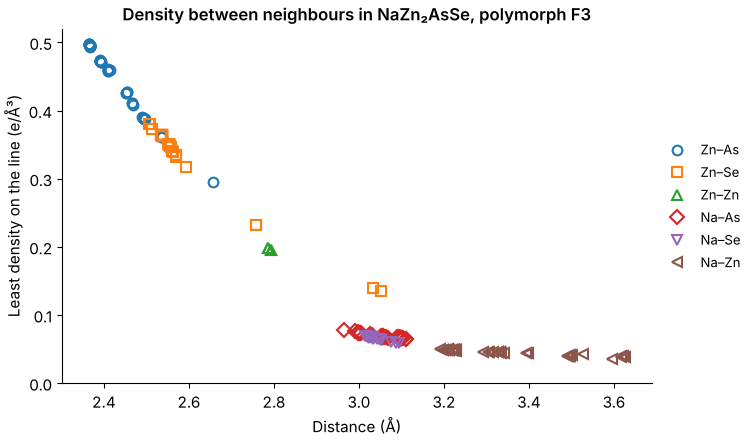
Ordering F3-43 (P1). The least electron density on the straight line between each pair of neighbours, against their distance.

This is the density in e/Å³ along the densest contact of each pair of elements, against the share of the way from the first atom to the second.

| Share | Zn–As, 2.37 Å | Zn–Se, 2.51 Å | Zn–Zn, 2.79 Å | Na–As, 2.97 Å | Na–Se, 3.01 Å | Na–Zn, 3.19 Å |
| --- | --- | --- | --- | --- | --- | --- |
| 0.15 | 27.7 | 23.3 | 16.2 | 5.42 | 5.12 | 4.16 |
| 0.20 | 9.89 | 7.71 | 4.73 | 1.69 | 1.56 | 1.18 |
| 0.25 | 3.52 | 2.64 | 1.56 | 0.54 | 0.493 | 0.354 |
| 0.30 | 1.46 | 1.08 | 0.657 | 0.195 | 0.174 | 0.122 |
| 0.35 | 0.779 | 0.572 | 0.363 | 0.0953 | 0.0837 | 0.0603 |
| 0.40 | 0.558 | 0.412 | 0.251 | 0.0787 | 0.0695 | 0.0496 |
| 0.45 | 0.499 | 0.38 | 0.208 | 0.0959 | 0.0869 | 0.0557 |
| 0.50 | 0.515 | 0.418 | 0.198 | 0.134 | 0.126 | 0.071 |
| 0.55 | 0.586 | 0.506 | 0.21 | 0.195 | 0.193 | 0.0961 |
| 0.60 | 0.692 | 0.648 | 0.255 | 0.289 | 0.3 | 0.136 |
| 0.65 | 0.878 | 0.857 | 0.369 | 0.433 | 0.467 | 0.209 |
| 0.70 | 1.3 | 1.19 | 0.664 | 0.645 | 0.72 | 0.369 |
| 0.75 | 2.68 | 2.02 | 1.57 | 1.08 | 1.14 | 0.814 |
| 0.80 | 8.09 | 5.49 | 4.73 | 2.64 | 2.35 | 2.43 |
| 0.85 | 28.6 | 21.9 | 16.2 | 10.9 | 9.25 | 9.43 |

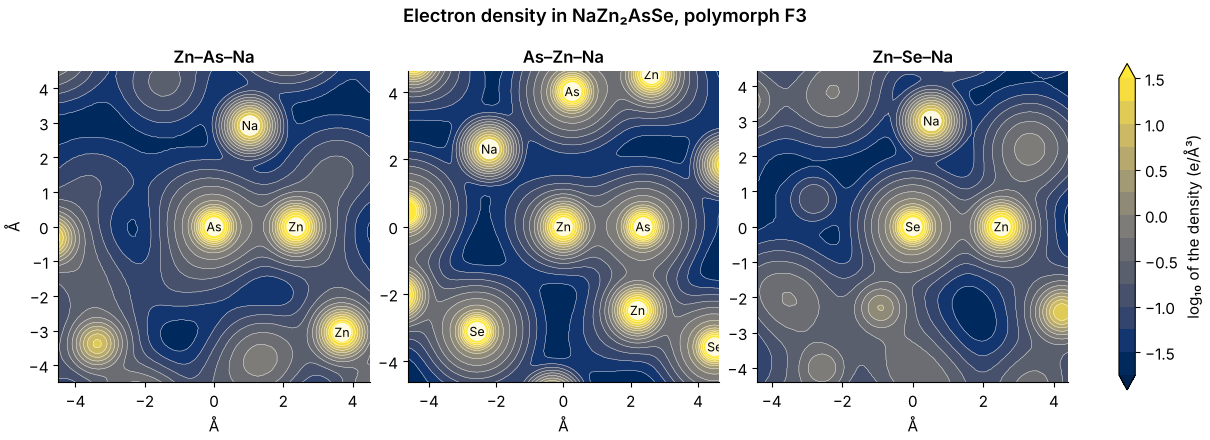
Ordering F3-43 (P1). The density of all electrons in planes through Zn–As–Na, As–Zn–Na and Zn–Se–Na, with contours a quarter of a decade apart. Atoms within 0.35 Å of a plane are labelled.

The electron localisation function, ELF, is near 1 where electrons pair, 0.5 in a uniform gas, and near 0 between closed shells. It was found from the smooth valence orbitals on a grid of 42×42×180 points, so it is only qualitative near a nucleus, and means nothing inside the cores. These are its values along the same lines.

| Share | Zn–As | Zn–Se | Zn–Zn | Na–As | Na–Se | Na–Zn |
| --- | --- | --- | --- | --- | --- | --- |
| 0.25 | 0.11 | 0.11 | 0.16 | 0.30 | 0.29 | 0.24 |
| 0.30 | 0.19 | 0.17 | 0.19 | 0.09 | 0.08 | 0.05 |
| 0.35 | 0.23 | 0.18 | 0.17 | 0.02 | 0.02 | 0.01 |
| 0.40 | 0.29 | 0.19 | 0.18 | 0.04 | 0.03 | 0.03 |
| 0.45 | 0.41 | 0.34 | 0.23 | 0.23 | 0.20 | 0.08 |
| 0.50 | 0.61 | 0.60 | 0.27 | 0.57 | 0.55 | 0.15 |
| 0.55 | 0.74 | 0.77 | 0.24 | 0.73 | 0.74 | 0.21 |
| 0.60 | 0.77 | 0.84 | 0.19 | 0.76 | 0.82 | 0.22 |
| 0.65 | 0.77 | 0.87 | 0.18 | 0.75 | 0.85 | 0.20 |
| 0.70 | 0.72 | 0.86 | 0.20 | 0.75 | 0.87 | 0.20 |
| 0.75 | 0.62 | 0.82 | 0.17 | 0.72 | 0.86 | 0.21 |

| Pair | Mean ELF where the density is least |
| --- | --- |
| Zn–As | 0.44 |
| Zn–Se | 0.28 |
| Zn–Zn | 0.27 |
| Na–As | 0.03 |
| Na–Se | 0.02 |
| Na–Zn | 0.02 |

Its maxima above 0.6 that lie over 0.45 Å from every nucleus mark bonding pairs, lone pairs, or the closed outer shell of an anion or a cation. One this close to a heavy atom can lie inside its core. In a void with almost no density the function is unreliable. Those over 0.5 Å beyond the nearest atom's covalent radius aren't listed. This is the highest beside each site.

| Nearest site | ELF | Fractional position | Distance (Å) | Next nearest | Its distance (Å) |
| --- | --- | --- | --- | --- | --- |
| Se1 | 0.91 | 0.548 0.000 0.556 | 0.91 | Na5 | 2.52 |
| Se8 | 0.91 | 0.214 0.667 0.556 | 0.91 | Na1 | 2.52 |
| Se4 | 0.91 | 0.881 0.333 0.556 | 0.91 | Na9 | 2.52 |
| Se10 | 0.91 | 0.524 0.667 0.622 | 0.95 | Na9 | 2.52 |
| Se3 | 0.91 | 0.857 0.000 0.622 | 0.95 | Na1 | 2.52 |
| Se6 | 0.91 | 0.190 0.333 0.622 | 0.95 | Na5 | 2.52 |
| Se2 | 0.90 | 0.119 0.000 0.878 | 0.82 | Na6 | 2.57 |
| Se5 | 0.90 | 0.452 0.333 0.878 | 0.82 | Na10 | 2.57 |
| Se9 | 0.90 | 0.786 0.667 0.878 | 0.82 | Na2 | 2.57 |
| Se12 | 0.89 | 0.690 0.690 0.128 | 0.86 | Na3 | 2.43 |
| Se7 | 0.89 | 0.357 0.333 0.128 | 0.85 | Na7 | 2.55 |
| Se11 | 0.89 | 0.667 0.310 0.300 | 0.91 | Na8 | 2.50 |
| As5 | 0.81 | 0.071 0.976 0.111 | 1.26 | Na11 | 2.23 |
| As7 | 0.79 | 0.262 0.000 0.317 | 1.27 | Na12 | 2.31 |
| As2 | 0.79 | 0.976 0.690 0.317 | 1.26 | Na12 | 2.29 |
| As3 | 0.78 | 0.048 0.619 0.067 | 1.29 | Na7 | 2.14 |
| As8 | 0.78 | 0.429 0.000 0.067 | 1.28 | Na3 | 2.15 |
| As11 | 0.78 | 0.690 0.381 0.067 | 1.27 | Na11 | 2.22 |
| As9 | 0.77 | 0.262 0.214 0.406 | 0.89 | Zn15 | 1.49 |
| As4 | 0.77 | 0.929 0.881 0.406 | 0.88 | Zn7 | 1.49 |
| As12 | 0.77 | 0.476 0.786 0.406 | 0.87 | Zn15 | 1.50 |
| As10 | 0.77 | 0.690 0.333 0.778 | 0.88 | Zn10 | 1.53 |
| As1 | 0.77 | 0.024 0.667 0.778 | 0.88 | Zn18 | 1.53 |
| As6 | 0.77 | 0.357 0.000 0.778 | 0.88 | Zn2 | 1.53 |

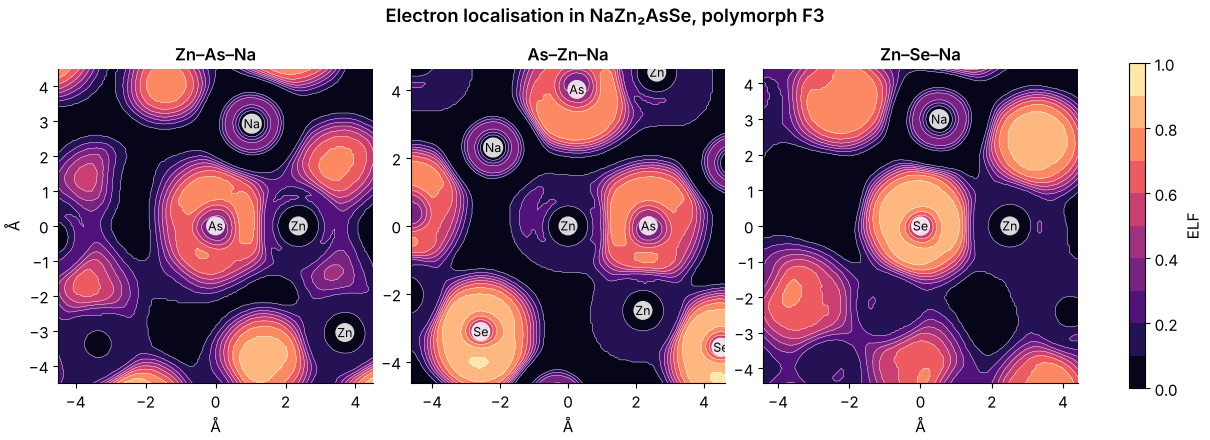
Ordering F3-43 (P1). The electron localisation function of the valence electrons in planes through Zn–As–Na, As–Zn–Na and Zn–Se–Na. Atoms within 0.35 Å of a plane are labelled, and values inside their cores mean nothing. Any specks or ragged edges where the density is low are numerical noise.

VASP averages an electron's electrostatic energy in the smooth density over a small sphere round each nucleus. Between atoms of one element, a lower energy tends to bind the core electrons more tightly. It isn't a core level, which also feels exchange and correlation, and the true shape of the atom's own shells inside its sphere. So calculated core levels can split by more or less. These are VASP's values in eV, with the atoms in order of atomic number.

```
 average (electrostatic) potential at core
       1 -51.2214       2 -51.6411       3 -51.6461       4 -51.5786       5 -51.2234
       6 -51.6415       7 -51.6433       8 -51.5765       9 -51.2265      10 -51.6409
      11 -51.6359      12 -51.5694      13 -71.1790      14 -71.1175      15 -71.4401
      16 -70.9909      17 -70.9715      18 -71.3041      19 -71.1077      20 -71.4147
      21 -71.1919      22 -71.1168      23 -71.4406      24 -70.9901      25 -70.9734
      26 -71.3822      27 -71.1076      28 -71.4158      29 -71.1904      30 -71.1162
      31 -71.4448      32 -70.9908      33 -70.9730      34 -71.3817      35 -71.1243
      36 -71.5318      37 -37.8212      38 -37.9376      39 -37.9098      40 -37.8156
      41 -37.9148      42 -37.8215      43 -37.9365      44 -37.9101      45 -37.8185
      46 -37.8201      47 -37.9160      48 -37.8178      49 -59.1282      50 -59.7104
      51 -59.1419      52 -59.1279      53 -59.7110      54 -59.1409      55 -59.8517
      56 -59.1283      57 -59.7120      58 -59.1420      59 -59.9196      60 -59.8498
```

| Site | Energy at the core (eV) | Below the element's mean (eV) | Madelung potential of the Bader charges (V) | Of the nominal charges (V) |
| --- | --- | --- | --- | --- |
| Na1 | -51.221 | -0.30 | -9.13 | -8.83 |
| Na2 | -51.641 | +0.12 | -6.90 | -8.67 |
| Na3 | -51.646 | +0.13 | -4.88 | -12.25 |
| Na4 | -51.579 | +0.06 | -4.85 | -12.76 |
| Na5 | -51.223 | -0.30 | -9.13 | -8.81 |
| Na6 | -51.642 | +0.12 | -6.90 | -8.67 |
| Na7 | -51.643 | +0.12 | -4.88 | -12.27 |
| Na8 | -51.577 | +0.06 | -4.85 | -12.77 |
| Na9 | -51.227 | -0.29 | -9.13 | -8.80 |
| Na10 | -51.641 | +0.12 | -6.90 | -8.67 |
| Na11 | -51.636 | +0.12 | -4.92 | -12.38 |
| Na12 | -51.569 | +0.05 | -4.89 | -12.87 |
| Zn1 | -71.179 | -0.03 | -4.61 | -20.20 |
| Zn2 | -71.118 | -0.09 | -6.72 | -19.34 |
| Zn3 | -71.440 | +0.24 | -7.14 | -15.41 |
| Zn4 | -70.991 | -0.21 | -9.91 | -16.27 |
| Zn5 | -70.972 | -0.23 | -9.22 | -18.22 |
| Zn6 | -71.304 | +0.10 | -4.03 | -17.88 |
| Zn7 | -71.108 | -0.10 | -5.29 | -22.70 |
| Zn8 | -71.415 | +0.21 | -4.71 | -16.95 |
| Zn9 | -71.192 | -0.01 | -4.64 | -19.88 |
| Zn10 | -71.117 | -0.09 | -6.73 | -19.36 |
| Zn11 | -71.441 | +0.24 | -7.13 | -15.40 |
| Zn12 | -70.990 | -0.21 | -9.90 | -16.26 |
| Zn13 | -70.973 | -0.23 | -9.21 | -18.19 |
| Zn14 | -71.382 | +0.18 | -4.46 | -18.35 |
| Zn15 | -71.108 | -0.10 | -5.29 | -22.71 |
| Zn16 | -71.416 | +0.21 | -4.71 | -16.94 |
| Zn17 | -71.190 | -0.01 | -4.67 | -19.84 |
| Zn18 | -71.116 | -0.09 | -6.75 | -19.34 |
| Zn19 | -71.445 | +0.24 | -7.12 | -15.36 |
| Zn20 | -70.991 | -0.21 | -9.91 | -16.26 |
| Zn21 | -70.973 | -0.23 | -9.20 | -18.19 |
| Zn22 | -71.382 | +0.18 | -4.47 | -18.37 |
| Zn23 | -71.124 | -0.08 | -5.26 | -22.33 |
| Zn24 | -71.532 | +0.33 | -5.33 | -17.11 |
| As1 | -37.821 | -0.05 | +7.74 | +28.14 |
| As2 | -37.938 | +0.07 | +11.77 | +26.10 |
| As3 | -37.910 | +0.04 | +10.65 | +26.58 |
| As4 | -37.816 | -0.05 | +9.10 | +24.93 |
| As5 | -37.915 | +0.04 | +11.89 | +26.06 |
| As6 | -37.822 | -0.05 | +7.73 | +28.15 |
| As7 | -37.937 | +0.07 | +11.77 | +26.09 |
| As8 | -37.910 | +0.04 | +10.65 | +26.58 |
| As9 | -37.819 | -0.05 | +9.10 | +24.97 |
| As10 | -37.820 | -0.05 | +7.72 | +28.15 |
| As11 | -37.916 | +0.05 | +10.64 | +26.59 |
| As12 | -37.818 | -0.05 | +9.09 | +24.96 |
| Se1 | -59.128 | -0.34 | +7.22 | +18.67 |
| Se2 | -59.710 | +0.25 | +9.48 | +20.78 |
| Se3 | -59.142 | -0.32 | +6.73 | +19.96 |
| Se4 | -59.128 | -0.34 | +7.22 | +18.67 |
| Se5 | -59.711 | +0.25 | +9.49 | +20.81 |
| Se6 | -59.141 | -0.32 | +6.73 | +19.96 |
| Se7 | -59.852 | +0.39 | +11.12 | +19.15 |
| Se8 | -59.128 | -0.34 | +7.22 | +18.67 |
| Se9 | -59.712 | +0.25 | +9.50 | +20.81 |
| Se10 | -59.142 | -0.32 | +6.73 | +19.96 |
| Se11 | -59.920 | +0.46 | +11.05 | +19.26 |
| Se12 | -59.850 | +0.39 | +11.13 | +19.14 |

The Madelung potentials are Ewald sums over point charges at the other nuclei. A higher one binds electrons more tightly, but it leaves out the atom's own charge and the shapes of its neighbours, so it need not follow small shifts. Their energy, E = ½ Σ qV, is -3.30 eV per atom with the Bader charges and -20.28 with the nominal ones.

### Ordering F3-9 (P1)

The cell has 60 atoms, and these vectors in Å, which fix the axes x, y and z and all fractional coordinates: a₁ = (7.0832, 0.0001, -0.0003); a₂ = (-3.5400, 6.1373, -0.0002); a₃ = (-0.0174, -0.0344, 29.1095). The density is that of r²SCAN+rVV10 in VASP at 600 eV, on a 4×4×1 mesh of k-points, and is tabulated on a grid of 120×120×486 points.

```
       N       E                     dE             d eps       ncg     rms          rms(c)
DAV:   1    -0.626082059302E+03   -0.62608E+03   -0.16803E+01 10800   0.223E+01    0.443E+00
DAV:   2    -0.625549911764E+03    0.53215E+00   -0.32422E+00 10290   0.227E+01    0.180E+00
DAV:   3    -0.625530764382E+03    0.19147E-01   -0.91024E-01 11985   0.136E+01    0.739E-01
DAV:   4    -0.625528884548E+03    0.18798E-02   -0.20558E-01 11685   0.651E+00    0.295E-01
DAV:   5    -0.625529844600E+03   -0.96005E-03   -0.44258E-02 11640   0.176E+00    0.162E-01
DAV:   6    -0.625529365311E+03    0.47929E-03   -0.11257E-02  9930   0.142E+00    0.101E-01
DAV:   7    -0.625528560937E+03    0.80437E-03   -0.18380E-03 10005   0.697E-01    0.489E-02
DAV:   8    -0.625527978968E+03    0.58197E-03   -0.66501E-04 10365   0.333E-01    0.161E-02
DAV:   9    -0.625527861215E+03    0.11775E-03   -0.22214E-04  8550   0.144E-01    0.857E-03
DAV:  10    -0.625527837095E+03    0.24120E-04   -0.27870E-05  5985   0.791E-02    0.427E-03
DAV:  11    -0.625527817648E+03    0.19447E-04   -0.90465E-06  4770   0.387E-02    0.214E-03
DAV:  12    -0.625527805669E+03    0.11978E-04   -0.57299E-06  4695   0.257E-02
   1 F= -.62552781E+03 E0= -.62552781E+03  d E =-.237386E-23
```

This is critic2's table, with the atoms in order of atomic number. Volumes are in bohr³, each of 0.14818 Å³. The last column has the valence electrons in each basin, and the columns cp, ncp and mult, which label the sites, aren't used. Nor are Pop and Lap, the sums of the whole density and its Laplacian, which the cusps spoil.

```
* Integrated atomic properties
# Integrable properties 1 to 4
# Id   cp   ncp   Name  Z   mult     Volume            Pop             Lap          electrons
  1    1    1      Na   11  --   6.41247718E+01  1.02024669E+01 -1.11489530E-01  6.15290583E+00
  2    2    2      Na   11  --   6.52531672E+01  1.00668308E+01 -8.15333621E-02  6.14756142E+00
  3    3    3      Na   11  --   6.35229654E+01  1.01218103E+01 -8.05127176E-02  6.15632663E+00
  4    4    4      Na   11  --   6.37974953E+01  1.02172733E+01 -2.36619395E-01  6.15411716E+00
  5    5    5      Na   11  --   6.41249163E+01  1.02257281E+01 -1.37433557E-01  6.15291639E+00
  6    6    6      Na   11  --   6.52551517E+01  1.00693912E+01 -8.60596051E-02  6.14749831E+00
  7    7    7      Na   11  --   6.35239606E+01  1.00865751E+01 -6.85616810E-02  6.15637066E+00
  8    8    8      Na   11  --   6.37976255E+01  1.02132274E+01 -2.26743654E-01  6.15411640E+00
  9    9    9      Na   11  --   6.41177812E+01  1.02071982E+01 -9.82202146E-02  6.15294191E+00
  10   10   10     Na   11  --   6.51060907E+01  1.01617319E+01 -1.68564380E-01  6.14782325E+00
  11   11   11     Na   11  --   6.33781682E+01  1.00825457E+01 -1.39602963E-01  6.15667217E+00
  12   12   12     Na   11  --   6.37979599E+01  1.02112403E+01 -2.23669032E-01  6.15411122E+00
  13   13   13     Zn   30  --   1.00386155E+02  2.83594023E+01 -1.76317549E+00  1.14039208E+01
  14   14   14     Zn   30  --   1.02004541E+02  4.45396074E+01 -2.40887136E+01  1.12706076E+01
  15   15   15     Zn   30  --   9.99959220E+01  2.82975661E+01 -4.63058123E-02  1.13417595E+01
  16   16   16     Zn   30  --   1.15195453E+02  2.87320349E+01  6.61098610E-01  1.15261073E+01
  17   17   17     Zn   30  --   1.02003801E+02  2.87231743E+01  3.86318998E-01  1.12713707E+01
  18   18   18     Zn   30  --   1.03273053E+02  3.36570312E+01 -4.30857545E+00  1.12699459E+01
  19   19   19     Zn   30  --   1.15224335E+02  3.69491630E+01  3.33629736E+00  1.15290982E+01
  20   20   20     Zn   30  --   1.08721481E+02  2.87462171E+01  1.56804626E+01  1.14841152E+01
  21   21   21     Zn   30  --   1.02893859E+02  2.97986575E+01  5.99719734E+00  1.13856662E+01
  22   22   22     Zn   30  --   1.01682333E+02  2.90397371E+01  1.13669889E+00  1.12723983E+01
  23   23   23     Zn   30  --   9.99887543E+01  2.85779434E+01 -1.12085441E+00  1.13417273E+01
  24   24   24     Zn   30  --   1.15199350E+02  2.86790670E+01  2.05667588E+00  1.15260968E+01
  25   25   25     Zn   30  --   1.02009527E+02  2.85885754E+01  3.43189082E-01  1.12710613E+01
  26   26   26     Zn   30  --   1.03334075E+02  3.00354040E+01 -9.95570351E-01  1.12707046E+01
  27   27   27     Zn   30  --   1.15229496E+02  3.60239861E+01  6.31911042E+00  1.15291505E+01
  28   28   28     Zn   30  --   1.08745785E+02  2.88862085E+01  1.74306172E+01  1.14847102E+01
  29   29   29     Zn   30  --   1.02885659E+02  2.86608394E+01  1.10471051E+00  1.13851317E+01
  30   30   30     Zn   30  --   1.01679255E+02  2.90813643E+01  1.18762078E+00  1.12724173E+01
  31   31   31     Zn   30  --   1.00934713E+02  2.86194685E+01 -1.32159725E+00  1.12989445E+01
  32   32   32     Zn   30  --   1.15202099E+02  2.87106306E+01  1.83876839E+00  1.15261621E+01
  33   33   33     Zn   30  --   1.02007963E+02  2.85950696E+01  3.37864064E-01  1.12711587E+01
  34   34   34     Zn   30  --   1.03351097E+02  2.99675893E+01 -1.02228401E+00  1.12708701E+01
  35   35   35     Zn   30  --   1.15234688E+02  3.65272687E+01  3.43000634E+00  1.15291145E+01
  36   36   36     Zn   30  --   1.08974729E+02  2.91306546E+01  1.97332916E+01  1.14827364E+01
  37   37   37     As   33  --   2.16546704E+02  3.31133126E+01 -7.98006822E-01  1.60675639E+01
  38   38   38     As   33  --   2.01332376E+02  3.42992450E+01 -5.90584267E-02  1.59834765E+01
  39   39   39     As   33  --   2.09494113E+02  3.46901826E+01 -2.27687491E-01  1.60876930E+01
  40   40   40     As   33  --   2.00610768E+02  4.16621536E+01 -8.82293088E+00  1.59834281E+01
  41   41   41     As   33  --   2.03244109E+02  3.54616306E+01 -1.85080593E+01  1.60132572E+01
  42   42   42     As   33  --   2.00967711E+02  3.36990321E+01 -1.98092047E+00  1.59861045E+01
  43   43   43     As   33  --   2.09423687E+02  3.35967430E+01 -2.33601569E+00  1.60883022E+01
  44   44   44     As   33  --   2.00631369E+02  3.95050598E+01 -4.59395559E+00  1.59830604E+01
  45   45   45     As   33  --   2.03095763E+02  3.51310899E+01 -2.15817041E+01  1.60105410E+01
  46   46   46     As   33  --   2.00952389E+02  3.38339656E+01 -2.23552965E+00  1.59861678E+01
  47   47   47     As   33  --   2.00628686E+02  3.94884863E+01 -4.20124605E+00  1.59830008E+01
  48   48   48     As   33  --   2.03184633E+02  3.41978039E+01 -1.26837685E+01  1.60095360E+01
  49   49   49     Se   34  --   2.36450155E+02  3.41527293E+01  1.42862739E+01  7.06753317E+00
  50   50   50     Se   34  --   2.34402036E+02  3.55759564E+01  7.60945760E-01  7.06347613E+00
  51   51   51     Se   34  --   2.30962320E+02  3.62283864E+01  3.43618863E+00  7.08184498E+00
  52   52   52     Se   34  --   2.36468608E+02  3.40640705E+01  1.23388107E+01  7.06759889E+00
  53   53   53     Se   34  --   2.34415607E+02  3.58054116E+01  5.84726674E-01  7.06344032E+00
  54   54   54     Se   34  --   2.24968934E+02  3.50310435E+01  3.69162750E+00  7.03992397E+00
  55   55   55     Se   34  --   2.30930899E+02  3.59741823E+01  3.67913197E+00  7.08153873E+00
  56   56   56     Se   34  --   2.36598561E+02  3.72132500E+01 -4.45178038E+00  7.06552855E+00
  57   57   57     Se   34  --   2.34423286E+02  3.56473989E+01  6.53541839E-01  7.06330815E+00
  58   58   58     Se   34  --   2.24961272E+02  3.47311764E+01  8.23682668E-01  7.03998249E+00
  59   59   59     Se   34  --   2.30716712E+02  3.55481496E+01  9.22446792E-01  7.08485774E+00
  60   60   60     Se   34  --   2.18285861E+02  3.43713665E+01 -3.35055472E+00  7.05049584E+00
------------------------------------------------------------------------------------------------
  Sum                            8.53965474E+03  1.71181451E+03 -1.04629638E-10  6.23999997E+02
```

critic2 took 31.7 s, reading the grids included, with 16 threads (Intel(R) Xeon(R) Processor).

The basins hold 624.000 of the cell's 624 valence electrons, and fill 1265.45 of its 1265.45 Å³. An atom's charge is the valence count that the calculation gives it, less the electrons N in its basin. Its radius is that of a sphere of the basin's volume.

| Site | Atoms | Fractional position | Valence | N | Charge (e) | Volume (Å³) | Radius (Å) |
| --- | --- | --- | --- | --- | --- | --- | --- |
| Na1 | 1 | 0.332 0.002 0.593 | 7 | 6.153 | +0.847 | 9.50 | 1.31 |
| Na2 | 1 | 0.004 0.670 0.845 | 7 | 6.148 | +0.852 | 9.67 | 1.32 |
| Na3 | 1 | 0.997 0.666 0.091 | 7 | 6.156 | +0.844 | 9.41 | 1.31 |
| Na4 | 1 | 0.000 0.667 0.341 | 7 | 6.154 | +0.846 | 9.45 | 1.31 |
| Na5 | 1 | 0.999 0.335 0.593 | 7 | 6.153 | +0.847 | 9.50 | 1.31 |
| Na6 | 1 | 0.670 0.003 0.845 | 7 | 6.147 | +0.853 | 9.67 | 1.32 |
| Na7 | 1 | 0.668 0.997 0.091 | 7 | 6.156 | +0.844 | 9.41 | 1.31 |
| Na8 | 1 | 0.666 0.000 0.341 | 7 | 6.154 | +0.846 | 9.45 | 1.31 |
| Na9 | 1 | 0.666 0.669 0.593 | 7 | 6.153 | +0.847 | 9.50 | 1.31 |
| Na10 | 1 | 0.331 0.331 0.844 | 7 | 6.148 | +0.852 | 9.65 | 1.32 |
| Na11 | 1 | 0.331 0.329 0.091 | 7 | 6.157 | +0.843 | 9.39 | 1.31 |
| Na12 | 1 | 0.333 0.333 0.341 | 7 | 6.154 | +0.846 | 9.45 | 1.31 |
| Zn1 | 1 | 0.013 0.012 0.999 | 12 | 11.404 | +0.596 | 14.88 | 1.53 |
| Zn2 | 1 | 0.000 0.001 0.749 | 12 | 11.271 | +0.729 | 15.12 | 1.53 |
| Zn3 | 1 | 0.321 0.000 0.942 | 12 | 11.342 | +0.658 | 14.82 | 1.52 |
| Zn4 | 1 | 0.000 0.668 0.668 | 12 | 11.526 | +0.474 | 17.07 | 1.60 |
| Zn5 | 1 | 0.999 0.001 0.497 | 12 | 11.271 | +0.729 | 15.12 | 1.53 |
| Zn6 | 1 | 0.000 0.999 0.244 | 12 | 11.270 | +0.730 | 15.30 | 1.54 |
| Zn7 | 1 | 0.333 0.000 0.415 | 12 | 11.529 | +0.471 | 17.07 | 1.60 |
| Zn8 | 1 | 0.333 0.998 0.170 | 12 | 11.484 | +0.516 | 16.11 | 1.57 |
| Zn9 | 1 | 0.665 0.316 0.006 | 12 | 11.386 | +0.614 | 15.25 | 1.54 |
| Zn10 | 1 | 0.667 0.335 0.748 | 12 | 11.272 | +0.728 | 15.07 | 1.53 |
| Zn11 | 1 | 0.001 0.320 0.942 | 12 | 11.342 | +0.658 | 14.82 | 1.52 |
| Zn12 | 1 | 0.666 0.002 0.668 | 12 | 11.526 | +0.474 | 17.07 | 1.60 |
| Zn13 | 1 | 0.666 0.334 0.497 | 12 | 11.271 | +0.729 | 15.12 | 1.53 |
| Zn14 | 1 | 0.666 0.332 0.244 | 12 | 11.271 | +0.729 | 15.31 | 1.54 |
| Zn15 | 1 | 0.000 0.334 0.415 | 12 | 11.529 | +0.471 | 17.08 | 1.60 |
| Zn16 | 1 | 0.999 0.332 0.170 | 12 | 11.485 | +0.515 | 16.11 | 1.57 |
| Zn17 | 1 | 0.317 0.664 0.006 | 12 | 11.385 | +0.615 | 15.25 | 1.54 |
| Zn18 | 1 | 0.334 0.667 0.748 | 12 | 11.272 | +0.728 | 15.07 | 1.53 |
| Zn19 | 1 | 0.682 0.681 0.935 | 12 | 11.299 | +0.701 | 14.96 | 1.53 |
| Zn20 | 1 | 0.333 0.335 0.668 | 12 | 11.526 | +0.474 | 17.07 | 1.60 |
| Zn21 | 1 | 0.332 0.668 0.497 | 12 | 11.271 | +0.729 | 15.12 | 1.53 |
| Zn22 | 1 | 0.332 0.666 0.244 | 12 | 11.271 | +0.729 | 15.32 | 1.54 |
| Zn23 | 1 | 0.666 0.667 0.415 | 12 | 11.529 | +0.471 | 17.08 | 1.60 |
| Zn24 | 1 | 0.666 0.665 0.172 | 12 | 11.483 | +0.517 | 16.15 | 1.57 |
| As1 | 1 | 0.004 0.003 0.909 | 15 | 16.068 | -1.068 | 32.09 | 1.97 |
| As2 | 1 | 0.999 0.001 0.664 | 15 | 15.983 | -0.983 | 29.83 | 1.92 |
| As3 | 1 | 0.331 0.997 0.029 | 15 | 16.088 | -1.088 | 31.04 | 1.95 |
| As4 | 1 | 0.000 0.000 0.412 | 15 | 15.983 | -0.983 | 29.73 | 1.92 |
| As5 | 1 | 0.999 0.997 0.160 | 15 | 16.013 | -1.013 | 30.12 | 1.93 |
| As6 | 1 | 0.666 0.335 0.663 | 15 | 15.986 | -0.986 | 29.78 | 1.92 |
| As7 | 1 | 0.999 0.329 0.029 | 15 | 16.088 | -1.088 | 31.03 | 1.95 |
| As8 | 1 | 0.666 0.334 0.412 | 15 | 15.983 | -0.983 | 29.73 | 1.92 |
| As9 | 1 | 0.666 0.332 0.160 | 15 | 16.011 | -1.011 | 30.10 | 1.93 |
| As10 | 1 | 0.333 0.668 0.663 | 15 | 15.986 | -0.986 | 29.78 | 1.92 |
| As11 | 1 | 0.333 0.667 0.412 | 15 | 15.983 | -0.983 | 29.73 | 1.92 |
| As12 | 1 | 0.333 0.665 0.160 | 15 | 16.009 | -1.009 | 30.11 | 1.93 |
| Se1 | 1 | 0.335 0.001 0.781 | 6 | 7.067 | -1.067 | 35.04 | 2.03 |
| Se2 | 1 | 0.999 0.668 0.529 | 6 | 7.064 | -1.064 | 34.73 | 2.02 |
| Se3 | 1 | 0.333 0.999 0.278 | 6 | 7.082 | -1.082 | 34.23 | 2.01 |
| Se4 | 1 | 0.001 0.336 0.781 | 6 | 7.068 | -1.068 | 35.04 | 2.03 |
| Se5 | 1 | 0.666 0.001 0.529 | 6 | 7.063 | -1.063 | 34.74 | 2.02 |
| Se6 | 1 | 0.668 0.334 0.912 | 6 | 7.040 | -1.040 | 33.34 | 2.00 |
| Se7 | 1 | 0.000 0.333 0.278 | 6 | 7.082 | -1.082 | 34.22 | 2.01 |
| Se8 | 1 | 0.666 0.666 0.781 | 6 | 7.066 | -1.066 | 35.06 | 2.03 |
| Se9 | 1 | 0.333 0.334 0.529 | 6 | 7.063 | -1.063 | 34.74 | 2.02 |
| Se10 | 1 | 0.335 0.667 0.912 | 6 | 7.040 | -1.040 | 33.34 | 2.00 |
| Se11 | 1 | 0.666 0.666 0.278 | 6 | 7.085 | -1.085 | 34.19 | 2.01 |
| Se12 | 1 | 0.664 0.663 0.025 | 6 | 7.051 | -1.051 | 32.35 | 1.98 |

For an error bar the charges were found again in r²SCAN with lighter settings: 500 eV, a 2×2×1 mesh, a grid of 100×100×400 points and no rVV10.

```
* Integrated atomic properties
# Integrable properties 1 to 4
# Id   cp   ncp   Name  Z   mult     Volume            Pop             Lap          electrons
  1    1    1      Na   11  --   6.41986415E+01  1.05445392E+01  8.03403670E-01  6.15166408E+00
  2    2    2      Na   11  --   6.53485849E+01  1.01121708E+01  2.10219827E-01  6.14630620E+00
  3    3    3      Na   11  --   6.35992491E+01  1.00096764E+01  1.09574428E-01  6.15549947E+00
  4    4    4      Na   11  --   6.38848446E+01  1.00462667E+01  5.01349800E-02  6.15310915E+00
  5    5    5      Na   11  --   6.41947853E+01  1.01622230E+01  3.50269564E-02  6.15162601E+00
  6    6    6      Na   11  --   6.53520020E+01  1.01504361E+01  2.56939201E-01  6.14625668E+00
  7    7    7      Na   11  --   6.35964132E+01  1.00434087E+01  2.43649713E-02  6.15547831E+00
  8    8    8      Na   11  --   6.38852363E+01  1.00377806E+01  3.82261445E-02  6.15311376E+00
  9    9    9      Na   11  --   6.41886093E+01  1.02083252E+01  1.36987151E-02  6.15165060E+00
  10   10   10     Na   11  --   6.52102684E+01  1.01829148E+01  1.65641863E-01  6.14668002E+00
  11   11   11     Na   11  --   6.34491767E+01  1.00927220E+01 -2.97443058E-02  6.15578254E+00
  12   12   12     Na   11  --   6.38851702E+01  1.00637959E+01 -8.08614700E-02  6.15309851E+00
  13   13   13     Zn   30  --   9.99211156E+01  2.92332954E+01  2.72653298E+00  1.13906654E+01
  14   14   14     Zn   30  --   1.01843361E+02  2.87384513E+01  2.00963783E+00  1.12655108E+01
  15   15   15     Zn   30  --   9.96621080E+01  2.97118437E+01  4.80467099E+00  1.13315700E+01
  16   16   16     Zn   30  --   1.14454750E+02  3.61087608E+01  2.80681440E+01  1.15073576E+01
  17   17   17     Zn   30  --   1.01840244E+02  2.94291074E+01  2.98666080E+00  1.12665504E+01
  18   18   18     Zn   30  --   1.03058898E+02  3.39511931E+01  1.41121017E+01  1.12636078E+01
  19   19   19     Zn   30  --   1.14475786E+02  3.02630504E+01  2.01511662E+01  1.15102697E+01
  20   20   20     Zn   30  --   1.08036211E+02  2.88557878E+01  9.22202311E+00  1.14665107E+01
  21   21   21     Zn   30  --   1.02436370E+02  2.84183056E+01 -2.84952542E+00  1.13727014E+01
  22   22   22     Zn   30  --   1.01521138E+02  2.80166684E+01  7.03842544E-01  1.12674526E+01
  23   23   23     Zn   30  --   9.96552454E+01  2.99440751E+01  3.91763504E+00  1.13314525E+01
  24   24   24     Zn   30  --   1.14455862E+02  2.86675695E+01  5.98019906E+00  1.15072248E+01
  25   25   25     Zn   30  --   1.01843460E+02  2.79947223E+01  6.87388437E-01  1.12661520E+01
  26   26   26     Zn   30  --   1.03133069E+02  2.79664988E+01  9.37615585E-02  1.12646513E+01
  27   27   27     Zn   30  --   1.14478668E+02  2.89659065E+01  1.59406920E+01  1.15103293E+01
  28   28   28     Zn   30  --   1.08063034E+02  3.18796096E+01  1.33103798E+01  1.14672333E+01
  29   29   29     Zn   30  --   1.02430670E+02  2.81645313E+01  1.01510371E-01  1.13723927E+01
  30   30   30     Zn   30  --   1.01517018E+02  2.79827857E+01  5.84650705E-01  1.12673631E+01
  31   31   31     Zn   30  --   1.00619856E+02  3.28694412E+01 -2.30551947E+01  1.12894439E+01
  32   32   32     Zn   30  --   1.14458608E+02  2.89994705E+01  3.14693546E+00  1.15072807E+01
  33   33   33     Zn   30  --   1.01844330E+02  2.81138048E+01  6.44972024E-01  1.12660367E+01
  34   34   34     Zn   30  --   1.03151146E+02  2.79428273E+01  2.13400176E-01  1.12648900E+01
  35   35   35     Zn   30  --   1.14482232E+02  2.95369844E+01  4.14013422E+00  1.15102033E+01
  36   36   36     Zn   30  --   1.08303106E+02  2.80354334E+01  1.65634081E+00  1.14651377E+01
  37   37   37     As   33  --   2.16870864E+02  3.26464062E+01 -2.65207204E+00  1.60783859E+01
  38   38   38     As   33  --   2.01954540E+02  3.31805752E+01 -2.56223104E+01  1.60006731E+01
  39   39   39     As   33  --   2.09952005E+02  3.29346140E+01 -8.68739751E-01  1.61018530E+01
  40   40   40     As   33  --   2.01242149E+02  3.55116587E+01 -3.06258555E+01  1.60006500E+01
  41   41   41     As   33  --   2.03880659E+02  3.80431179E+01 -2.88905431E+01  1.60301391E+01
  42   42   42     As   33  --   2.01610646E+02  3.26378819E+01 -4.76591882E+00  1.60036155E+01
  43   43   43     As   33  --   2.09879556E+02  3.36320023E+01  1.16209515E+00  1.61024227E+01
  44   44   44     As   33  --   2.01275348E+02  3.25991180E+01 -5.43291711E+00  1.60003595E+01
  45   45   45     As   33  --   2.03720986E+02  3.29768540E+01  3.84627348E+00  1.60273096E+01
  46   46   46     As   33  --   2.01594636E+02  3.27115700E+01 -6.98067985E+00  1.60037283E+01
  47   47   47     As   33  --   2.01271831E+02  3.26127364E+01 -4.45225848E+00  1.60003804E+01
  48   48   48     As   33  --   2.03810816E+02  3.34582310E+01 -2.45814405E-01  1.60262573E+01
  49   49   49     Se   34  --   2.36651983E+02  3.35271338E+01 -1.66681565E+00  7.07534637E+00
  50   50   50     Se   34  --   2.34593157E+02  3.58170931E+01  5.07050842E-01  7.07104387E+00
  51   51   51     Se   34  --   2.31106728E+02  3.37720226E+01 -7.05568481E+00  7.08953983E+00
  52   52   52     Se   34  --   2.36671545E+02  3.35356405E+01 -1.86678111E+00  7.07545076E+00
  53   53   53     Se   34  --   2.34613253E+02  3.36951496E+01 -3.93472902E+00  7.07118398E+00
  54   54   54     Se   34  --   2.25252129E+02  3.38223512E+01  9.35431213E+00  7.05019491E+00
  55   55   55     Se   34  --   2.31072333E+02  3.39073647E+01 -6.29844139E+00  7.08915823E+00
  56   56   56     Se   34  --   2.36775382E+02  3.35664313E+01 -1.59907328E-02  7.07318913E+00
  57   57   57     Se   34  --   2.34619805E+02  3.39101538E+01 -1.81565497E+00  7.07100779E+00
  58   58   58     Se   34  --   2.25247315E+02  3.40661817E+01  8.40170817E+00  7.05026438E+00
  59   59   59     Se   34  --   2.30877398E+02  3.36326100E+01  6.99423246E-02  7.09282512E+00
  60   60   60     Se   34  --   2.18630406E+02  3.53526356E+01 -1.04485980E+00  7.06277506E+00
------------------------------------------------------------------------------------------------
  Sum                            8.53965474E+03  1.64299392E+03 -4.06712442E-11  6.24000007E+02
```

critic2 took 15.5 s, reading the grids included, with 16 threads (Intel(R) Xeon(R) Processor).

Then they were found with those settings in the hybrid HSE06.

```
       N       E                     dE             d eps       ncg     rms          rms(c)
DAV:   1    -0.206999244859E+03   -0.20700E+03   -0.19435E+01  4245   0.340E+01    0.655E+00
DAV:   2    -0.207260227226E+03   -0.26098E+00   -0.30056E+00  4350   0.637E+00    0.535E+00
DAV:   3    -0.207215145671E+03    0.45082E-01   -0.14147E-01  3885   0.295E+00    0.396E+00
DAV:   4    -0.207196924468E+03    0.18221E-01   -0.43509E-02  3615   0.143E+00    0.281E+00
DAV:   5    -0.207188794462E+03    0.81300E-02   -0.84058E-03  2640   0.496E-01    0.202E+00
DAV:   6    -0.207184179549E+03    0.46149E-02   -0.28949E-03  1980   0.249E-01    0.145E+00
DAV:   7    -0.207181547931E+03    0.26316E-02   -0.13796E-03  1695   0.215E-01    0.107E+00
DAV:   8    -0.207180093275E+03    0.14547E-02   -0.12185E-03  1605   0.234E-01    0.776E-01
DAV:   9    -0.207179318848E+03    0.77443E-03   -0.10991E-03  1560   0.184E-01    0.562E-01
DAV:  10    -0.207178918557E+03    0.40029E-03   -0.91060E-04  1560   0.198E-01    0.405E-01
DAV:  11    -0.207178715063E+03    0.20349E-03   -0.70000E-04  1560   0.171E-01    0.288E-01
DAV:  12    -0.207178622726E+03    0.92338E-04   -0.57051E-04  1560   0.149E-01    0.201E-01
DAV:  13    -0.207178581738E+03    0.40988E-04   -0.40974E-04  1560   0.148E-01    0.140E-01
DAV:  14    -0.207178568217E+03    0.13521E-04   -0.30650E-04  1560   0.114E-01
   1 F= -.20717857E+03 E0= -.20717857E+03  d E =-.356745E-22
```

```
* Integrated atomic properties
# Integrable properties 1 to 4
# Id   cp   ncp   Name  Z   mult     Volume            Pop             Lap          electrons
  1    1    1      Na   11  --   6.43747886E+01  1.05519425E+01  9.31890850E-01  6.15874753E+00
  2    2    2      Na   11  --   6.55481952E+01  1.01187195E+01  2.41571635E-01  6.15253779E+00
  3    3    3      Na   11  --   6.37331512E+01  1.00179482E+01  8.81997817E-02  6.16335782E+00
  4    4    4      Na   11  --   6.40559084E+01  1.00536705E+01  1.05659322E-01  6.16022912E+00
  5    5    5      Na   11  --   6.43746165E+01  1.01696591E+01  8.72533850E-02  6.15875219E+00
  6    6    6      Na   11  --   6.55504726E+01  1.01569680E+01  2.96388404E-01  6.15247220E+00
  7    7    7      Na   11  --   6.37337044E+01  1.00517403E+01 -3.49264612E-02  6.16339355E+00
  8    8    8      Na   11  --   6.40561241E+01  1.00451791E+01  8.92238364E-02  6.16022950E+00
  9    9    9      Na   11  --   6.43679028E+01  1.02157644E+01  8.61281697E-02  6.15877625E+00
  10   10   10     Na   11  --   6.54002779E+01  1.01893994E+01  2.08181371E-01  6.15284651E+00
  11   11   11     Na   11  --   6.35852177E+01  1.01011063E+01 -6.69810950E-03  6.16374546E+00
  12   12   12     Na   11  --   6.40564622E+01  1.00712061E+01  1.30429122E-02  6.16022319E+00
  13   13   13     Zn   30  --   9.87374449E+01  2.92146081E+01  1.91144563E+00  1.13721836E+01
  14   14   14     Zn   30  --   1.00801248E+02  2.87208341E+01  1.90035476E+00  1.12482182E+01
  15   15   15     Zn   30  --   9.84809784E+01  2.96934475E+01  4.69324680E+00  1.13134860E+01
  16   16   16     Zn   30  --   1.12537058E+02  3.60794962E+01  3.19325304E+01  1.14789663E+01
  17   17   17     Zn   30  --   1.00803560E+02  2.94116108E+01  2.87385795E+00  1.12492994E+01
  18   18   18     Zn   30  --   1.01760835E+02  3.39320404E+01  1.43998051E+01  1.12448398E+01
  19   19   19     Zn   30  --   1.12558681E+02  3.02338256E+01  2.20474757E+01  1.14817986E+01
  20   20   20     Zn   30  --   1.06431898E+02  2.88324531E+01  8.16575995E+00  1.14436327E+01
  21   21   21     Zn   30  --   1.01069024E+02  2.83981716E+01 -3.09709718E+00  1.13528501E+01
  22   22   22     Zn   30  --   1.00526954E+02  2.79998839E+01  6.65741964E-01  1.12508281E+01
  23   23   23     Zn   30  --   9.84712572E+01  2.99256464E+01  3.84733508E+00  1.13134008E+01
  24   24   24     Zn   30  --   1.12538911E+02  2.86386155E+01  6.02610495E+00  1.14789000E+01
  25   25   25     Zn   30  --   1.00803563E+02  2.79772255E+01  7.07285881E-01  1.12488807E+01
  26   26   26     Zn   30  --   1.01824048E+02  2.79472191E+01  2.02837901E-01  1.12455938E+01
  27   27   27     Zn   30  --   1.12563685E+02  2.89367597E+01  1.57090368E+01  1.14818600E+01
  28   28   28     Zn   30  --   1.06452684E+02  3.18560324E+01  1.42141796E+01  1.14441517E+01
  29   29   29     Zn   30  --   1.01067303E+02  2.81444682E+01 -8.85790949E-02  1.13525139E+01
  30   30   30     Zn   30  --   1.00522470E+02  2.79659364E+01  5.56210409E-01  1.12508085E+01
  31   31   31     Zn   30  --   9.93364219E+01  3.28507959E+01 -2.33911862E+01  1.12711416E+01
  32   32   32     Zn   30  --   1.12545707E+02  2.89705508E+01  3.62765686E+00  1.14790202E+01
  33   33   33     Zn   30  --   1.00800682E+02  2.80962285E+01  6.43843623E-01  1.12488713E+01
  34   34   34     Zn   30  --   1.01841018E+02  2.79235086E+01  3.28354366E-01  1.12457937E+01
  35   35   35     Zn   30  --   1.12564030E+02  2.95078005E+01  4.88719234E+00  1.14817390E+01
  36   36   36     Zn   30  --   1.06720179E+02  2.80127545E+01  1.34014346E+00  1.14429477E+01
  37   37   37     As   33  --   2.18644798E+02  3.26701501E+01 -2.87629793E+00  1.61011908E+01
  38   38   38     As   33  --   2.03887320E+02  3.32074284E+01 -2.76336740E+01  1.60266899E+01
  39   39   39     As   33  --   2.11645916E+02  3.29570377E+01 -5.65471549E-01  1.61233616E+01
  40   40   40     As   33  --   2.03196898E+02  3.55388933E+01 -3.14970921E+01  1.60272658E+01
  41   41   41     As   33  --   2.05673469E+02  3.80672462E+01 -2.80515338E+01  1.60534181E+01
  42   42   42     As   33  --   2.03531408E+02  3.26644930E+01 -5.15345264E+00  1.60294326E+01
  43   43   43     As   33  --   2.11575718E+02  3.36544781E+01  1.36326773E+00  1.61239586E+01
  44   44   44     As   33  --   2.03235761E+02  3.26264264E+01 -6.20549342E+00  1.60270115E+01
  45   45   45     As   33  --   2.05553135E+02  3.30014183E+01  3.03312908E+00  1.60509672E+01
  46   46   46     As   33  --   2.03515309E+02  3.27381842E+01 -9.12158310E+00  1.60295027E+01
  47   47   47     As   33  --   2.03233600E+02  3.26400627E+01 -5.49952984E+00  1.60269859E+01
  48   48   48     As   33  --   2.05644459E+02  3.34828452E+01  7.95758505E-02  1.60499647E+01
  49   49   49     Se   34  --   2.37432529E+02  3.35388574E+01 -1.65270765E+00  7.08670151E+00
  50   50   50     Se   34  --   2.35433386E+02  3.58296080E+01  8.22859416E-01  7.08344832E+00
  51   51   51     Se   34  --   2.32024024E+02  3.37838448E+01 -7.21091785E+00  7.10121107E+00
  52   52   52     Se   34  --   2.37451299E+02  3.35473410E+01 -1.86980529E+00  7.08677465E+00
  53   53   53     Se   34  --   2.35446848E+02  3.37074931E+01 -4.04235179E+00  7.08341621E+00
  54   54   54     Se   34  --   2.25940906E+02  3.38313654E+01  1.01050721E+01  7.05882495E+00
  55   55   55     Se   34  --   2.31993318E+02  3.39192725E+01 -6.28056930E+00  7.10091765E+00
  56   56   56     Se   34  --   2.37596281E+02  3.35785597E+01  5.44430434E-02  7.08493658E+00
  57   57   57     Se   34  --   2.35456798E+02  3.39225558E+01 -1.93366495E+00  7.08329245E+00
  58   58   58     Se   34  --   2.25934208E+02  3.40751647E+01  8.54387937E+00  7.05888247E+00
  59   59   59     Se   34  --   2.31784255E+02  3.36441973E+01  2.10287974E-02  7.10425777E+00
  60   60   60     Se   34  --   2.19226635E+02  3.53607057E+01 -6.38562434E-01  7.07055705E+00
------------------------------------------------------------------------------------------------
  Sum                            8.53965474E+03  1.64300085E+03 -3.71430664E-11  6.24000007E+02
```

The error bar is the root of the sum of the squares of the two changes in each element's mean. It covers the settings and the choice between these two functionals, and not the choice of how to divide space.

| Element | First run (e) | Lighter settings (e) | HSE06 (e) | ± |
| --- | --- | --- | --- | --- |
| Na | +0.847 | +0.848 | +0.841 | 0.007 |
| Zn | +0.616 | +0.628 | +0.649 | 0.024 |
| As | -1.015 | -1.031 | -1.056 | 0.029 |
| Se | -1.064 | -1.073 | -1.084 | 0.014 |

Hirshfeld's rule divides space otherwise. It shares the density at each point among the atoms in proportion to their free, neutral densities, and usually gives smaller charges. Here it was applied to the smooth valence density of the first run.

```
* Integrated atomic properties
# Integrable properties 1 to 4
# Id   cp   ncp   Name  Z   mult     Volume            Pop             Lap          electrons
  1    1    1      Na   11  --   1.28111836E+02  1.09145399E+01  1.06150279E+00  6.86057715E+00
  2    2    2      Na   11  --   1.34992302E+02  1.07817668E+01  1.11310781E+00  6.84946465E+00
  3    3    3      Na   11  --   1.23971045E+02  1.08269289E+01  9.84800689E-01  6.86940951E+00
  4    4    4      Na   11  --   1.27340292E+02  1.09290846E+01  1.10025599E+00  6.86132779E+00
  5    5    5      Na   11  --   1.28111703E+02  1.09377988E+01  1.06125442E+00  6.86058649E+00
  6    6    6      Na   11  --   1.35000736E+02  1.07843491E+01  1.11339767E+00  6.84938403E+00
  7    7    7      Na   11  --   1.23970557E+02  1.07916777E+01  9.85148829E-01  6.86947692E+00
  8    8    8      Na   11  --   1.27340671E+02  1.09250370E+01  1.10024388E+00  6.86132251E+00
  9    9    9      Na   11  --   1.28106221E+02  1.09193460E+01  1.06141886E+00  6.86069828E+00
  10   10   10     Na   11  --   1.34698641E+02  1.08768541E+01  1.10964505E+00  6.85000100E+00
  11   11   11     Na   11  --   1.23663639E+02  1.07878952E+01  9.81444849E-01  6.87023241E+00
  12   12   12     Na   11  --   1.27341938E+02  1.09230536E+01  1.10026932E+00  6.86131905E+00
  13   13   13     Zn   30  --   1.19295547E+02  2.87803240E+01 -2.59891789E-01  1.18433178E+01
  14   14   14     Zn   30  --   1.29504859E+02  4.50469259E+01 -1.79775279E-01  1.17738255E+01
  15   15   15     Zn   30  --   1.22237304E+02  2.87591386E+01 -1.48570826E-01  1.18106865E+01
  16   16   16     Zn   30  --   1.29163520E+02  2.90292694E+01 -4.96063390E-01  1.18562193E+01
  17   17   17     Zn   30  --   1.29504611E+02  2.92312355E+01 -1.56136618E-02  1.17751662E+01
  18   18   18     Zn   30  --   1.29602079E+02  3.41612538E+01 -7.73113490E-02  1.17709081E+01
  19   19   19     Zn   30  --   1.29102144E+02  3.72441685E+01 -5.61243374E-01  1.18570723E+01
  20   20   20     Zn   30  --   1.25022510E+02  2.90882915E+01 -4.33020729E-01  1.18572831E+01
  21   21   21     Zn   30  --   1.22567384E+02  3.02269212E+01 -2.59540512E-01  1.18261661E+01
  22   22   22     Zn   30  --   1.29277825E+02  2.95489387E+01 -3.64123978E-02  1.17772800E+01
  23   23   23     Zn   30  --   1.22231489E+02  2.90395816E+01 -1.54355691E-01  1.18107407E+01
  24   24   24     Zn   30  --   1.29168652E+02  2.89762982E+01 -4.95563114E-01  1.18562050E+01
  25   25   25     Zn   30  --   1.29521745E+02  2.90966883E+01 -1.85435583E-02  1.17749113E+01
  26   26   26     Zn   30  --   1.29620499E+02  3.05388035E+01 -4.16089292E-02  1.17708351E+01
  27   27   27     Zn   30  --   1.29109644E+02  3.63189511E+01 -5.48720927E-01  1.18570865E+01
  28   28   28     Zn   30  --   1.25018243E+02  2.92277804E+01 -4.35087310E-01  1.18573811E+01
  29   29   29     Zn   30  --   1.22596143E+02  2.90895295E+01 -2.46044755E-01  1.18260685E+01
  30   30   30     Zn   30  --   1.29272038E+02  2.95905471E+01 -3.67000079E-02  1.17772798E+01
  31   31   31     Zn   30  --   1.25066503E+02  2.91085078E+01 -1.14916155E-01  1.17848834E+01
  32   32   32     Zn   30  --   1.29168747E+02  2.90078331E+01 -4.96082304E-01  1.18562454E+01
  33   33   33     Zn   30  --   1.29518765E+02  2.91031551E+01 -1.86905501E-02  1.17749795E+01
  34   34   34     Zn   30  --   1.29628288E+02  3.04708314E+01 -4.29749890E-02  1.17708437E+01
  35   35   35     Zn   30  --   1.29110328E+02  3.68222718E+01 -5.55688008E-01  1.18570900E+01
  36   36   36     Zn   30  --   1.24954609E+02  2.94774194E+01 -4.31156583E-01  1.18601802E+01
  37   37   37     As   33  --   1.65791045E+02  3.23497908E+01  1.58885402E-02  1.52628012E+01
  38   38   38     As   33  --   1.57269116E+02  3.35840075E+01  2.03703599E-01  1.52209947E+01
  39   39   39     As   33  --   1.60129290E+02  3.39038183E+01  1.62742631E-02  1.52583874E+01
  40   40   40     As   33  --   1.56964401E+02  4.09468632E+01  1.45193793E-01  1.52207456E+01
  41   41   41     As   33  --   1.57373942E+02  3.47210544E+01  1.25548936E-01  1.52258378E+01
  42   42   42     As   33  --   1.57114491E+02  3.29816888E+01  1.69146348E-01  1.52214421E+01
  43   43   43     As   33  --   1.60076587E+02  3.28099401E+01  3.43474357E-02  1.52585413E+01
  44   44   44     As   33  --   1.56977933E+02  3.87900945E+01  1.75703451E-01  1.52207074E+01
  45   45   45     As   33  --   1.57451560E+02  3.43926823E+01  1.17544208E-01  1.52253909E+01
  46   46   46     As   33  --   1.57105569E+02  3.31165650E+01  1.67117402E-01  1.52214437E+01
  47   47   47     As   33  --   1.56977203E+02  3.87735567E+01  1.75859645E-01  1.52206849E+01
  48   48   48     As   33  --   1.57529761E+02  3.34601108E+01  1.31776663E-01  1.52251245E+01
  49   49   49     Se   34  --   1.74053719E+02  3.33548076E+01 -6.49269541E-01  6.29258041E+00
  50   50   50     Se   34  --   1.72912502E+02  3.47756768E+01 -6.91118228E-01  6.28629545E+00
  51   51   51     Se   34  --   1.70000557E+02  3.54044104E+01 -7.12674088E-01  6.28116059E+00
  52   52   52     Se   34  --   1.74064805E+02  3.32661308E+01 -6.49913046E-01  6.29262391E+00
  53   53   53     Se   34  --   1.72920408E+02  3.50051690E+01 -6.93251596E-01  6.28629319E+00
  54   54   54     Se   34  --   1.66984752E+02  3.42117926E+01 -6.59343933E-01  6.24535397E+00
  55   55   55     Se   34  --   1.69993616E+02  3.51503768E+01 -7.09788611E-01  6.28103415E+00
  56   56   56     Se   34  --   1.74303088E+02  3.64168085E+01 -6.76417147E-01  6.29189475E+00
  57   57   57     Se   34  --   1.72928944E+02  3.48472339E+01 -6.91881644E-01  6.28623486E+00
  58   58   58     Se   34  --   1.66978830E+02  3.39119004E+01 -6.56993261E-01  6.24539056E+00
  59   59   59     Se   34  --   1.69787611E+02  3.47213617E+01 -7.10848061E-01  6.28131992E+00
  60   60   60     Se   34  --   1.62051955E+02  3.35356683E+01 -6.45519107E-01  6.24125900E+00
------------------------------------------------------------------------------------------------
  Sum                            8.53965474E+03  1.71181451E+03 -9.07059317E-10  6.23999997E+02
```

critic2 took 53.6 s, reading the grids included, with 16 threads (Intel(R) Xeon(R) Processor).

| Element | Valence | Mean N | Hirshfeld charge (e) | Bader charge (e) |
| --- | --- | --- | --- | --- |
| Na | 7 | 6.860 | +0.140 | +0.847 |
| Zn | 12 | 11.816 | +0.184 | +0.616 |
| As | 15 | 15.232 | -0.232 | -1.015 |
| Se | 6 | 6.276 | -0.276 | -1.064 |

The nominal charges are oxidation states that were assumed with the composition, and not calculated, so they need not be this structure's. Against them the mean Bader charges are Na +0.85 for +1 (85%), Zn +0.62 for +2 (31%), As -1.02 for -3 (34%) and Se -1.06 for -2 (53%).

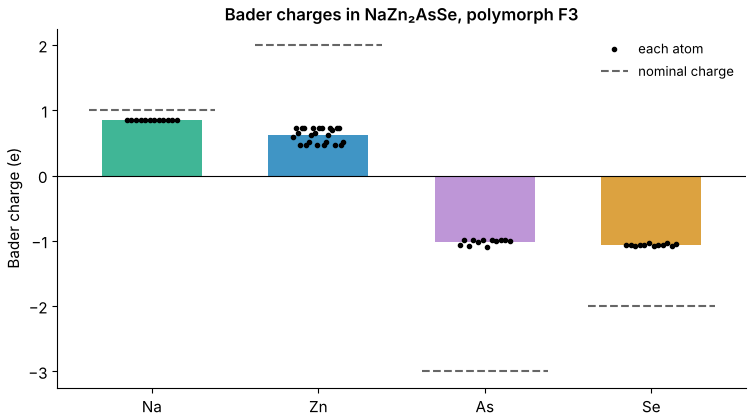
Ordering F3-9 (P1). The Bader charge of each atom (dots) and each element's mean (bars), with the assumed nominal charges (dashed).

Neighbours are pairs with no third atom in the sphere that they span, and within 1.2 times either atom's nearest distance, with each distance scaled by the two covalent radii. A contact with under a fifth of the density of the densest one between the same elements is left out, as is one whose line dips twice. Along each pair's straight line the density of all electrons was interpolated, and its least value found. That lies close to the bond critical point of an unbent bond. It is low where closed shells touch, and higher where electrons are shared. Its place divides the distance into two radii.

| Pair | Distance (Å) | In the cell | Least density (e/Å³) | First radius (Å) | Second radius (Å) |
| --- | --- | --- | --- | --- | --- |
| Zn4–As2 | 2.364 | 1 | 0.498 | 1.09 | 1.28 |
| Zn7–As11 | 2.364 | 1 | 0.498 | 1.09 | 1.28 |
| Zn7–As8 | 2.364 | 1 | 0.498 | 1.09 | 1.28 |
| Zn7–As4 | 2.364 | 1 | 0.498 | 1.09 | 1.28 |
| Zn12–As2 | 2.364 | 1 | 0.498 | 1.09 | 1.28 |
| Zn15–As11 | 2.364 | 1 | 0.498 | 1.09 | 1.28 |
| Zn15–As4 | 2.364 | 1 | 0.498 | 1.09 | 1.28 |
| Zn15–As8 | 2.364 | 1 | 0.499 | 1.09 | 1.28 |
| Zn23–As8 | 2.364 | 1 | 0.498 | 1.09 | 1.28 |
| Zn23–As4 | 2.364 | 1 | 0.498 | 1.09 | 1.28 |
| Zn23–As11 | 2.364 | 1 | 0.499 | 1.09 | 1.28 |
| Zn4–As6 | 2.365 | 1 | 0.497 | 1.09 | 1.28 |
| Zn4–As10 | 2.365 | 1 | 0.497 | 1.09 | 1.28 |
| Zn12–As10 | 2.365 | 1 | 0.497 | 1.09 | 1.28 |
| Zn12–As6 | 2.365 | 1 | 0.497 | 1.09 | 1.28 |
| Zn20–As2 | 2.365 | 1 | 0.498 | 1.09 | 1.28 |
| Zn20–As10 | 2.365 | 1 | 0.497 | 1.09 | 1.28 |
| Zn20–As6 | 2.365 | 1 | 0.497 | 1.09 | 1.28 |
| Zn8–As12 | 2.379 | 1 | 0.483 | 1.09 | 1.28 |
| Zn8–As9 | 2.380 | 1 | 0.483 | 1.09 | 1.29 |
| Zn8–As5 | 2.380 | 1 | 0.483 | 1.09 | 1.29 |
| Zn16–As9 | 2.380 | 1 | 0.483 | 1.09 | 1.29 |
| Zn16–As12 | 2.380 | 1 | 0.483 | 1.09 | 1.29 |
| Zn16–As5 | 2.380 | 1 | 0.482 | 1.09 | 1.29 |
| Zn24–As12 | 2.381 | 1 | 0.481 | 1.10 | 1.29 |
| Zn24–As9 | 2.381 | 1 | 0.480 | 1.10 | 1.29 |
| Zn24–As5 | 2.382 | 1 | 0.480 | 1.10 | 1.29 |
| Zn19–As1 | 2.409 | 1 | 0.462 | 1.11 | 1.30 |
| Zn9–As7 | 2.415 | 1 | 0.455 | 1.11 | 1.30 |
| Zn17–As3 | 2.415 | 1 | 0.455 | 1.11 | 1.30 |
| Zn9–As3 | 2.417 | 1 | 0.453 | 1.11 | 1.31 |
| Zn17–As7 | 2.417 | 1 | 0.453 | 1.11 | 1.31 |
| Zn11–As1 | 2.448 | 1 | 0.431 | 1.13 | 1.32 |
| Zn3–As1 | 2.449 | 1 | 0.431 | 1.13 | 1.32 |
| Zn6–As5 | 2.453 | 1 | 0.421 | 1.13 | 1.32 |
| Zn14–As9 | 2.454 | 1 | 0.420 | 1.13 | 1.33 |
| Zn22–As12 | 2.455 | 1 | 0.420 | 1.13 | 1.33 |
| Zn1–As3 | 2.458 | 1 | 0.421 | 1.13 | 1.33 |
| Zn1–As7 | 2.459 | 1 | 0.421 | 1.13 | 1.33 |
| Zn5–As4 | 2.472 | 1 | 0.406 | 1.14 | 1.33 |
| Zn13–As8 | 2.472 | 1 | 0.406 | 1.14 | 1.33 |
| Zn21–As11 | 2.472 | 1 | 0.406 | 1.14 | 1.33 |
| Zn2–As2 | 2.473 | 1 | 0.405 | 1.14 | 1.34 |
| Zn10–As6 | 2.473 | 1 | 0.405 | 1.14 | 1.34 |
| Zn18–As10 | 2.473 | 1 | 0.405 | 1.14 | 1.34 |
| Zn11–As7 | 2.544 | 1 | 0.355 | 1.17 | 1.37 |
| Zn3–As3 | 2.545 | 1 | 0.355 | 1.17 | 1.37 |
| Zn1–As1 | 2.632 | 1 | 0.308 | 1.18 | 1.45 |
| Zn19–Se10 | 2.502 | 1 | 0.384 | 1.10 | 1.40 |
| Zn19–Se6 | 2.502 | 1 | 0.383 | 1.10 | 1.40 |
| Zn17–Se12 | 2.523 | 1 | 0.365 | 1.11 | 1.41 |
| Zn9–Se12 | 2.524 | 1 | 0.365 | 1.11 | 1.41 |
| Zn10–Se4 | 2.544 | 1 | 0.357 | 1.12 | 1.42 |
| Zn13–Se5 | 2.544 | 1 | 0.357 | 1.12 | 1.42 |
| Zn18–Se1 | 2.544 | 1 | 0.357 | 1.12 | 1.42 |
| Zn21–Se9 | 2.544 | 1 | 0.357 | 1.12 | 1.42 |
| Zn5–Se2 | 2.545 | 1 | 0.357 | 1.12 | 1.43 |
| Zn5–Se5 | 2.545 | 1 | 0.357 | 1.12 | 1.43 |
| Zn5–Se9 | 2.545 | 1 | 0.357 | 1.12 | 1.43 |
| Zn10–Se8 | 2.545 | 1 | 0.357 | 1.12 | 1.43 |
| Zn10–Se1 | 2.545 | 1 | 0.357 | 1.12 | 1.43 |
| Zn13–Se9 | 2.545 | 1 | 0.357 | 1.12 | 1.43 |
| Zn13–Se2 | 2.545 | 1 | 0.357 | 1.12 | 1.43 |
| Zn18–Se8 | 2.545 | 1 | 0.357 | 1.12 | 1.43 |
| Zn18–Se4 | 2.545 | 1 | 0.357 | 1.12 | 1.43 |
| Zn21–Se2 | 2.545 | 1 | 0.357 | 1.12 | 1.43 |
| Zn21–Se5 | 2.545 | 1 | 0.357 | 1.12 | 1.43 |
| Zn2–Se1 | 2.549 | 1 | 0.354 | 1.12 | 1.43 |
| Zn2–Se8 | 2.549 | 1 | 0.354 | 1.12 | 1.43 |
| Zn2–Se4 | 2.549 | 1 | 0.354 | 1.12 | 1.43 |
| Zn3–Se10 | 2.556 | 1 | 0.344 | 1.12 | 1.43 |
| Zn11–Se6 | 2.556 | 1 | 0.344 | 1.12 | 1.43 |
| Zn6–Se3 | 2.558 | 1 | 0.347 | 1.13 | 1.43 |
| Zn6–Se7 | 2.559 | 1 | 0.346 | 1.13 | 1.43 |
| Zn14–Se7 | 2.559 | 1 | 0.346 | 1.13 | 1.43 |
| Zn14–Se3 | 2.561 | 1 | 0.345 | 1.13 | 1.43 |
| Zn22–Se7 | 2.561 | 1 | 0.345 | 1.13 | 1.43 |
| Zn22–Se3 | 2.561 | 1 | 0.345 | 1.13 | 1.43 |
| Zn22–Se11 | 2.564 | 1 | 0.343 | 1.13 | 1.44 |
| Zn3–Se6 | 2.565 | 1 | 0.338 | 1.13 | 1.44 |
| Zn6–Se11 | 2.565 | 1 | 0.343 | 1.13 | 1.44 |
| Zn11–Se10 | 2.565 | 1 | 0.338 | 1.13 | 1.44 |
| Zn14–Se11 | 2.566 | 1 | 0.342 | 1.13 | 1.44 |
| Zn1–Se12 | 2.586 | 1 | 0.322 | 1.14 | 1.45 |
| Zn19–Se12 | 2.611 | 1 | 0.305 | 1.15 | 1.46 |
| Zn9–Se6 | 2.718 | 1 | 0.250 | 1.20 | 1.52 |
| Zn17–Se10 | 2.719 | 1 | 0.250 | 1.20 | 1.52 |
| Zn1–Zn3 | 2.787 | 1 | 0.197 | 1.39 | 1.39 |
| Zn1–Zn11 | 2.790 | 1 | 0.197 | 1.40 | 1.40 |
| Na8–Se3 | 2.978 | 1 | 0.075 | 1.16 | 1.82 |
| Na4–Se11 | 2.979 | 1 | 0.075 | 1.16 | 1.82 |
| Na12–Se7 | 2.979 | 1 | 0.075 | 1.16 | 1.82 |
| Na12–Se11 | 2.981 | 1 | 0.074 | 1.16 | 1.82 |
| Na4–Se3 | 2.983 | 1 | 0.074 | 1.16 | 1.82 |
| Na4–Se7 | 2.983 | 1 | 0.074 | 1.16 | 1.82 |
| Na8–Se7 | 2.983 | 1 | 0.074 | 1.16 | 1.82 |
| Na8–Se11 | 2.984 | 1 | 0.074 | 1.16 | 1.82 |
| Na12–Se3 | 2.984 | 1 | 0.074 | 1.16 | 1.82 |
| Na10–Se1 | 2.985 | 1 | 0.074 | 1.16 | 1.82 |
| Na1–Se9 | 2.990 | 1 | 0.073 | 1.17 | 1.82 |
| Na9–Se5 | 2.990 | 1 | 0.073 | 1.17 | 1.82 |
| Na10–Se4 | 2.990 | 1 | 0.073 | 1.17 | 1.82 |
| Na2–Se1 | 2.991 | 1 | 0.073 | 1.17 | 1.82 |
| Na6–Se4 | 2.991 | 1 | 0.073 | 1.17 | 1.82 |
| Na2–Se4 | 2.992 | 1 | 0.073 | 1.17 | 1.83 |
| Na5–Se2 | 2.992 | 1 | 0.073 | 1.17 | 1.83 |
| Na1–Se2 | 2.993 | 1 | 0.073 | 1.17 | 1.83 |
| Na5–Se5 | 2.993 | 1 | 0.073 | 1.17 | 1.83 |
| Na6–Se1 | 2.997 | 1 | 0.073 | 1.17 | 1.83 |
| Na9–Se9 | 2.997 | 1 | 0.072 | 1.17 | 1.83 |
| Na5–Se9 | 2.999 | 1 | 0.072 | 1.17 | 1.83 |
| Na9–Se2 | 2.999 | 1 | 0.072 | 1.17 | 1.83 |
| Na10–Se8 | 2.999 | 1 | 0.072 | 1.17 | 1.83 |
| Na1–Se5 | 3.002 | 1 | 0.071 | 1.17 | 1.83 |
| Na6–Se8 | 3.002 | 1 | 0.071 | 1.17 | 1.83 |
| Na2–Se8 | 3.007 | 1 | 0.071 | 1.17 | 1.83 |
| Na3–Se12 | 3.038 | 1 | 0.065 | 1.18 | 1.85 |
| Na7–Se12 | 3.042 | 1 | 0.065 | 1.19 | 1.86 |
| Na11–Se12 | 3.052 | 1 | 0.064 | 1.19 | 1.86 |
| Na6–Se6 | 3.066 | 1 | 0.060 | 1.20 | 1.87 |
| Na2–Se10 | 3.071 | 1 | 0.060 | 1.20 | 1.87 |
| Na10–Se10 | 3.085 | 1 | 0.059 | 1.20 | 1.88 |
| Na10–Se6 | 3.090 | 1 | 0.058 | 1.21 | 1.88 |
| Na2–Se6 | 3.093 | 1 | 0.058 | 1.21 | 1.89 |
| Na6–Se10 | 3.093 | 1 | 0.058 | 1.21 | 1.89 |
| Na11–As3 | 2.967 | 1 | 0.079 | 1.16 | 1.81 |
| Na7–As7 | 2.968 | 1 | 0.079 | 1.16 | 1.81 |
| Na11–As7 | 2.969 | 1 | 0.079 | 1.16 | 1.81 |
| Na3–As3 | 2.973 | 1 | 0.078 | 1.16 | 1.81 |
| Na10–As1 | 2.994 | 1 | 0.074 | 1.17 | 1.83 |
| Na3–As7 | 2.996 | 1 | 0.076 | 1.17 | 1.83 |
| Na7–As3 | 2.998 | 1 | 0.076 | 1.17 | 1.83 |
| Na2–As1 | 3.016 | 1 | 0.072 | 1.18 | 1.84 |
| Na6–As1 | 3.021 | 1 | 0.071 | 1.18 | 1.84 |
| Na7–As5 | 3.082 | 1 | 0.066 | 1.20 | 1.88 |
| Na3–As5 | 3.087 | 1 | 0.065 | 1.20 | 1.88 |
| Na11–As9 | 3.092 | 1 | 0.064 | 1.21 | 1.89 |
| Na3–As9 | 3.095 | 1 | 0.064 | 1.21 | 1.89 |
| Na11–As5 | 3.095 | 1 | 0.064 | 1.21 | 1.89 |
| Na11–As12 | 3.096 | 1 | 0.064 | 1.21 | 1.89 |
| Na7–As12 | 3.099 | 1 | 0.064 | 1.21 | 1.89 |
| Na7–As9 | 3.109 | 1 | 0.062 | 1.21 | 1.90 |
| Na3–As12 | 3.110 | 1 | 0.062 | 1.21 | 1.90 |
| Na5–As6 | 3.127 | 1 | 0.063 | 1.22 | 1.91 |
| Na9–As10 | 3.127 | 1 | 0.063 | 1.22 | 1.91 |
| Na1–As6 | 3.131 | 1 | 0.062 | 1.22 | 1.91 |
| Na5–As10 | 3.131 | 1 | 0.062 | 1.22 | 1.91 |
| Na8–As4 | 3.132 | 1 | 0.063 | 1.22 | 1.91 |
| Na4–As11 | 3.133 | 1 | 0.063 | 1.22 | 1.91 |
| Na12–As8 | 3.133 | 1 | 0.063 | 1.22 | 1.91 |
| Na1–As10 | 3.137 | 1 | 0.062 | 1.22 | 1.91 |
| Na9–As6 | 3.137 | 1 | 0.062 | 1.22 | 1.91 |
| Na12–As4 | 3.137 | 1 | 0.062 | 1.22 | 1.91 |
| Na4–As4 | 3.138 | 1 | 0.062 | 1.22 | 1.91 |
| Na8–As11 | 3.138 | 1 | 0.062 | 1.22 | 1.91 |
| Na4–As8 | 3.139 | 1 | 0.062 | 1.22 | 1.91 |
| Na8–As8 | 3.139 | 1 | 0.062 | 1.22 | 1.91 |
| Na12–As11 | 3.140 | 1 | 0.062 | 1.22 | 1.92 |
| Na1–As2 | 3.141 | 1 | 0.062 | 1.22 | 1.92 |
| Na9–As2 | 3.143 | 1 | 0.061 | 1.23 | 1.92 |
| Na5–As2 | 3.151 | 1 | 0.060 | 1.20 | 1.95 |
| Na4–Zn15 | 3.203 | 1 | 0.048 | 1.28 | 1.92 |
| Na12–Zn7 | 3.203 | 1 | 0.048 | 1.28 | 1.92 |
| Na8–Zn23 | 3.204 | 1 | 0.048 | 1.28 | 1.92 |
| Na4–Zn7 | 3.205 | 1 | 0.047 | 1.28 | 1.92 |
| Na8–Zn15 | 3.205 | 1 | 0.047 | 1.28 | 1.92 |
| Na12–Zn23 | 3.206 | 1 | 0.047 | 1.28 | 1.92 |
| Na4–Zn23 | 3.208 | 1 | 0.047 | 1.28 | 1.92 |
| Na8–Zn7 | 3.208 | 1 | 0.047 | 1.28 | 1.92 |
| Na12–Zn15 | 3.208 | 1 | 0.047 | 1.28 | 1.92 |
| Na1–Zn20 | 3.212 | 1 | 0.047 | 1.28 | 1.93 |
| Na9–Zn12 | 3.212 | 1 | 0.047 | 1.28 | 1.93 |
| Na5–Zn4 | 3.213 | 1 | 0.047 | 1.29 | 1.93 |
| Na1–Zn4 | 3.219 | 1 | 0.047 | 1.29 | 1.93 |
| Na5–Zn12 | 3.219 | 1 | 0.047 | 1.29 | 1.93 |
| Na5–Zn20 | 3.220 | 1 | 0.046 | 1.29 | 1.93 |
| Na9–Zn4 | 3.220 | 1 | 0.046 | 1.29 | 1.93 |
| Na9–Zn20 | 3.221 | 1 | 0.047 | 1.29 | 1.93 |
| Na1–Zn12 | 3.222 | 1 | 0.047 | 1.29 | 1.93 |
| Na11–Zn8 | 3.278 | 1 | 0.045 | 1.28 | 2.00 |
| Na7–Zn16 | 3.279 | 1 | 0.045 | 1.28 | 2.00 |
| Na11–Zn16 | 3.280 | 1 | 0.045 | 1.28 | 2.00 |
| Na3–Zn8 | 3.286 | 1 | 0.045 | 1.28 | 2.00 |
| Na3–Zn16 | 3.295 | 1 | 0.044 | 1.29 | 2.01 |
| Na7–Zn8 | 3.298 | 1 | 0.044 | 1.29 | 2.01 |
| Na3–Zn24 | 3.311 | 1 | 0.044 | 1.29 | 2.02 |
| Na7–Zn24 | 3.313 | 1 | 0.044 | 1.29 | 2.02 |
| Na11–Zn24 | 3.326 | 1 | 0.044 | 1.30 | 2.03 |
| Na7–Zn9 | 3.375 | 1 | 0.047 | 1.28 | 2.09 |
| Na3–Zn17 | 3.376 | 1 | 0.047 | 1.28 | 2.09 |
| Na3–Zn9 | 3.471 | 1 | 0.042 | 1.32 | 2.15 |
| Na7–Zn17 | 3.475 | 1 | 0.041 | 1.32 | 2.15 |
| Na11–Zn9 | 3.477 | 1 | 0.042 | 1.32 | 2.16 |
| Na11–Zn17 | 3.479 | 1 | 0.042 | 1.32 | 2.16 |
| Na11–Zn1 | 3.496 | 1 | 0.045 | 1.33 | 2.17 |
| Na2–Zn19 | 3.521 | 1 | 0.039 | 1.34 | 2.18 |
| Na6–Zn19 | 3.525 | 1 | 0.039 | 1.34 | 2.19 |
| Na7–Zn1 | 3.590 | 1 | 0.040 | 1.33 | 2.26 |
| Na3–Zn1 | 3.592 | 1 | 0.040 | 1.33 | 2.26 |

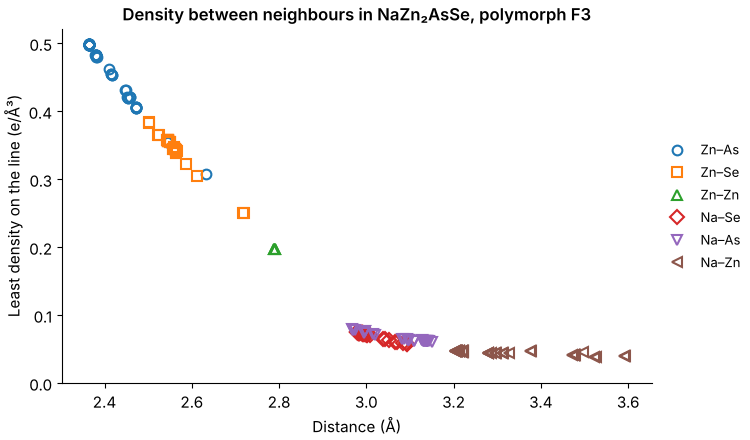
Ordering F3-9 (P1). The least electron density on the straight line between each pair of neighbours, against their distance.

This is the density in e/Å³ along the densest contact of each pair of elements, against the share of the way from the first atom to the second.

| Share | Zn–As, 2.36 Å | Zn–Se, 2.50 Å | Zn–Zn, 2.79 Å | Na–Se, 2.98 Å | Na–As, 2.97 Å | Na–Zn, 3.20 Å |
| --- | --- | --- | --- | --- | --- | --- |
| 0.15 | 27.8 | 23.4 | 16.1 | 5.34 | 5.41 | 4.1 |
| 0.20 | 9.92 | 7.78 | 4.71 | 1.65 | 1.68 | 1.16 |
| 0.25 | 3.53 | 2.67 | 1.55 | 0.527 | 0.538 | 0.346 |
| 0.30 | 1.46 | 1.09 | 0.655 | 0.188 | 0.194 | 0.119 |
| 0.35 | 0.782 | 0.578 | 0.363 | 0.0909 | 0.0955 | 0.058 |
| 0.40 | 0.558 | 0.416 | 0.25 | 0.0751 | 0.0793 | 0.0475 |
| 0.45 | 0.5 | 0.384 | 0.207 | 0.0933 | 0.0967 | 0.0534 |
| 0.50 | 0.517 | 0.422 | 0.197 | 0.135 | 0.135 | 0.0684 |
| 0.55 | 0.587 | 0.51 | 0.209 | 0.205 | 0.196 | 0.0932 |
| 0.60 | 0.694 | 0.653 | 0.254 | 0.315 | 0.289 | 0.133 |
| 0.65 | 0.88 | 0.862 | 0.367 | 0.485 | 0.433 | 0.205 |
| 0.70 | 1.3 | 1.2 | 0.661 | 0.743 | 0.643 | 0.362 |
| 0.75 | 2.69 | 2.04 | 1.56 | 1.18 | 1.07 | 0.799 |
| 0.80 | 8.11 | 5.55 | 4.71 | 2.46 | 2.63 | 2.39 |
| 0.85 | 28.6 | 22.1 | 16.1 | 9.82 | 10.9 | 9.27 |

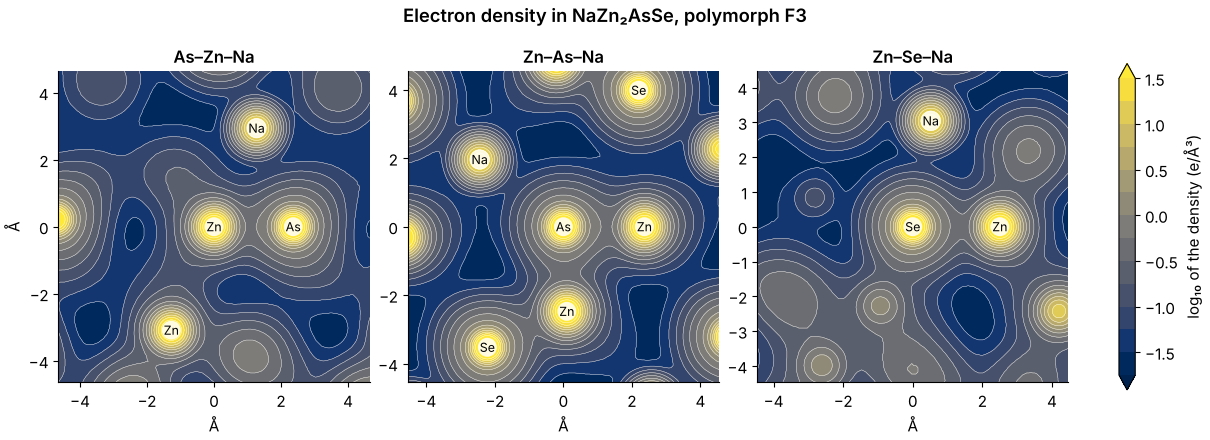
Ordering F3-9 (P1). The density of all electrons in planes through As–Zn–Na, Zn–As–Na and Zn–Se–Na, with contours a quarter of a decade apart. Atoms within 0.35 Å of a plane are labelled.

The electron localisation function, ELF, is near 1 where electrons pair, 0.5 in a uniform gas, and near 0 between closed shells. It was found from the smooth valence orbitals on a grid of 42×42×180 points, so it is only qualitative near a nucleus, and means nothing inside the cores. These are its values along the same lines.

| Share | Zn–As | Zn–Se | Zn–Zn | Na–Se | Na–As | Na–Zn |
| --- | --- | --- | --- | --- | --- | --- |
| 0.25 | 0.11 | 0.11 | 0.16 | 0.29 | 0.29 | 0.24 |
| 0.30 | 0.19 | 0.17 | 0.19 | 0.09 | 0.09 | 0.05 |
| 0.35 | 0.24 | 0.18 | 0.17 | 0.02 | 0.02 | 0.01 |
| 0.40 | 0.28 | 0.20 | 0.18 | 0.03 | 0.04 | 0.03 |
| 0.45 | 0.42 | 0.34 | 0.23 | 0.21 | 0.23 | 0.07 |
| 0.50 | 0.62 | 0.59 | 0.27 | 0.56 | 0.56 | 0.15 |
| 0.55 | 0.73 | 0.78 | 0.24 | 0.75 | 0.72 | 0.21 |
| 0.60 | 0.77 | 0.84 | 0.19 | 0.82 | 0.75 | 0.22 |
| 0.65 | 0.77 | 0.87 | 0.18 | 0.85 | 0.74 | 0.20 |
| 0.70 | 0.72 | 0.86 | 0.20 | 0.87 | 0.75 | 0.20 |
| 0.75 | 0.62 | 0.82 | 0.16 | 0.86 | 0.72 | 0.21 |

| Pair | Mean ELF where the density is least |
| --- | --- |
| Zn–As | 0.44 |
| Zn–Se | 0.29 |
| Zn–Zn | 0.27 |
| Na–Se | 0.02 |
| Na–As | 0.03 |
| Na–Zn | 0.02 |

Its maxima above 0.6 that lie over 0.45 Å from every nucleus mark bonding pairs, lone pairs, or the closed outer shell of an anion or a cation. One this close to a heavy atom can lie inside its core. In a void with almost no density the function is unreliable. Those over 0.5 Å beyond the nearest atom's covalent radius aren't listed. This is the highest beside each site.

| Nearest site | ELF | Fractional position | Distance (Å) | Next nearest | Its distance (Å) |
| --- | --- | --- | --- | --- | --- |
| Se1 | 0.91 | 0.333 0.000 0.811 | 0.88 | Na2 | 2.53 |
| Se4 | 0.91 | 0.000 0.333 0.811 | 0.88 | Na6 | 2.53 |
| Se8 | 0.91 | 0.667 0.667 0.811 | 0.87 | Na6 | 2.57 |
| Se9 | 0.91 | 0.333 0.333 0.561 | 0.92 | Na1 | 2.52 |
| Se5 | 0.91 | 0.667 0.000 0.561 | 0.93 | Na9 | 2.52 |
| Se2 | 0.91 | 0.000 0.667 0.561 | 0.93 | Na5 | 2.52 |
| Se7 | 0.90 | 0.000 0.333 0.311 | 0.95 | Na12 | 2.51 |
| Se3 | 0.90 | 0.333 0.000 0.311 | 0.95 | Na8 | 2.51 |
| Se11 | 0.90 | 0.667 0.667 0.311 | 0.95 | Na4 | 2.51 |
| Se6 | 0.90 | 0.667 0.310 0.883 | 0.86 | Na6 | 2.46 |
| Se10 | 0.90 | 0.310 0.667 0.883 | 0.86 | Na2 | 2.45 |
| Se12 | 0.89 | 0.690 0.690 0.056 | 0.91 | Na7 | 2.48 |
| As1 | 0.81 | 0.048 0.024 0.867 | 1.26 | Na10 | 2.20 |
| As3 | 0.80 | 0.310 0.000 0.072 | 1.27 | Na11 | 2.33 |
| As7 | 0.80 | 0.000 0.310 0.072 | 1.26 | Na11 | 2.34 |
| As8 | 0.78 | 0.786 0.333 0.406 | 0.87 | Zn15 | 1.54 |
| As11 | 0.78 | 0.452 0.667 0.406 | 0.87 | Zn23 | 1.54 |
| As4 | 0.78 | 0.119 0.000 0.406 | 0.87 | Zn7 | 1.54 |
| As2 | 0.78 | 0.000 0.881 0.661 | 0.86 | Zn4 | 1.52 |
| As10 | 0.78 | 0.333 0.548 0.656 | 0.88 | Zn20 | 1.55 |
| As6 | 0.78 | 0.667 0.214 0.656 | 0.88 | Zn12 | 1.55 |
| As12 | 0.77 | 0.333 0.786 0.156 | 0.87 | Zn8 | 1.56 |
| As5 | 0.77 | 0.000 0.119 0.156 | 0.87 | Zn16 | 1.56 |
| As9 | 0.77 | 0.786 0.333 0.156 | 0.85 | Zn16 | 1.57 |

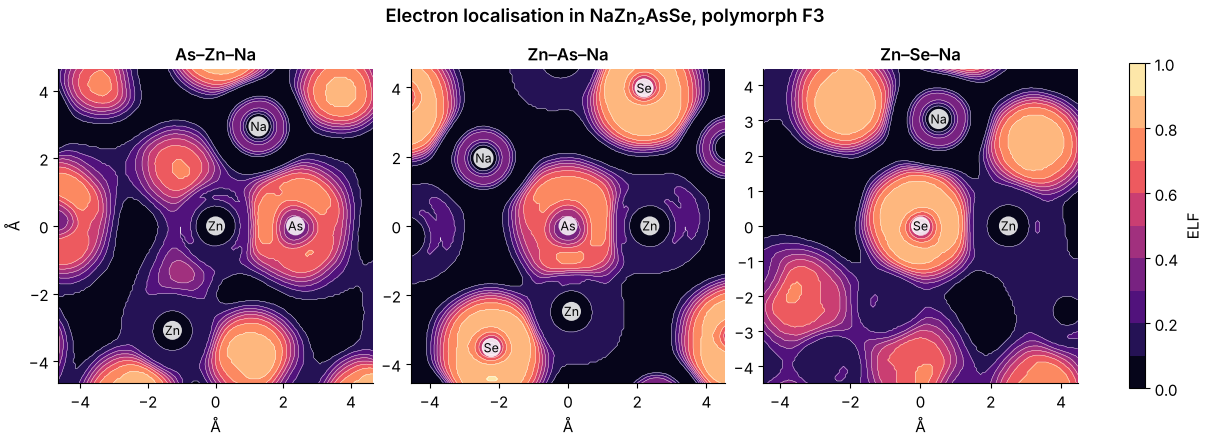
Ordering F3-9 (P1). The electron localisation function of the valence electrons in planes through As–Zn–Na, Zn–As–Na and Zn–Se–Na. Atoms within 0.35 Å of a plane are labelled, and values inside their cores mean nothing. Any specks or ragged edges where the density is low are numerical noise.

VASP averages an electron's electrostatic energy in the smooth density over a small sphere round each nucleus. Between atoms of one element, a lower energy tends to bind the core electrons more tightly. It isn't a core level, which also feels exchange and correlation, and the true shape of the atom's own shells inside its sphere. So calculated core levels can split by more or less. These are VASP's values in eV, with the atoms in order of atomic number.

```
 average (electrostatic) potential at core
       1 -51.4991       2 -51.3858       3 -51.4921       4 -51.7411       5 -51.4990
       6 -51.3867       7 -51.4915       8 -51.7411       9 -51.4972      10 -51.3789
      11 -51.4836      12 -51.7411      13 -71.0785      14 -71.0009      15 -71.1909
      16 -71.0625      17 -71.2426      18 -71.4223      19 -71.3169      20 -71.1939
      21 -71.1640      22 -70.9948      23 -71.1908      24 -71.0624      25 -71.2422
      26 -71.4232      27 -71.3167      28 -71.1942      29 -71.1636      30 -70.9949
      31 -71.2999      32 -71.0625      33 -71.2425      34 -71.4233      35 -71.3169
      36 -71.2109      37 -37.6776      38 -37.7770      39 -37.7118      40 -38.0328
      41 -37.9279      42 -37.7789      43 -37.7121      44 -38.0320      45 -37.9301
      46 -37.7791      47 -38.0320      48 -37.9296      49 -59.1770      50 -59.4299
      51 -59.6932      52 -59.1770      53 -59.4297      54 -59.6267      55 -59.6942
      56 -59.1812      57 -59.4298      58 -59.6265      59 -59.6960      60 -59.6814
```

| Site | Energy at the core (eV) | Below the element's mean (eV) | Madelung potential of the Bader charges (V) | Of the nominal charges (V) |
| --- | --- | --- | --- | --- |
| Na1 | -51.499 | -0.03 | -7.01 | -9.77 |
| Na2 | -51.386 | -0.14 | -7.93 | -9.36 |
| Na3 | -51.492 | -0.04 | -4.88 | -13.05 |
| Na4 | -51.741 | +0.21 | -5.87 | -9.51 |
| Na5 | -51.499 | -0.03 | -7.01 | -9.77 |
| Na6 | -51.387 | -0.14 | -7.94 | -9.35 |
| Na7 | -51.492 | -0.04 | -4.88 | -13.05 |
| Na8 | -51.741 | +0.21 | -5.87 | -9.51 |
| Na9 | -51.497 | -0.03 | -7.01 | -9.78 |
| Na10 | -51.379 | -0.15 | -7.98 | -9.47 |
| Na11 | -51.484 | -0.04 | -4.92 | -13.15 |
| Na12 | -51.741 | +0.21 | -5.87 | -9.51 |
| Zn1 | -71.079 | -0.12 | -5.16 | -16.94 |
| Zn2 | -71.001 | -0.20 | -9.33 | -17.66 |
| Zn3 | -71.191 | -0.01 | -6.54 | -15.28 |
| Zn4 | -71.062 | -0.14 | -6.38 | -20.74 |
| Zn5 | -71.243 | +0.04 | -8.32 | -17.75 |
| Zn6 | -71.422 | +0.22 | -6.64 | -16.92 |
| Zn7 | -71.317 | +0.12 | -5.28 | -20.75 |
| Zn8 | -71.194 | -0.01 | -4.26 | -21.71 |
| Zn9 | -71.164 | -0.04 | -5.58 | -17.47 |
| Zn10 | -70.995 | -0.21 | -9.36 | -17.53 |
| Zn11 | -71.191 | -0.01 | -6.55 | -15.29 |
| Zn12 | -71.062 | -0.14 | -6.38 | -20.75 |
| Zn13 | -71.242 | +0.04 | -8.32 | -17.77 |
| Zn14 | -71.423 | +0.22 | -6.62 | -16.89 |
| Zn15 | -71.317 | +0.12 | -5.28 | -20.75 |
| Zn16 | -71.194 | -0.01 | -4.25 | -21.71 |
| Zn17 | -71.164 | -0.04 | -5.60 | -17.49 |
| Zn18 | -70.995 | -0.21 | -9.36 | -17.53 |
| Zn19 | -71.300 | +0.10 | -7.21 | -15.37 |
| Zn20 | -71.062 | -0.14 | -6.38 | -20.75 |
| Zn21 | -71.243 | +0.04 | -8.32 | -17.77 |
| Zn22 | -71.423 | +0.22 | -6.62 | -16.88 |
| Zn23 | -71.317 | +0.12 | -5.29 | -20.76 |
| Zn24 | -71.211 | +0.01 | -4.28 | -21.31 |
| As1 | -37.678 | -0.18 | +9.58 | +28.21 |
| As2 | -37.777 | -0.08 | +7.74 | +26.92 |
| As3 | -37.712 | -0.15 | +11.14 | +26.53 |
| As4 | -38.033 | +0.17 | +8.81 | +26.98 |
| As5 | -37.928 | +0.07 | +10.69 | +25.50 |
| As6 | -37.779 | -0.08 | +7.78 | +26.93 |
| As7 | -37.712 | -0.15 | +11.15 | +26.53 |
| As8 | -38.032 | +0.17 | +8.80 | +26.98 |
| As9 | -37.930 | +0.07 | +10.67 | +25.53 |
| As10 | -37.779 | -0.08 | +7.78 | +26.94 |
| As11 | -38.032 | +0.17 | +8.80 | +26.98 |
| As12 | -37.930 | +0.07 | +10.66 | +25.52 |
| Se1 | -59.177 | -0.31 | +7.62 | +18.84 |
| Se2 | -59.430 | -0.06 | +8.62 | +18.71 |
| Se3 | -59.693 | +0.21 | +10.27 | +19.49 |
| Se4 | -59.177 | -0.31 | +7.62 | +18.84 |
| Se5 | -59.430 | -0.06 | +8.62 | +18.71 |
| Se6 | -59.627 | +0.14 | +8.85 | +21.26 |
| Se7 | -59.694 | +0.21 | +10.27 | +19.49 |
| Se8 | -59.181 | -0.31 | +7.61 | +18.87 |
| Se9 | -59.430 | -0.06 | +8.62 | +18.71 |
| Se10 | -59.627 | +0.14 | +8.85 | +21.26 |
| Se11 | -59.696 | +0.21 | +10.29 | +19.54 |
| Se12 | -59.681 | +0.19 | +10.33 | +19.68 |

The Madelung potentials are Ewald sums over point charges at the other nuclei. A higher one binds electrons more tightly, but it leaves out the atom's own charge and the shapes of its neighbours, so it need not follow small shifts. Their energy, E = ½ Σ qV, is -3.30 eV per atom with the Bader charges and -20.32 with the nominal ones.

### Ordering F3-1 (Cm)

The cell has 60 atoms, and these vectors in Å, which fix the axes x, y and z and all fractional coordinates: a₁ = (7.0797, -0.0004, 0.0001); a₂ = (-3.5397, 6.1321, 0.0001); a₃ = (-0.0010, -0.0010, 29.1398). The density is that of r²SCAN+rVV10 in VASP at 600 eV, on a 4×4×1 mesh of k-points, and is tabulated on a grid of 180×180×750 points.

```
       N       E                     dE             d eps       ncg     rms          rms(c)
DAV:   1    -0.626067438528E+03   -0.62607E+03   -0.15740E+01 10620   0.203E+01    0.418E+00
DAV:   2    -0.625630929141E+03    0.43651E+00   -0.28226E+00 10365   0.190E+01    0.149E+00
DAV:   3    -0.625625583476E+03    0.53457E-02   -0.50304E-01 11775   0.106E+01    0.673E-01
DAV:   4    -0.625619432014E+03    0.61515E-02   -0.10135E-01 11790   0.538E+00    0.262E-01
DAV:   5    -0.625620142931E+03   -0.71092E-03   -0.24160E-02 11565   0.137E+00    0.142E-01
DAV:   6    -0.625619374119E+03    0.76881E-03   -0.61445E-03  9690   0.117E+00    0.805E-02
DAV:   7    -0.625618563315E+03    0.81080E-03   -0.14325E-03 10500   0.574E-01    0.312E-02
DAV:   8    -0.625618275701E+03    0.28761E-03   -0.32305E-04 10155   0.258E-01    0.137E-02
DAV:   9    -0.625618165796E+03    0.10990E-03   -0.15746E-04  8070   0.106E-01    0.682E-03
DAV:  10    -0.625618138965E+03    0.26831E-04   -0.25491E-05  5910   0.848E-02    0.331E-03
DAV:  11    -0.625618126994E+03    0.11971E-04   -0.63843E-06  4740   0.288E-02
   1 F= -.62561813E+03 E0= -.62561813E+03  d E =-.816174E-21
```

This is critic2's table, with the atoms in order of atomic number. Volumes are in bohr³, each of 0.14818 Å³. The last column has the valence electrons in each basin, and the columns cp, ncp and mult, which label the sites, aren't used. Nor are Pop and Lap, the sums of the whole density and its Laplacian, which the cusps spoil.

```
* Integrated atomic properties
# Integrable properties 1 to 4
# Id   cp   ncp   Name  Z   mult     Volume            Pop             Lap          electrons
  1    1    1      Na   11  --   6.39186626E+01  1.01846585E+01 -6.40215491E-02  6.15230147E+00
  2    2    2      Na   11  --   6.49528843E+01  1.01392048E+01  3.90892152E-03  6.14519965E+00
  3    3    3      Na   11  --   6.26408269E+01  1.01390477E+01 -1.73919057E-02  6.15778137E+00
  4    4    4      Na   11  --   6.36162994E+01  1.01488827E+01 -4.41916498E-02  6.15352921E+00
  5    5    1      Na   11  --   6.39181820E+01  1.01839702E+01 -6.32392280E-02  6.15230313E+00
  6    6    2      Na   11  --   6.49534865E+01  1.01382956E+01  4.57903693E-03  6.14520097E+00
  7    7    3      Na   11  --   6.26402557E+01  1.01393205E+01 -1.72175779E-02  6.15778174E+00
  8    8    4      Na   11  --   6.36166293E+01  1.01493441E+01 -4.41577791E-02  6.15352733E+00
  9    9    1      Na   11  --   6.39181927E+01  1.01867532E+01 -6.61071151E-02  6.15230338E+00
  10   10   2      Na   11  --   6.49536125E+01  1.01383615E+01  3.59090670E-03  6.14519897E+00
  11   11   3      Na   11  --   6.26404861E+01  1.01390423E+01 -1.69661863E-02  6.15778141E+00
  12   12   4      Na   11  --   6.36162034E+01  1.01485917E+01 -4.36288863E-02  6.15352947E+00
  13   13   5      Zn   30  --   1.06127939E+02  2.98663584E+01  2.98699075E+00  1.14639882E+01
  14   14   6      Zn   30  --   1.01303118E+02  2.93053804E+01  4.62166067E-01  1.12696082E+01
  15   15   7      Zn   30  --   1.00912685E+02  2.94068282E+01  1.60658161E-01  1.12613586E+01
  16   16   8      Zn   30  --   1.14338529E+02  2.92516538E+01 -4.49335846E+00  1.15181436E+01
  17   17   9      Zn   30  --   1.01600372E+02  2.98139507E+01  9.23058278E-01  1.12689032E+01
  18   18   10     Zn   30  --   1.02929041E+02  3.06753853E+01  2.72457381E+00  1.12678687E+01
  19   19   11     Zn   30  --   1.14465268E+02  2.92853318E+01 -3.09687905E+00  1.15219541E+01
  20   20   12     Zn   30  --   1.08302731E+02  2.96185401E+01 -3.20926566E+01  1.14778538E+01
  21   21   5      Zn   30  --   1.06128006E+02  2.98814158E+01  2.98617324E+00  1.14640094E+01
  22   22   6      Zn   30  --   1.01296289E+02  2.93188291E+01  4.61148605E-01  1.12695810E+01
  23   23   7      Zn   30  --   1.00911812E+02  2.93999679E+01  1.63039976E-01  1.12613670E+01
  24   24   8      Zn   30  --   1.14347333E+02  2.92747070E+01 -4.55310429E+00  1.15182181E+01
  25   25   9      Zn   30  --   1.01600833E+02  2.98052538E+01  9.13629595E-01  1.12689111E+01
  26   26   10     Zn   30  --   1.02931150E+02  3.06716754E+01  2.74891563E+00  1.12678747E+01
  27   27   11     Zn   30  --   1.14458116E+02  2.92741451E+01 -2.95266538E+00  1.15218686E+01
  28   28   12     Zn   30  --   1.08304356E+02  2.96123231E+01 -3.19404736E+01  1.14778656E+01
  29   29   5      Zn   30  --   1.06123819E+02  2.98614680E+01  2.99482665E+00  1.14639446E+01
  30   30   6      Zn   30  --   1.01303314E+02  2.92994998E+01  4.71148148E-01  1.12696169E+01
  31   31   7      Zn   30  --   1.00913264E+02  2.94114576E+01  1.55198436E-01  1.12614032E+01
  32   32   8      Zn   30  --   1.14344056E+02  2.92675719E+01 -4.46310504E+00  1.15182024E+01
  33   33   9      Zn   30  --   1.01599638E+02  2.97808562E+01  9.18617142E-01  1.12689361E+01
  34   34   10     Zn   30  --   1.02932523E+02  3.07079218E+01  2.74635705E+00  1.12679282E+01
  35   35   11     Zn   30  --   1.14453870E+02  2.92651865E+01 -2.93932391E+00  1.15218300E+01
  36   36   12     Zn   30  --   1.08295088E+02  2.95944022E+01 -3.16660623E+01  1.14778353E+01
  37   37   13     As   33  --   2.01148384E+02  3.58382930E+01  3.88639542E+00  1.59928743E+01
  38   38   14     As   33  --   2.03533878E+02  3.42883346E+01 -2.90276788E+00  1.60618931E+01
  39   39   15     As   33  --   2.00753897E+02  3.39049127E+01  3.03191294E+00  1.59903789E+01
  40   40   16     As   33  --   2.02308206E+02  3.52051856E+01  3.18763414E+01  1.60160699E+01
  41   41   13     As   33  --   2.01151652E+02  3.58157721E+01  3.86291024E+00  1.59928852E+01
  42   42   14     As   33  --   2.03535128E+02  3.42915227E+01 -2.92630907E+00  1.60618511E+01
  43   43   15     As   33  --   2.00757099E+02  3.39085490E+01  3.03403738E+00  1.59903684E+01
  44   44   16     As   33  --   2.02314779E+02  3.52315053E+01  3.21373731E+01  1.60160270E+01
  45   45   13     As   33  --   2.01148918E+02  3.57922743E+01  4.02052676E+00  1.59928575E+01
  46   46   14     As   33  --   2.03536827E+02  3.42755486E+01 -2.92191096E+00  1.60617996E+01
  47   47   15     As   33  --   2.00757979E+02  3.39294975E+01  2.83547767E+00  1.59903460E+01
  48   48   16     As   33  --   2.02310382E+02  3.51869284E+01  3.16909358E+01  1.60159987E+01
  49   49   17     Se   34  --   2.36158625E+02  3.69814386E+01  1.61214486E-01  7.06959292E+00
  50   50   18     Se   34  --   2.34309017E+02  3.51034553E+01 -8.09158704E-01  7.06629583E+00
  51   51   19     Se   34  --   2.31332088E+02  3.78046203E+01 -2.59072494E-01  7.05884781E+00
  52   52   20     Se   34  --   2.30921671E+02  3.62001821E+01 -2.71144672E+00  7.08566763E+00
  53   53   17     Se   34  --   2.36155645E+02  3.69038782E+01  2.00645757E-01  7.06954963E+00
  54   54   18     Se   34  --   2.34308239E+02  3.51350581E+01 -8.63656254E-01  7.06624627E+00
  55   55   19     Se   34  --   2.31347004E+02  3.77858682E+01 -2.83877487E-01  7.05873946E+00
  56   56   20     Se   34  --   2.30920690E+02  3.62216906E+01 -2.72383842E+00  7.08564967E+00
  57   57   17     Se   34  --   2.36152311E+02  3.70026931E+01  1.47532472E-01  7.06962650E+00
  58   58   18     Se   34  --   2.34306670E+02  3.51361683E+01 -8.62078905E-01  7.06624896E+00
  59   59   19     Se   34  --   2.31327897E+02  3.78139323E+01 -2.67258548E-01  7.05888961E+00
  60   60   20     Se   34  --   2.30932740E+02  3.61078077E+01 -2.60795796E+00  7.08578907E+00
------------------------------------------------------------------------------------------------
  Sum                            8.53673860E+03  1.68935070E+03 -1.77972304E-10  6.24000002E+02
```

The basins hold 624.000 of the cell's 624 valence electrons, and fill 1265.01 of its 1265.01 Å³. An atom's charge is the valence count that the calculation gives it, less the electrons N in its basin. Its radius is that of a sphere of the basin's volume.

| Site | Atoms | Fractional position | Valence | N | Charge (e) | Volume (Å³) | Radius (Å) |
| --- | --- | --- | --- | --- | --- | --- | --- |
| Na1 | 3 | 0.332 0.000 0.408 | 7 | 6.152 | +0.848 | 9.47 | 1.31 |
| Na2 | 3 | 0.333 0.334 0.157 | 7 | 6.145 | +0.855 | 9.63 | 1.32 |
| Na3 | 3 | 0.336 0.335 0.909 | 7 | 6.158 | +0.842 | 9.28 | 1.30 |
| Na4 | 3 | 0.333 0.332 0.659 | 7 | 6.154 | +0.846 | 9.43 | 1.31 |
| Zn1 | 3 | 0.002 0.002 0.988 | 12 | 11.464 | +0.536 | 15.73 | 1.55 |
| Zn2 | 3 | 0.999 0.000 0.252 | 12 | 11.270 | +0.730 | 15.01 | 1.53 |
| Zn3 | 3 | 0.334 0.001 0.058 | 12 | 11.261 | +0.739 | 14.95 | 1.53 |
| Zn4 | 3 | 0.332 0.333 0.333 | 12 | 11.518 | +0.482 | 16.94 | 1.59 |
| Zn5 | 3 | 0.999 0.999 0.504 | 12 | 11.269 | +0.731 | 15.06 | 1.53 |
| Zn6 | 3 | 0.000 0.000 0.756 | 12 | 11.268 | +0.732 | 15.25 | 1.54 |
| Zn7 | 3 | 0.332 0.999 0.585 | 12 | 11.522 | +0.478 | 16.96 | 1.59 |
| Zn8 | 3 | 0.335 0.001 0.830 | 12 | 11.478 | +0.522 | 16.05 | 1.56 |
| As1 | 3 | 0.999 0.000 0.337 | 15 | 15.993 | -0.993 | 29.81 | 1.92 |
| As2 | 3 | 0.335 0.002 0.973 | 15 | 16.062 | -1.062 | 30.16 | 1.93 |
| As3 | 3 | 0.999 0.999 0.588 | 15 | 15.990 | -0.990 | 29.75 | 1.92 |
| As4 | 3 | 0.002 0.001 0.840 | 15 | 16.016 | -1.016 | 29.98 | 1.93 |
| Se1 | 3 | 0.333 0.000 0.220 | 6 | 7.070 | -1.070 | 34.99 | 2.03 |
| Se2 | 3 | 0.332 0.333 0.471 | 6 | 7.066 | -1.066 | 34.72 | 2.02 |
| Se3 | 3 | 0.000 0.001 0.091 | 6 | 7.059 | -1.059 | 34.28 | 2.02 |
| Se4 | 3 | 0.333 0.000 0.722 | 6 | 7.086 | -1.086 | 34.22 | 2.01 |

For an error bar the charges were found again in r²SCAN with lighter settings: 500 eV, a 2×2×1 mesh, a grid of 100×100×400 points and no rVV10.

```
* Integrated atomic properties
# Integrable properties 1 to 4
# Id   cp   ncp   Name  Z   mult     Volume            Pop             Lap          electrons
  1    1    1      Na   11  --   6.41124403E+01  1.03385834E+01  5.15132932E-01  6.15184058E+00
  2    2    2      Na   11  --   6.51852347E+01  1.00758156E+01  1.13517523E-01  6.14477754E+00
  3    3    3      Na   11  --   6.28082407E+01  1.00094557E+01  2.66263303E-01  6.15773028E+00
  4    4    4      Na   11  --   6.38156040E+01  1.01231352E+01 -8.74225022E-02  6.15317715E+00
  5    5    1      Na   11  --   6.41057111E+01  1.01374234E+01  1.75964017E-01  6.15175643E+00
  6    6    2      Na   11  --   6.51849681E+01  1.00593893E+01  1.93091480E-01  6.14476704E+00
  7    7    3      Na   11  --   6.28052910E+01  1.00718060E+01  2.89584128E-01  6.15768634E+00
  8    8    4      Na   11  --   6.38169640E+01  1.00644080E+01  1.03147660E-01  6.15319394E+00
  9    9    1      Na   11  --   6.41070220E+01  1.01666730E+01  2.12001460E-01  6.15177388E+00
  10   10   2      Na   11  --   6.51863031E+01  1.01386535E+01  3.68733454E-01  6.14477644E+00
  11   11   3      Na   11  --   6.28066316E+01  1.00372381E+01  2.22030980E-01  6.15770769E+00
  12   12   4      Na   11  --   6.38160148E+01  1.00412634E+01  3.95826522E-02  6.15319037E+00
  13   13   5      Zn   30  --   1.05939287E+02  3.08676812E+01 -1.73160322E+01  1.14532768E+01
  14   14   6      Zn   30  --   1.01300042E+02  4.72712573E+01  4.36651035E+01  1.12667092E+01
  15   15   7      Zn   30  --   1.00946766E+02  2.95090193E+01  3.36682873E+00  1.12573282E+01
  16   16   8      Zn   30  --   1.14128048E+02  3.07661493E+01  5.51745257E+00  1.15063521E+01
  17   17   9      Zn   30  --   1.01624718E+02  2.84239812E+01  2.33291819E+00  1.12668147E+01
  18   18   10     Zn   30  --   1.02947489E+02  3.06848396E+01  7.26444771E+00  1.12643487E+01
  19   19   11     Zn   30  --   1.14248885E+02  3.02124120E+01  1.16803450E+01  1.15102565E+01
  20   20   12     Zn   30  --   1.08109623E+02  2.86773781E+01  1.33514781E+01  1.14670813E+01
  21   21   5      Zn   30  --   1.05937251E+02  2.83959654E+01 -8.14538930E+00  1.14531962E+01
  22   22   6      Zn   30  --   1.01302915E+02  2.83867731E+01 -1.16601422E+00  1.12669078E+01
  23   23   7      Zn   30  --   1.00950593E+02  3.09754566E+01  8.89779492E+00  1.12573366E+01
  24   24   8      Zn   30  --   1.14134259E+02  2.87983174E+01  4.09861495E+01  1.15064021E+01
  25   25   9      Zn   30  --   1.01622190E+02  2.77595920E+01  3.16341426E-01  1.12667299E+01
  26   26   10     Zn   30  --   1.02958258E+02  2.79067473E+01  4.49793561E-01  1.12644280E+01
  27   27   11     Zn   30  --   1.14240060E+02  2.88243665E+01  4.03869752E+00  1.15100243E+01
  28   28   12     Zn   30  --   1.08121297E+02  3.29081935E+01 -5.55035851E+00  1.14672664E+01
  29   29   5      Zn   30  --   1.05938076E+02  2.83823608E+01 -8.20233577E+00  1.14531305E+01
  30   30   6      Zn   30  --   1.01309903E+02  2.83340527E+01 -8.09953670E-01  1.12669529E+01
  31   31   7      Zn   30  --   1.00951700E+02  2.87442066E+01  1.68044987E+00  1.12574135E+01
  32   32   8      Zn   30  --   1.14131400E+02  3.06879691E+01  5.84939641E+01  1.15064613E+01
  33   33   9      Zn   30  --   1.01627019E+02  2.77662063E+01  3.29000126E-01  1.12667177E+01
  34   34   10     Zn   30  --   1.02953138E+02  2.79048000E+01  3.98174135E-01  1.12643763E+01
  35   35   11     Zn   30  --   1.14236696E+02  3.08122174E+01  1.30674460E+01  1.15101141E+01
  36   36   12     Zn   30  --   1.08104840E+02  2.90523421E+01  2.13533357E+01  1.14671311E+01
  37   37   13     As   33  --   2.01297739E+02  4.71436664E+01 -9.34135741E+01  1.60038328E+01
  38   38   14     As   33  --   2.03657113E+02  3.28116181E+01  9.10826020E+00  1.60726290E+01
  39   39   15     As   33  --   2.00893049E+02  3.33244240E+01 -2.38658393E+01  1.60006821E+01
  40   40   16     As   33  --   2.02481387E+02  4.72748059E+01 -2.63410175E+01  1.60262513E+01
  41   41   13     As   33  --   2.01299042E+02  3.29304747E+01 -7.41095604E+00  1.60037517E+01
  42   42   14     As   33  --   2.03653136E+02  3.56446784E+01  1.12369437E+01  1.60725174E+01
  43   43   15     As   33  --   2.00896165E+02  3.24739892E+01 -2.42581006E+00  1.60006408E+01
  44   44   16     As   33  --   2.02495789E+02  3.31755476E+01 -3.50997929E+00  1.60263460E+01
  45   45   13     As   33  --   2.01296383E+02  3.29396460E+01 -1.13517709E+01  1.60037170E+01
  46   46   14     As   33  --   2.03659118E+02  3.28284631E+01  9.20320736E+00  1.60725329E+01
  47   47   15     As   33  --   2.00895635E+02  3.24690557E+01 -2.37196010E+00  1.60006451E+01
  48   48   16     As   33  --   2.02492974E+02  3.29956876E+01  8.75711252E-01  1.60263560E+01
  49   49   17     Se   34  --   2.36081342E+02  3.79499205E+01 -1.34610547E+01  7.07386900E+00
  50   50   18     Se   34  --   2.34170121E+02  3.37246061E+01 -5.33970161E-01  7.07032868E+00
  51   51   19     Se   34  --   2.31123915E+02  3.59135979E+01  6.45029133E-01  7.06293689E+00
  52   52   20     Se   34  --   2.30681679E+02  3.38554352E+01 -3.87568620E+00  7.08972612E+00
  53   53   17     Se   34  --   2.36080125E+02  3.50506340E+01  2.36237930E+00  7.07387257E+00
  54   54   18     Se   34  --   2.34173311E+02  3.35350319E+01 -1.70926948E+00  7.07036175E+00
  55   55   19     Se   34  --   2.31147080E+02  3.35714626E+01 -7.11305066E+00  7.06295478E+00
  56   56   20     Se   34  --   2.30680151E+02  3.38520996E+01 -4.82189793E-01  7.08968467E+00
  57   57   17     Se   34  --   2.36077058E+02  3.43935018E+01 -2.33370925E+01  7.07396757E+00
  58   58   18     Se   34  --   2.34171508E+02  3.35871704E+01 -1.35323835E+00  7.07034397E+00
  59   59   19     Se   34  --   2.31127939E+02  3.35906894E+01 -5.91995898E+00  7.06310574E+00
  60   60   20     Se   34  --   2.30691961E+02  3.40782455E+01 -3.36637709E+00  7.08981883E+00
------------------------------------------------------------------------------------------------
  Sum                            8.53673860E+03  1.68243058E+03 -4.21018775E-11  6.24000007E+02
```

critic2 took 12.8 s, reading the grids included, with 16 threads (AMD EPYC).

Then they were found with those settings in the hybrid HSE06.

```
       N       E                     dE             d eps       ncg     rms          rms(c)
DAV:   1    -0.207052268432E+03   -0.20705E+03   -0.19426E+01  4200   0.337E+01    0.659E+00
DAV:   2    -0.207313161282E+03   -0.26089E+00   -0.29991E+00  4365   0.635E+00    0.538E+00
DAV:   3    -0.207268362276E+03    0.44799E-01   -0.14162E-01  3885   0.295E+00    0.398E+00
DAV:   4    -0.207250247177E+03    0.18115E-01   -0.42521E-02  3435   0.142E+00    0.283E+00
DAV:   5    -0.207242227108E+03    0.80201E-02   -0.90380E-03  2880   0.495E-01    0.203E+00
DAV:   6    -0.207237626758E+03    0.46004E-02   -0.23610E-03  1890   0.234E-01    0.146E+00
DAV:   7    -0.207235008965E+03    0.26178E-02   -0.13637E-03  1695   0.185E-01    0.108E+00
DAV:   8    -0.207233560083E+03    0.14489E-02   -0.10801E-03  1590   0.223E-01    0.789E-01
DAV:   9    -0.207232791211E+03    0.76887E-03   -0.11332E-03  1575   0.159E-01    0.560E-01
DAV:  10    -0.207232392341E+03    0.39887E-03   -0.82568E-04  1560   0.192E-01    0.403E-01
DAV:  11    -0.207232185609E+03    0.20673E-03   -0.63188E-04  1560   0.146E-01    0.287E-01
DAV:  12    -0.207232089504E+03    0.96105E-04   -0.51030E-04  1560   0.137E-01    0.201E-01
DAV:  13    -0.207232043855E+03    0.45650E-04   -0.35524E-04  1515   0.131E-01    0.141E-01
DAV:  14    -0.207232026825E+03    0.17030E-04   -0.26821E-04  1515   0.100E-01
   1 F= -.20723203E+03 E0= -.20723203E+03  d E =-.369805E-30
```

```
* Integrated atomic properties
# Integrable properties 1 to 4
# Id   cp   ncp   Name  Z   mult     Volume            Pop             Lap          electrons
  1    1    1      Na   11  --   6.42854069E+01  1.03459110E+01  5.92561166E-01  6.15887163E+00
  2    2    2      Na   11  --   6.53936228E+01  1.00817912E+01  1.58370536E-01  6.15051335E+00
  3    3    3      Na   11  --   6.29297218E+01  1.00181911E+01  2.69824592E-01  6.16598615E+00
  4    4    4      Na   11  --   6.39878261E+01  1.01305638E+01  8.22540493E-04  6.16029394E+00
  5    5    1      Na   11  --   6.42847068E+01  1.01448315E+01  2.44796766E-01  6.15886956E+00
  6    6    2      Na   11  --   6.53941595E+01  1.00653750E+01  2.06409503E-01  6.15051265E+00
  7    7    3      Na   11  --   6.29290947E+01  1.00805885E+01  2.84544865E-01  6.16598564E+00
  8    8    4      Na   11  --   6.39885584E+01  1.00718190E+01  1.44622057E-01  6.16029506E+00
  9    9    1      Na   11  --   6.42847906E+01  1.01740643E+01  2.46022218E-01  6.15887095E+00
  10   10   2      Na   11  --   6.53941293E+01  1.01446284E+01  4.15006002E-01  6.15051081E+00
  11   11   3      Na   11  --   6.29292206E+01  1.00459961E+01  2.07558360E-01  6.16598429E+00
  12   12   4      Na   11  --   6.39881549E+01  1.00486780E+01  7.92820231E-02  6.16029659E+00
  13   13   5      Zn   30  --   1.04404614E+02  3.08452795E+01 -1.57829261E+01  1.14312042E+01
  14   14   6      Zn   30  --   1.00309533E+02  4.72538781E+01  4.25399337E+01  1.12501338E+01
  15   15   7      Zn   30  --   9.97122153E+01  2.94908715E+01  3.30415603E+00  1.12394200E+01
  16   16   8      Zn   30  --   1.12223609E+02  3.07372069E+01  6.70128527E+00  1.14781519E+01
  17   17   9      Zn   30  --   1.00597098E+02  2.84066256E+01  2.13081072E+00  1.12497190E+01
  18   18   10     Zn   30  --   1.01648375E+02  3.06656750E+01  7.55890315E+00  1.12454316E+01
  19   19   11     Zn   30  --   1.12337828E+02  3.01832833E+01  1.30135199E+01  1.14817849E+01
  20   20   12     Zn   30  --   1.06499054E+02  2.86542264E+01  1.01889927E+01  1.14443104E+01
  21   21   5      Zn   30  --   1.04401598E+02  2.83737022E+01 -8.11133689E+00  1.14311933E+01
  22   22   6      Zn   30  --   1.00304899E+02  2.83697456E+01 -9.08216592E-01  1.12501381E+01
  23   23   7      Zn   30  --   9.97133214E+01  3.09572482E+01  9.16207972E+00  1.12394078E+01
  24   24   8      Zn   30  --   1.12231817E+02  2.87694786E+01  3.86461249E+01  1.14782605E+01
  25   25   9      Zn   30  --   1.00597247E+02  2.77423427E+01  2.89536509E-01  1.12497125E+01
  26   26   10     Zn   30  --   1.01653938E+02  2.78876383E+01  5.13643481E-01  1.12454618E+01
  27   27   11     Zn   30  --   1.12336043E+02  2.87953966E+01  4.63752753E+00  1.14817511E+01
  28   28   12     Zn   30  --   1.06505255E+02  3.28847792E+01 -3.11426244E+00  1.14443719E+01
  29   29   5      Zn   30  --   1.04400473E+02  2.83600879E+01 -8.17324520E+00  1.14311866E+01
  30   30   6      Zn   30  --   1.00311312E+02  2.83170021E+01 -6.22670901E-01  1.12501521E+01
  31   31   7      Zn   30  --   9.97111469E+01  2.87259939E+01  1.67280228E+00  1.12394133E+01
  32   32   8      Zn   30  --   1.12228519E+02  3.06590320E+01  5.87023797E+01  1.14782504E+01
  33   33   9      Zn   30  --   1.00598046E+02  2.77488943E+01  2.96243135E-01  1.12497290E+01
  34   34   10     Zn   30  --   1.01651391E+02  2.78857433E+01  4.59865986E-01  1.12454484E+01
  35   35   11     Zn   30  --   1.12326821E+02  3.07830809E+01  1.46477303E+01  1.14816647E+01
  36   36   12     Zn   30  --   1.06493890E+02  2.90291528E+01  1.86717314E+01  1.14443408E+01
  37   37   13     As   33  --   2.03196875E+02  4.71698874E+01 -9.07315752E+01  1.60293748E+01
  38   38   14     As   33  --   2.05417674E+02  3.28347621E+01  8.30064111E+00  1.60946753E+01
  39   39   15     As   33  --   2.02831545E+02  3.33515002E+01 -2.55043315E+01  1.60270290E+01
  40   40   16     As   33  --   2.04318863E+02  4.72994490E+01 -2.06197789E+01  1.60500863E+01
  41   41   13     As   33  --   2.03203399E+02  3.29569535E+01 -8.81694766E+00  1.60293675E+01
  42   42   14     As   33  --   2.05415796E+02  3.56678667E+01  1.12986249E+01  1.60946247E+01
  43   43   15     As   33  --   2.02837120E+02  3.25010772E+01 -3.38617400E+00  1.60269989E+01
  44   44   16     As   33  --   2.04330664E+02  3.32002492E+01 -4.81841853E+00  1.60500758E+01
  45   45   13     As   33  --   2.03201532E+02  3.29661431E+01 -1.22827010E+01  1.60293463E+01
  46   46   14     As   33  --   2.05421371E+02  3.28516275E+01  8.40033050E+00  1.60945997E+01
  47   47   15     As   33  --   2.02838056E+02  3.24961450E+01 -3.46089472E+00  1.60269885E+01
  48   48   16     As   33  --   2.04327109E+02  3.30203835E+01 -5.25916922E-01  1.60500698E+01
  49   49   17     Se   34  --   2.36897879E+02  3.79617154E+01 -1.22071467E+01  7.08546819E+00
  50   50   18     Se   34  --   2.35005135E+02  3.37369633E+01 -4.96837011E-01  7.08269353E+00
  51   51   19     Se   34  --   2.31965890E+02  3.59244185E+01  9.35221984E-01  7.07357810E+00
  52   52   20     Se   34  --   2.31593360E+02  3.38671942E+01 -3.95342267E+00  7.10131368E+00
  53   53   17     Se   34  --   2.36895308E+02  3.50623919E+01  2.42184617E+00  7.08542510E+00
  54   54   18     Se   34  --   2.35005401E+02  3.35473122E+01 -1.71521835E+00  7.08265307E+00
  55   55   19     Se   34  --   2.31987787E+02  3.35821657E+01 -7.34194947E+00  7.07349545E+00
  56   56   20     Se   34  --   2.31592800E+02  3.38638793E+01 -4.01516259E-01  7.10129323E+00
  57   57   17     Se   34  --   2.36891352E+02  3.44052372E+01 -2.36448116E+01  7.08549864E+00
  58   58   18     Se   34  --   2.35003758E+02  3.35994738E+01 -1.28732839E+00  7.08265562E+00
  59   59   19     Se   34  --   2.31968640E+02  3.36013878E+01 -6.04881987E+00  7.07363687E+00
  60   60   20     Se   34  --   2.31603847E+02  3.40900324E+01 -3.38730476E+00  7.10142981E+00
------------------------------------------------------------------------------------------------
  Sum                            8.53673860E+03  1.68243702E+03 -4.92903496E-11  6.24000007E+02
```

The error bar is the root of the sum of the squares of the two changes in each element's mean. It covers the settings and the choice between these two functionals, and not the choice of how to divide space.

| Element | First run (e) | Lighter settings (e) | HSE06 (e) | ± |
| --- | --- | --- | --- | --- |
| Na | +0.848 | +0.848 | +0.841 | 0.007 |
| Zn | +0.619 | +0.626 | +0.647 | 0.023 |
| As | -1.015 | -1.026 | -1.050 | 0.027 |
| Se | -1.070 | -1.074 | -1.086 | 0.012 |

Hirshfeld's rule divides space otherwise. It shares the density at each point among the atoms in proportion to their free, neutral densities, and usually gives smaller charges. Here it was applied to the smooth valence density of the first run.

```
* Integrated atomic properties
# Integrable properties 1 to 4
# Id   cp   ncp   Name  Z   mult     Volume            Pop             Lap          electrons
  1    1    1      Na   11  --   1.27819047E+02  1.08974264E+01  1.06061670E+00  6.86073570E+00
  2    2    2      Na   11  --   1.36038426E+02  1.08585967E+01  1.15092192E+00  6.84572382E+00
  3    3    3      Na   11  --   1.20406687E+02  1.08436319E+01  9.59817084E-01  6.87533929E+00
  4    4    4      Na   11  --   1.27112943E+02  1.08613208E+01  1.05753557E+00  6.86141364E+00
  5    5    1      Na   11  --   1.27818188E+02  1.08967411E+01  1.06061840E+00  6.86074010E+00
  6    6    2      Na   11  --   1.36039387E+02  1.08576866E+01  1.15094332E+00  6.84572472E+00
  7    7    3      Na   11  --   1.20405721E+02  1.08439069E+01  9.59815861E-01  6.87534251E+00
  8    8    4      Na   11  --   1.27113837E+02  1.08617849E+01  1.05753306E+00  6.86141369E+00
  9    9    1      Na   11  --   1.27817477E+02  1.08995215E+01  1.06061630E+00  6.86073863E+00
  10   10   2      Na   11  --   1.36039765E+02  1.08577536E+01  1.15094582E+00  6.84572392E+00
  11   11   3      Na   11  --   1.20406064E+02  1.08436275E+01  9.59822862E-01  6.87534063E+00
  12   12   4      Na   11  --   1.27113060E+02  1.08610317E+01  1.05751844E+00  6.86141628E+00
  13   13   5      Zn   30  --   1.22738542E+02  3.02335305E+01 -4.23860802E-01  1.18600566E+01
  14   14   6      Zn   30  --   1.28939617E+02  2.98165576E+01 -3.75718771E-02  1.17765071E+01
  15   15   7      Zn   30  --   1.27491649E+02  2.99201266E+01 -3.84584092E-02  1.17705343E+01
  16   16   8      Zn   30  --   1.28815125E+02  2.95565683E+01 -5.00849739E-01  1.18560277E+01
  17   17   9      Zn   30  --   1.29208767E+02  3.03245693E+01 -5.24085255E-02  1.17752058E+01
  18   18   10     Zn   30  --   1.29403548E+02  3.11817881E+01 -5.57100533E-02  1.17709656E+01
  19   19   11     Zn   30  --   1.28833929E+02  2.95875156E+01 -5.15911451E-01  1.18572225E+01
  20   20   12     Zn   30  --   1.24717121E+02  2.99671994E+01 -4.53488306E-01  1.18576290E+01
  21   21   5      Zn   30  --   1.22738626E+02  3.02485737E+01 -4.24138454E-01  1.18600688E+01
  22   22   6      Zn   30  --   1.28936216E+02  2.98300510E+01 -3.77873110E-02  1.17765235E+01
  23   23   7      Zn   30  --   1.27490931E+02  2.99132630E+01 -3.83449276E-02  1.17705409E+01
  24   24   8      Zn   30  --   1.28822160E+02  2.95795562E+01 -5.01230635E-01  1.18560397E+01
  25   25   9      Zn   30  --   1.29208632E+02  3.03158720E+01 -5.23385680E-02  1.17752120E+01
  26   26   10     Zn   30  --   1.29405773E+02  3.11780733E+01 -5.56339576E-02  1.17709667E+01
  27   27   11     Zn   30  --   1.28830764E+02  2.95764035E+01 -5.15683262E-01  1.18572099E+01
  28   28   12     Zn   30  --   1.24718367E+02  2.99609725E+01 -4.53427442E-01  1.18576311E+01
  29   29   5      Zn   30  --   1.22736873E+02  3.02286798E+01 -4.23796648E-01  1.18600547E+01
  30   30   6      Zn   30  --   1.28938767E+02  2.98106698E+01 -3.75542506E-02  1.17765080E+01
  31   31   7      Zn   30  --   1.27490131E+02  2.99247268E+01 -3.84795828E-02  1.17705508E+01
  32   32   8      Zn   30  --   1.28819543E+02  2.95724410E+01 -5.01119589E-01  1.18560422E+01
  33   33   9      Zn   30  --   1.29208892E+02  3.02914807E+01 -5.21386760E-02  1.17752411E+01
  34   34   10     Zn   30  --   1.29403890E+02  3.12142744E+01 -5.60567365E-02  1.17709754E+01
  35   35   11     Zn   30  --   1.28824932E+02  2.95674622E+01 -5.15501642E-01  1.18571891E+01
  36   36   12     Zn   30  --   1.24713208E+02  2.99430858E+01 -4.53405766E-01  1.18576492E+01
  37   37   13     As   33  --   1.56868298E+02  3.51140708E+01  1.65948050E-01  1.52211599E+01
  38   38   14     As   33  --   1.56470890E+02  3.35128298E+01  1.07982881E-01  1.52405485E+01
  39   39   15     As   33  --   1.56723945E+02  3.31827205E+01  1.87138819E-01  1.52206234E+01
  40   40   16     As   33  --   1.56694685E+02  3.44593948E+01  1.42196976E-01  1.52233484E+01
  41   41   13     As   33  --   1.56868646E+02  3.50915517E+01  1.66157924E-01  1.52211744E+01
  42   42   14     As   33  --   1.56472427E+02  3.35160444E+01  1.07939322E-01  1.52405328E+01
  43   43   15     As   33  --   1.56725631E+02  3.31863678E+01  1.87081045E-01  1.52206244E+01
  44   44   16     As   33  --   1.56699478E+02  3.44857460E+01  1.41930122E-01  1.52233399E+01
  45   45   13     As   33  --   1.56868864E+02  3.50680631E+01  1.66336399E-01  1.52211529E+01
  46   46   14     As   33  --   1.56474805E+02  3.35000997E+01  1.08091156E-01  1.52405129E+01
  47   47   15     As   33  --   1.56725824E+02  3.32073324E+01  1.86858295E-01  1.52206193E+01
  48   48   16     As   33  --   1.56697835E+02  3.44411897E+01  1.42441800E-01  1.52233300E+01
  49   49   17     Se   34  --   1.73991600E+02  3.61825283E+01 -6.79109608E-01  6.29362536E+00
  50   50   18     Se   34  --   1.72674518E+02  3.42999464E+01 -6.75994097E-01  6.28595114E+00
  51   51   19     Se   34  --   1.70875537E+02  3.69893148E+01 -6.93550190E-01  6.26665507E+00
  52   52   20     Se   34  --   1.69748477E+02  3.53718941E+01 -7.05422587E-01  6.28071495E+00
  53   53   17     Se   34  --   1.73991821E+02  3.61049867E+01 -6.78703073E-01  6.29360155E+00
  54   54   18     Se   34  --   1.72676054E+02  3.43315734E+01 -6.76148009E-01  6.28592480E+00
  55   55   19     Se   34  --   1.70889468E+02  3.69706528E+01 -6.93440222E-01  6.26663197E+00
  56   56   20     Se   34  --   1.69748332E+02  3.53934115E+01 -7.05498161E-01  6.28070734E+00
  57   57   17     Se   34  --   1.73986709E+02  3.62037578E+01 -6.79211724E-01  6.29363533E+00
  58   58   18     Se   34  --   1.72675165E+02  3.43326812E+01 -6.76138604E-01  6.28592573E+00
  59   59   19     Se   34  --   1.70871951E+02  3.69985988E+01 -6.93620178E-01  6.26666912E+00
  60   60   20     Se   34  --   1.69751031E+02  3.52794720E+01 -7.05075068E-01  6.28078816E+00
------------------------------------------------------------------------------------------------
  Sum                            8.53673860E+03  1.68935070E+03  2.38539777E-09  6.24000002E+02
```

| Element | Valence | Mean N | Hirshfeld charge (e) | Bader charge (e) |
| --- | --- | --- | --- | --- |
| Na | 7 | 6.861 | +0.139 | +0.848 |
| Zn | 12 | 11.816 | +0.184 | +0.619 |
| As | 15 | 15.226 | -0.226 | -1.015 |
| Se | 6 | 6.282 | -0.282 | -1.070 |

The nominal charges are oxidation states that were assumed with the composition, and not calculated, so they need not be this structure's. Against them the mean Bader charges are Na +0.85 for +1 (85%), Zn +0.62 for +2 (31%), As -1.02 for -3 (34%) and Se -1.07 for -2 (54%).

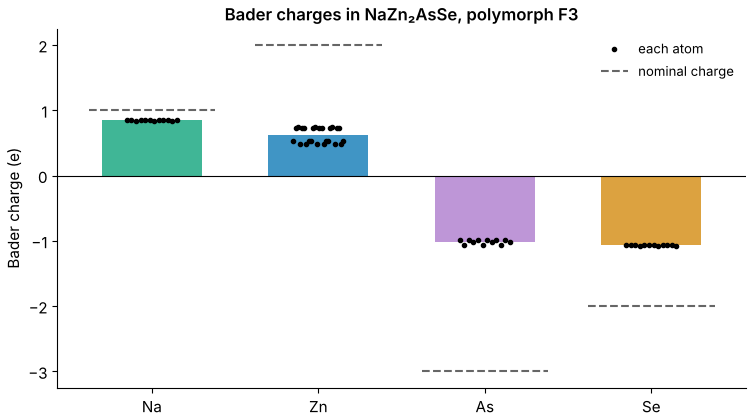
Ordering F3-1 (Cm). The Bader charge of each atom (dots) and each element's mean (bars), with the assumed nominal charges (dashed).

Neighbours are pairs with no third atom in the sphere that they span, and within 1.2 times either atom's nearest distance, with each distance scaled by the two covalent radii. A contact with under a fifth of the density of the densest one between the same elements is left out, as is one whose line dips twice. Along each pair's straight line the density of all electrons was interpolated, and its least value found. That lies close to the bond critical point of an unbent bond. It is low where closed shells touch, and higher where electrons are shared. Its place divides the distance into two radii.

| Pair | Distance (Å) | In the cell | Least density (e/Å³) | First radius (Å) | Second radius (Å) |
| --- | --- | --- | --- | --- | --- |
| Zn7–As3 | 2.362 | 3 | 0.499 | 1.09 | 1.28 |
| Zn7–As3 | 2.363 | 6 | 0.499 | 1.09 | 1.28 |
| Zn4–As1 | 2.364 | 9 | 0.498 | 1.09 | 1.28 |
| Zn8–As4 | 2.379 | 9 | 0.483 | 1.09 | 1.28 |
| Zn1–As2 | 2.400 | 9 | 0.465 | 1.10 | 1.30 |
| Zn6–As4 | 2.454 | 3 | 0.421 | 1.13 | 1.33 |
| Zn3–As2 | 2.467 | 3 | 0.407 | 1.13 | 1.33 |
| Zn2–As1 | 2.472 | 3 | 0.406 | 1.14 | 1.33 |
| Zn5–As3 | 2.472 | 3 | 0.406 | 1.14 | 1.33 |
| Zn5–Se2 | 2.543 | 9 | 0.358 | 1.12 | 1.42 |
| Zn2–Se1 | 2.544 | 3 | 0.357 | 1.12 | 1.42 |
| Zn2–Se1 | 2.545 | 6 | 0.357 | 1.12 | 1.43 |
| Zn3–Se3 | 2.548 | 6 | 0.354 | 1.12 | 1.43 |
| Zn3–Se3 | 2.549 | 3 | 0.353 | 1.12 | 1.43 |
| Zn6–Se4 | 2.559 | 3 | 0.346 | 1.13 | 1.43 |
| Zn6–Se4 | 2.560 | 3 | 0.346 | 1.13 | 1.43 |
| Zn6–Se4 | 2.561 | 3 | 0.345 | 1.13 | 1.43 |
| Zn1–Se3 | 2.991 | 2 | 0.151 | 1.32 | 1.67 |
| Zn1–Se3 | 2.992 | 1 | 0.151 | 1.32 | 1.68 |
| Na4–Se4 | 2.979 | 4 | 0.075 | 1.16 | 1.82 |
| Na4–Se4 | 2.980 | 2 | 0.075 | 1.16 | 1.82 |
| Na4–Se4 | 2.985 | 3 | 0.074 | 1.16 | 1.82 |
| Na2–Se1 | 2.989 | 2 | 0.073 | 1.17 | 1.82 |
| Na2–Se1 | 2.990 | 1 | 0.073 | 1.17 | 1.82 |
| Na2–Se1 | 2.991 | 1 | 0.073 | 1.17 | 1.82 |
| Na2–Se1 | 2.992 | 5 | 0.073 | 1.17 | 1.83 |
| Na1–Se2 | 2.993 | 3 | 0.073 | 1.17 | 1.83 |
| Na1–Se2 | 2.995 | 3 | 0.073 | 1.17 | 1.83 |
| Na1–Se2 | 2.996 | 3 | 0.072 | 1.17 | 1.83 |
| Na2–Se3 | 3.042 | 3 | 0.065 | 1.19 | 1.86 |
| Na2–Se3 | 3.044 | 1 | 0.064 | 1.19 | 1.86 |
| Na2–Se3 | 3.045 | 2 | 0.064 | 1.19 | 1.86 |
| Na2–Se3 | 3.047 | 3 | 0.064 | 1.19 | 1.86 |
| Na3–As2 | 3.016 | 3 | 0.074 | 1.18 | 1.84 |
| Na3–As2 | 3.018 | 3 | 0.073 | 1.18 | 1.84 |
| Na3–As2 | 3.022 | 3 | 0.073 | 1.18 | 1.84 |
| Na3–As4 | 3.090 | 5 | 0.064 | 1.21 | 1.88 |
| Na3–As4 | 3.091 | 1 | 0.064 | 1.21 | 1.89 |
| Na3–As4 | 3.098 | 3 | 0.063 | 1.21 | 1.89 |
| Na1–As1 | 3.129 | 3 | 0.063 | 1.22 | 1.91 |
| Na1–As1 | 3.131 | 3 | 0.062 | 1.22 | 1.91 |
| Na4–As3 | 3.131 | 3 | 0.063 | 1.22 | 1.91 |
| Na1–As1 | 3.132 | 3 | 0.062 | 1.22 | 1.91 |
| Na4–As3 | 3.133 | 4 | 0.062 | 1.22 | 1.91 |
| Na4–As3 | 3.134 | 2 | 0.062 | 1.22 | 1.91 |
| Na4–Zn7 | 3.205 | 6 | 0.047 | 1.28 | 1.92 |
| Na4–Zn7 | 3.207 | 3 | 0.047 | 1.28 | 1.92 |
| Na1–Zn4 | 3.218 | 3 | 0.047 | 1.29 | 1.93 |
| Na1–Zn4 | 3.219 | 3 | 0.047 | 1.29 | 1.93 |
| Na1–Zn4 | 3.221 | 3 | 0.047 | 1.29 | 1.93 |
| Na3–Zn8 | 3.289 | 3 | 0.045 | 1.28 | 2.01 |
| Na3–Zn8 | 3.296 | 6 | 0.044 | 1.29 | 2.01 |
| Na3–Zn1 | 3.305 | 3 | 0.048 | 1.29 | 2.02 |
| Na3–Zn1 | 3.309 | 3 | 0.047 | 1.29 | 2.02 |
| Na3–Zn1 | 3.311 | 3 | 0.047 | 1.29 | 2.02 |

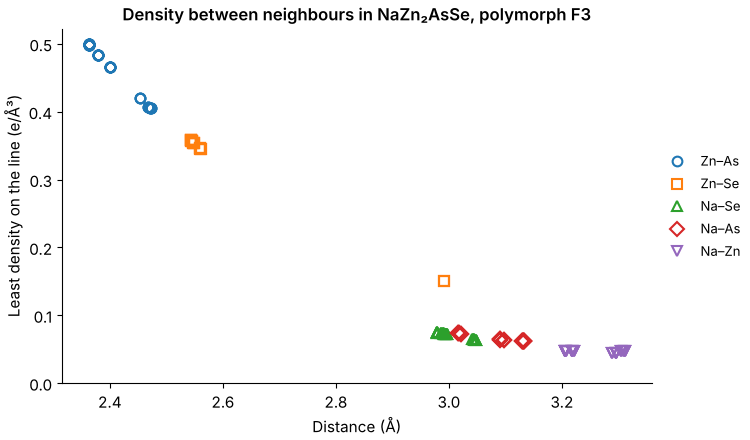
Ordering F3-1 (Cm). The least electron density on the straight line between each pair of neighbours, against their distance.

This is the density in e/Å³ along the densest contact of each pair of elements, against the share of the way from the first atom to the second.

| Share | Zn–As, 2.36 Å | Zn–Se, 2.54 Å | Na–Se, 2.98 Å | Na–As, 3.02 Å | Na–Zn, 3.31 Å |
| --- | --- | --- | --- | --- | --- |
| 0.15 | 27.8 | 22.2 | 5.34 | 5.11 | 3.63 |
| 0.20 | 9.94 | 7.23 | 1.65 | 1.56 | 0.991 |
| 0.25 | 3.54 | 2.46 | 0.526 | 0.491 | 0.288 |
| 0.30 | 1.47 | 1 | 0.188 | 0.176 | 0.101 |
| 0.35 | 0.783 | 0.535 | 0.0908 | 0.0874 | 0.0537 |
| 0.40 | 0.56 | 0.387 | 0.075 | 0.0742 | 0.0479 |
| 0.45 | 0.501 | 0.359 | 0.0932 | 0.0912 | 0.055 |
| 0.50 | 0.518 | 0.397 | 0.135 | 0.128 | 0.0696 |
| 0.55 | 0.588 | 0.483 | 0.204 | 0.186 | 0.0924 |
| 0.60 | 0.695 | 0.622 | 0.315 | 0.275 | 0.128 |
| 0.65 | 0.881 | 0.827 | 0.485 | 0.412 | 0.19 |
| 0.70 | 1.31 | 1.15 | 0.743 | 0.613 | 0.325 |
| 0.75 | 2.7 | 1.92 | 1.17 | 1.01 | 0.69 |
| 0.80 | 8.14 | 5.12 | 2.46 | 2.43 | 2.04 |
| 0.85 | 28.7 | 20.6 | 9.81 | 10.1 | 8.09 |

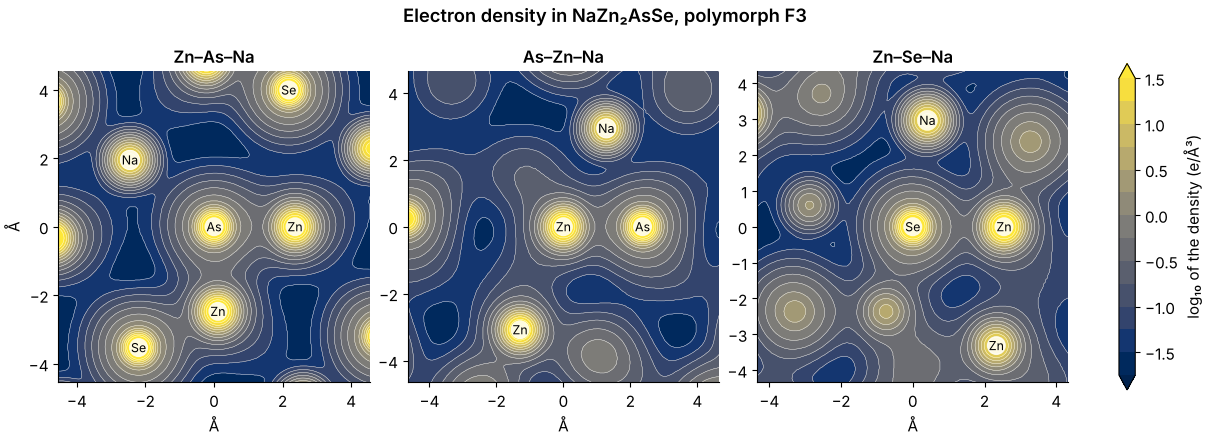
Ordering F3-1 (Cm). The density of all electrons in planes through Zn–As–Na, As–Zn–Na and Zn–Se–Na, with contours a quarter of a decade apart. Atoms within 0.35 Å of a plane are labelled.

The electron localisation function, ELF, is near 1 where electrons pair, 0.5 in a uniform gas, and near 0 between closed shells. It was found from the smooth valence orbitals on a grid of 42×42×180 points, so it is only qualitative near a nucleus, and means nothing inside the cores. These are its values along the same lines.

| Share | Zn–As | Zn–Se | Na–Se | Na–As | Na–Zn |
| --- | --- | --- | --- | --- | --- |
| 0.25 | 0.11 | 0.12 | 0.29 | 0.28 | 0.20 |
| 0.30 | 0.19 | 0.17 | 0.09 | 0.07 | 0.03 |
| 0.35 | 0.24 | 0.17 | 0.02 | 0.02 | 0.01 |
| 0.40 | 0.28 | 0.19 | 0.03 | 0.04 | 0.03 |
| 0.45 | 0.42 | 0.34 | 0.21 | 0.22 | 0.08 |
| 0.50 | 0.62 | 0.61 | 0.56 | 0.53 | 0.14 |
| 0.55 | 0.73 | 0.78 | 0.75 | 0.69 | 0.19 |
| 0.60 | 0.77 | 0.85 | 0.82 | 0.73 | 0.22 |
| 0.65 | 0.77 | 0.87 | 0.85 | 0.73 | 0.20 |
| 0.70 | 0.72 | 0.86 | 0.87 | 0.73 | 0.19 |
| 0.75 | 0.62 | 0.83 | 0.86 | 0.71 | 0.21 |

| Pair | Mean ELF where the density is least |
| --- | --- |
| Zn–As | 0.45 |
| Zn–Se | 0.28 |
| Na–Se | 0.02 |
| Na–As | 0.03 |
| Na–Zn | 0.02 |

Its maxima above 0.6 that lie over 0.45 Å from every nucleus mark bonding pairs, lone pairs, or the closed outer shell of an anion or a cation. One this close to a heavy atom can lie inside its core. In a void with almost no density the function is unreliable. Those over 0.5 Å beyond the nearest atom's covalent radius aren't listed. This is the highest beside each site.

| Nearest site | ELF | Fractional position | Distance (Å) | Next nearest | Its distance (Å) |
| --- | --- | --- | --- | --- | --- |
| Se1 | 0.91 | 0.000 0.333 0.189 | 0.90 | Na2 | 2.53 |
| Se2 | 0.91 | 0.333 0.333 0.439 | 0.94 | Na1 | 2.52 |
| Se3 | 0.90 | 0.333 0.667 0.122 | 0.92 | Na2 | 2.56 |
| Se4 | 0.90 | 0.667 0.667 0.689 | 0.96 | Na4 | 2.51 |
| As3 | 0.78 | 0.333 0.786 0.594 | 0.87 | Zn7 | 1.54 |
| As1 | 0.77 | 0.667 0.214 0.344 | 0.87 | Zn4 | 1.55 |
| As4 | 0.77 | 0.214 0.548 0.844 | 0.86 | Zn8 | 1.57 |
| As2 | 0.77 | 0.286 0.952 0.933 | 1.21 | Na3 | 2.13 |

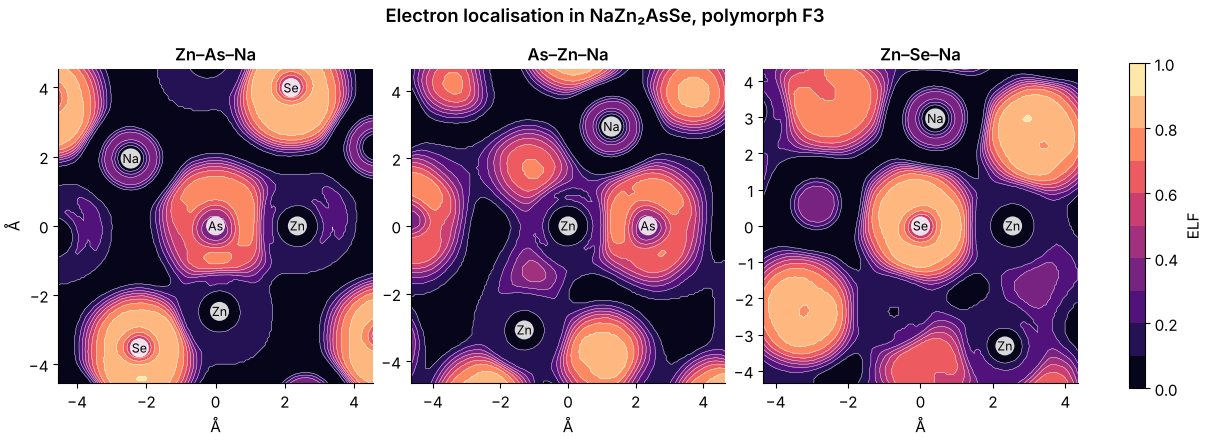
Ordering F3-1 (Cm). The electron localisation function of the valence electrons in planes through Zn–As–Na, As–Zn–Na and Zn–Se–Na. Atoms within 0.35 Å of a plane are labelled, and values inside their cores mean nothing. Any specks or ragged edges where the density is low are numerical noise.

VASP averages an electron's electrostatic energy in the smooth density over a small sphere round each nucleus. Between atoms of one element, a lower energy tends to bind the core electrons more tightly. It isn't a core level, which also feels exchange and correlation, and the true shape of the atom's own shells inside its sphere. So calculated core levels can split by more or less. These are VASP's values in eV, with the atoms in order of atomic number.

```
 average (electrostatic) potential at core
       1 -51.5073       2 -51.4110       3 -51.4417       4 -51.7469       5 -51.5072
       6 -51.4110       7 -51.4417       8 -51.7469       9 -51.5073      10 -51.4111
      11 -51.4417      12 -51.7469      13 -71.0030      14 -71.0167      15 -71.2556
      16 -71.0807      17 -71.2556      18 -71.4323      19 -71.3288      20 -71.2098
      21 -71.0032      22 -71.0166      23 -71.2556      24 -71.0805      25 -71.2555
      26 -71.4323      27 -71.3284      28 -71.2099      29 -71.0030      30 -71.0167
      31 -71.2558      32 -71.0806      33 -71.2557      34 -71.4327      35 -71.3287
      36 -71.2098      37 -37.7939      38 -37.7170      39 -38.0421      40 -37.9376
      41 -37.7938      42 -37.7170      43 -38.0421      44 -37.9375      45 -37.7940
      46 -37.7171      47 -38.0421      48 -37.9376      49 -59.1941      50 -59.4418
      51 -59.5141      52 -59.7049      53 -59.1943      54 -59.4420      55 -59.5139
      56 -59.7049      57 -59.1941      58 -59.4420      59 -59.5140      60 -59.7043
```

| Site | Energy at the core (eV) | Below the element's mean (eV) | Madelung potential of the Bader charges (V) | Of the nominal charges (V) |
| --- | --- | --- | --- | --- |
| Na1 | -51.507 | -0.02 | -7.23 | -9.13 |
| Na2 | -51.411 | -0.12 | -8.71 | -7.68 |
| Na3 | -51.442 | -0.09 | -4.15 | -14.49 |
| Na4 | -51.747 | +0.22 | -5.59 | -9.93 |
| Zn1 | -71.003 | -0.19 | -4.68 | -20.66 |
| Zn2 | -71.017 | -0.18 | -9.86 | -16.11 |
| Zn3 | -71.256 | +0.06 | -7.78 | -15.40 |
| Zn4 | -71.081 | -0.12 | -6.79 | -19.68 |
| Zn5 | -71.256 | +0.06 | -8.35 | -17.47 |
| Zn6 | -71.432 | +0.23 | -6.16 | -17.66 |
| Zn7 | -71.329 | +0.13 | -5.20 | -20.82 |
| Zn8 | -71.210 | +0.01 | -3.67 | -22.61 |
| As1 | -37.794 | -0.08 | +7.53 | +27.98 |
| As2 | -37.717 | -0.16 | +11.11 | +25.46 |
| As3 | -38.042 | +0.17 | +9.05 | +26.91 |
| As4 | -37.938 | +0.06 | +11.40 | +24.47 |
| Se1 | -59.194 | -0.27 | +7.08 | +20.43 |
| Se2 | -59.442 | -0.02 | +8.57 | +19.14 |
| Se3 | -59.514 | +0.05 | +8.45 | +21.14 |
| Se4 | -59.705 | +0.24 | +10.73 | +18.88 |

The Madelung potentials are Ewald sums over point charges at the other nuclei. A higher one binds electrons more tightly, but it leaves out the atom's own charge and the shapes of its neighbours, so it need not follow small shifts. Their energy, E = ½ Σ qV, is -3.32 eV per atom with the Bader charges and -20.39 with the nominal ones.

### Means over the orderings

The weights are scaled to add to one: 0.607, 0.202 and 0.191. The spread is the weighted standard deviation.

| Element | Bader charge (e) | Spread between orderings (e) | Volume (Å³) |
| --- | --- | --- | --- |
| Na | +0.848 | 0.000 | 9.52 |
| Zn | +0.618 | 0.001 | 15.67 |
| As | -1.024 | 0.007 | 30.23 |
| Se | -1.059 | 0.007 | 34.32 |

| Pair | Distance (Å) | Least density (e/Å³) | Orderings that have it |
| --- | --- | --- | --- |
| Zn–As | 2.413 | 0.457 | F3-43 (P1), F3-9 (P1) and F3-1 (Cm) |
| Zn–Se | 2.575 | 0.341 | F3-43 (P1), F3-9 (P1) and F3-1 (Cm) |
| Zn–Zn | 2.789 | 0.197 | F3-43 (P1) and F3-9 (P1) |
| Na–As | 3.075 | 0.067 | F3-43 (P1), F3-9 (P1) and F3-1 (Cm) |
| Na–Se | 3.023 | 0.068 | F3-43 (P1), F3-9 (P1) and F3-1 (Cm) |
| Na–Zn | 3.321 | 0.045 | F3-43 (P1), F3-9 (P1) and F3-1 (Cm) |

## Thermal expansion and heat capacity of polymorph F3

The phonons here are calculated in the learned interatomic potential that was used for the structure search.

A harmonic crystal doesn't expand. A real one does because its frequencies change with strain, so that straining it can lower the phonons' free energy at the cost of some elastic energy. Two routes are taken. The first expands to first order about the static structure, which gives every direction. The second finds the least of the free energy over several volumes, which also gives the bulk modulus against temperature, but it keeps the static shape of the cell at each volume. Neither includes the change of frequency that the phonons' own amplitudes bring.

Polymorph F3 is an ensemble of orderings. The values are for ordering F3-43 (P1, 60 atoms), ordering F3-9 (P1, 60 atoms) and ordering F3-1 (Cm, 60 atoms), which stand for 58%, 19% and 18% of its weight at 300 K, each for itself and for any uncalculated orderings that are assigned to it. Its values are their averages with those weights, scaled to add up to one, at every temperature, and a spread is their weighted standard deviation. Each is a periodic ordering, so disorder within a crystal isn't included.

### Ordering F3-43

The ordering (P1, 60 atoms) was taken from DFT and relaxed again in the learned potential, since phonons need a structure at rest in the forces that are used. Its volume went from 21.076 to 21.321 Å³ per atom, a change of 1.2%, and the furthest that an atom moved within the cell was 0.021 Å. The conventional cell is then a = 7.107, b = 7.107 and c = 29.332 Å, with α = 85.4°, β = 87.6° and γ = 60.0°.

The force constants come from moving each of the 60 atoms of the primitive cell by ±0.02 Å along three axes, in a supercell of 420 atoms whose shortest repeat is 18.8 Å. On a mesh of 10×10×2 wave vectors, which avoids Γ, the frequencies reach 8.75 THz and average 4.33 THz. The lowest is 0.26 THz, so none is imaginary.

The mesh's modes are spread as follows, per atom of the crystal. Each mode is divided among the elements by their shares of its kinetic energy.

| Frequency (THz) | All | Na | As | Se | Zn |
| --- | --- | --- | --- | --- | --- |
| 0.00 to 0.29 | 0.0003 | 0.0000 | 0.0001 | 0.0001 | 0.0001 |
| 0.29 to 0.58 | 0.0038 | 0.0003 | 0.0009 | 0.0010 | 0.0016 |
| 0.58 to 0.87 | 0.0082 | 0.0006 | 0.0019 | 0.0021 | 0.0035 |
| 0.87 to 1.17 | 0.0208 | 0.0013 | 0.0048 | 0.0053 | 0.0094 |
| 1.17 to 1.46 | 0.0755 | 0.0039 | 0.0131 | 0.0137 | 0.0448 |
| 1.46 to 1.75 | 0.1358 | 0.0054 | 0.0284 | 0.0259 | 0.0761 |
| 1.75 to 2.04 | 0.1517 | 0.0060 | 0.0373 | 0.0315 | 0.0769 |
| 2.04 to 2.33 | 0.1810 | 0.0070 | 0.0349 | 0.0385 | 0.1007 |
| 2.33 to 2.62 | 0.1792 | 0.0070 | 0.0284 | 0.0347 | 0.1091 |
| 2.62 to 2.92 | 0.1255 | 0.0087 | 0.0211 | 0.0315 | 0.0642 |
| 2.92 to 3.21 | 0.1258 | 0.0083 | 0.0199 | 0.0318 | 0.0658 |
| 3.21 to 3.50 | 0.0532 | 0.0167 | 0.0071 | 0.0049 | 0.0245 |
| 3.50 to 3.79 | 0.1170 | 0.0789 | 0.0080 | 0.0091 | 0.0210 |
| 3.79 to 4.08 | 0.1792 | 0.1090 | 0.0149 | 0.0216 | 0.0336 |
| 4.08 to 4.37 | 0.1867 | 0.1035 | 0.0151 | 0.0411 | 0.0269 |
| 4.37 to 4.67 | 0.2258 | 0.0920 | 0.0151 | 0.0735 | 0.0453 |
| 4.67 to 4.96 | 0.2067 | 0.0436 | 0.0138 | 0.0841 | 0.0652 |
| 4.96 to 5.25 | 0.1707 | 0.0481 | 0.0236 | 0.0438 | 0.0551 |
| 5.25 to 5.54 | 0.1570 | 0.0227 | 0.0179 | 0.0582 | 0.0582 |
| 5.54 to 5.83 | 0.0900 | 0.0137 | 0.0152 | 0.0239 | 0.0372 |
| 5.83 to 6.12 | 0.0593 | 0.0082 | 0.0166 | 0.0081 | 0.0264 |
| 6.12 to 6.42 | 0.1003 | 0.0070 | 0.0377 | 0.0098 | 0.0458 |
| 6.42 to 6.71 | 0.0398 | 0.0023 | 0.0181 | 0.0017 | 0.0178 |
| 6.71 to 7.00 | 0.0405 | 0.0015 | 0.0184 | 0.0017 | 0.0189 |
| 7.00 to 7.29 | 0.0542 | 0.0013 | 0.0265 | 0.0009 | 0.0254 |
| 7.29 to 7.58 | 0.0353 | 0.0006 | 0.0170 | 0.0003 | 0.0175 |
| 7.58 to 7.87 | 0.0580 | 0.0008 | 0.0286 | 0.0004 | 0.0282 |
| 7.87 to 8.17 | 0.0587 | 0.0005 | 0.0306 | 0.0002 | 0.0274 |
| 8.17 to 8.46 | 0.0633 | 0.0004 | 0.0325 | 0.0002 | 0.0302 |
| 8.46 to 8.75 | 0.0967 | 0.0007 | 0.0523 | 0.0002 | 0.0434 |

#### Heat capacity and entropy

With x = hν/kT, a mode adds k·x²eˣ/(eˣ − 1)² to the heat capacity, k[x/(eˣ − 1) − ln(1 − e⁻ˣ)] to the entropy, and hν/2 + kT ln(1 − e⁻ˣ) to the free energy. These are averaged over the mesh, and given per atom. The mean square frequency is 22.65 THz², which corresponds to a Debye temperature of (h/k)·√(5⟨ν²⟩/3) = 295 K.

| T (K) | Free energy (meV) | Energy (meV) | Entropy (k) | Cv (k) | Cv (J/(g K)) |
| --- | --- | --- | --- | --- | --- |
| 0 | 26.88 | 26.88 | 0.0000 | 0.0000 | 0.0000 |
| 30 | 26.75 | 27.26 | 0.1953 | 0.4789 | 0.0647 |
| 40 | 26.51 | 27.80 | 0.3753 | 0.7882 | 0.1065 |
| 50 | 26.10 | 28.61 | 0.5838 | 1.0879 | 0.1470 |
| 75 | 24.23 | 31.65 | 1.1474 | 1.6956 | 0.2291 |
| 100 | 21.17 | 35.77 | 1.6942 | 2.0948 | 0.2831 |
| 125 | 16.97 | 40.57 | 2.1911 | 2.3497 | 0.3175 |
| 150 | 11.76 | 45.83 | 2.6352 | 2.5159 | 0.3400 |
| 200 | −1.27 | 57.13 | 3.3884 | 2.7066 | 0.3658 |
| 250 | −17.24 | 69.02 | 4.0041 | 2.8053 | 0.3791 |
| 300 | −35.63 | 81.24 | 4.5210 | 2.8620 | 0.3867 |
| 350 | −56.09 | 93.65 | 4.9650 | 2.8973 | 0.3915 |
| 400 | −78.34 | 106.19 | 5.3535 | 2.9207 | 0.3947 |
| 450 | −102.16 | 118.81 | 5.6985 | 2.9370 | 0.3969 |
| 500 | −127.40 | 131.49 | 6.0086 | 2.9488 | 0.3985 |
| 600 | −181.57 | 156.98 | 6.5477 | 2.9642 | 0.4006 |
| 700 | −240.01 | 182.56 | 7.0054 | 2.9736 | 0.4018 |
| 800 | −302.13 | 208.22 | 7.4029 | 2.9798 | 0.4027 |
| 900 | −367.47 | 233.91 | 7.7541 | 2.9840 | 0.4032 |
| 1000 | −435.66 | 259.64 | 8.0687 | 2.9870 | 0.4036 |

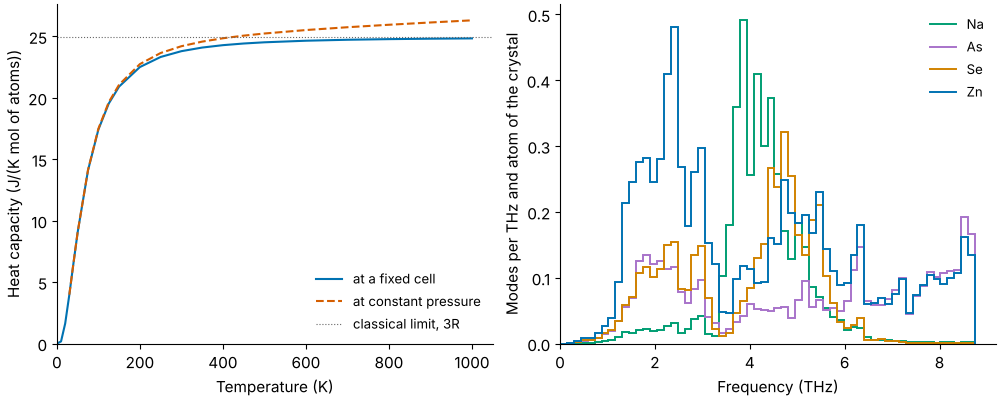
The lattice's heat capacity in ordering F3-43 (left), and the density of the phonons from which it comes, divided among the elements by their shares of each mode's kinetic energy (right).

#### Stiffness

The cell was strained by ±0.6% in each of the six Voigt directions, with shears as engineering strains, and its atoms were relaxed each time. x, y and z are the Cartesian axes in which the conventional cell's unit vectors are a = (−0.499, −0.866, −0.001), b = (−1.000, 0.000, −0.001), c = (−0.079, −0.001, −0.997). Stresses are in GPa, and positive in tension.

| Strain | xx | yy | zz | yz | xz | xy | Energy (meV/atom) | Largest shift (Å) |
| --- | --- | --- | --- | --- | --- | --- | --- | --- |
| +xx | 0.689 | 0.247 | 0.101 | 0.000 | −0.014 | 0.001 | 0.278 | 0.014 |
| −xx | −0.707 | −0.259 | −0.104 | 0.000 | 0.015 | −0.001 | 0.283 | 0.016 |
| +yy | 0.249 | 0.685 | 0.101 | 0.000 | 0.015 | 0.000 | 0.277 | 0.014 |
| −yy | −0.257 | −0.707 | −0.104 | 0.000 | −0.014 | 0.000 | 0.283 | 0.016 |
| +zz | 0.099 | 0.100 | 0.333 | 0.000 | 0.000 | 0.000 | 0.135 | 0.008 |
| −zz | −0.105 | −0.106 | −0.342 | 0.000 | 0.000 | 0.000 | 0.138 | 0.008 |
| +yz | 0.000 | 0.000 | −0.002 | 0.112 | 0.000 | 0.015 | 0.047 | 0.003 |
| −yz | −0.001 | −0.001 | −0.002 | −0.112 | 0.000 | −0.015 | 0.047 | 0.003 |
| +xz | −0.015 | 0.014 | −0.002 | 0.000 | 0.112 | 0.000 | 0.047 | 0.004 |
| −xz | 0.014 | −0.015 | −0.002 | 0.000 | −0.112 | 0.000 | 0.047 | 0.004 |
| +xy | −0.001 | 0.001 | 0.000 | 0.015 | 0.000 | 0.222 | 0.091 | 0.013 |
| −xy | −0.003 | 0.000 | 0.000 | −0.015 | 0.000 | −0.223 | 0.091 | 0.013 |

Each column of the stiffness is the difference between two such stresses over 0.012. So C₁₁ = (0.689 − (−0.707))/0.012 = 116.3 GPa. Making the matrix symmetric and giving it the relaxed structure's symmetry changes no entry by more than 0.1 GPa.

| C (GPa) | xx | yy | zz | yz | xz | xy |
| --- | --- | --- | --- | --- | --- | --- |
| xx | 116.3 | 42.1 | 17.1 | 0.1 | −2.4 | 0.2 |
| yy | 42.1 | 116.0 | 17.1 | 0.0 | 2.4 | 0.0 |
| zz | 17.1 | 17.1 | 56.2 | 0.0 | 0.0 | 0.0 |
| yz | 0.1 | 0.0 | 0.0 | 18.7 | 0.0 | 2.5 |
| xz | −2.4 | 2.4 | 0.0 | 0.0 | 18.7 | 0.0 |
| xy | 0.2 | 0.0 | 0.0 | 2.5 | 0.0 | 37.1 |

Its least eigenvalue is 18.3 GPa, so it resists every strain. Its inverse is the compliance S, and one over the sum of S's upper left nine entries is the static bulk modulus under even pressure, 41.1 GPa.

#### Grüneisen parameters

The force constants were calculated again in each of the twelve strained cells. A mode with eigenvector e and angular frequency ω then has γᵢ = −⟨e|∂D/∂εᵢ|e⟩/(2ω²) = −∂ln ω/∂εᵢ, where D is the dynamical matrix, and its volume parameter is the mean of γ along x, y and z. The optical modes at Γ are these. Modes within 0.005 THz share their mean. No separate long-range electric term is added to the phonons, so the splitting of longitudinal from transverse optical modes is missing at Γ and rough near it.

| Mode | THz | Mostly | γ xx | γ yy | γ zz | γ volume |
| --- | --- | --- | --- | --- | --- | --- |
| 4 | 0.64 | Zn 44% | 0.99 | 1.06 | 3.22 | 1.76 |
| 5 | 0.64 | Zn 44% | 0.99 | 1.06 | 3.22 | 1.76 |
| 6 | 0.67 | Zn 43% | 0.77 | 0.76 | 3.17 | 1.57 |
| 7 | 0.67 | Zn 43% | 0.77 | 0.76 | 3.17 | 1.57 |
| 8 | 1.10 | Zn 49% | 1.17 | 1.15 | 2.20 | 1.51 |
| 9 | 1.12 | Zn 45% | 1.11 | 1.29 | 2.40 | 1.60 |
| 10 | 1.13 | Zn 48% | 1.45 | 1.40 | 4.51 | 2.45 |
| 11 | 1.13 | Zn 47% | 1.45 | 1.40 | 4.51 | 2.45 |
| 12 | 1.33 | Zn 41% | −0.07 | −0.13 | 0.30 | 0.03 |
| 13 | 1.34 | Zn 41% | −0.07 | −0.13 | 0.30 | 0.03 |
| 14 | 1.45 | Zn 82% | 1.11 | 1.31 | −0.94 | 0.50 |
| 15 | 1.46 | Zn 82% | 1.26 | 0.96 | −0.56 | 0.55 |
| 16 | 1.62 | Zn 46% | 0.38 | 0.38 | 1.67 | 0.81 |
| 17 | 1.62 | Zn 46% | 0.38 | 0.38 | 1.67 | 0.81 |
| 18 | 1.68 | Zn 45% | 0.63 | 0.65 | 1.83 | 1.04 |
| 19 | 1.68 | Zn 57% | 0.63 | 0.65 | 1.83 | 1.04 |
| 20 | 1.68 | Zn 45% | 0.63 | 0.65 | 1.83 | 1.04 |
| 21 | 1.85 | Zn 84% | 0.25 | 0.38 | 3.50 | 1.38 |
| 22 | 1.87 | Zn 45% | 0.47 | 0.51 | 1.72 | 0.90 |
| 23 | 1.89 | Zn 48% | 0.29 | 0.36 | 1.91 | 0.85 |
| 24 | 2.09 | As 45% | −0.67 | −0.70 | 0.83 | −0.18 |
| 25 | 2.09 | As 45% | −0.67 | −0.70 | 0.83 | −0.18 |
| 26 | 2.09 | Zn 43% | −0.67 | −0.70 | 0.83 | −0.18 |
| 27 | 2.13 | As 42% | −0.69 | −0.72 | 1.14 | −0.09 |
| 28 | 2.16 | Zn 58% | −0.30 | −0.28 | −0.21 | −0.27 |
| 29 | 2.18 | Zn 56% | −0.49 | −0.38 | 0.15 | −0.24 |
| 30 | 2.22 | Zn 77% | −0.24 | −0.40 | 1.61 | 0.32 |
| 31 | 2.25 | Zn 74% | −0.32 | −0.35 | −0.45 | −0.37 |
| 32 | 2.25 | Zn 74% | −0.44 | −0.36 | −0.42 | −0.41 |
| 33 | 2.27 | Zn 43% | −0.37 | −0.46 | 0.45 | −0.13 |
| 34 | 2.29 | Zn 54% | −0.32 | −0.45 | 0.45 | −0.11 |
| 35 | 2.30 | Zn 82% | −0.22 | −0.16 | 2.24 | 0.62 |
| 36 | 2.34 | Zn 84% | 0.48 | 0.54 | 2.83 | 1.28 |
| 37 | 2.44 | Zn 75% | −0.95 | −0.98 | 0.76 | −0.39 |
| 38 | 2.47 | Se 40% | −0.05 | −0.05 | −0.22 | −0.11 |
| 39 | 2.47 | Se 41% | −0.05 | −0.05 | −0.22 | −0.11 |
| 40 | 2.47 | Zn 40% | −0.05 | −0.05 | −0.22 | −0.11 |
| 41 | 2.47 | Zn 41% | −0.05 | −0.05 | −0.22 | −0.11 |
| 42 | 2.49 | Zn 62% | 0.11 | 0.12 | 0.21 | 0.15 |
| 43 | 2.50 | Zn 69% | 0.52 | 0.40 | 0.27 | 0.40 |
| 44 | 2.51 | Zn 65% | 0.54 | 0.54 | 0.17 | 0.41 |
| 45 | 2.55 | Zn 60% | 0.12 | 0.04 | 0.23 | 0.13 |
| 46 | 2.57 | Zn 49% | 0.23 | 0.24 | 0.25 | 0.24 |
| 47 | 2.62 | Zn 73% | 0.69 | 0.65 | 0.32 | 0.55 |
| 48 | 2.62 | Zn 72% | 0.69 | 0.65 | 0.32 | 0.55 |
| 49 | 2.63 | Zn 46% | 0.47 | 0.61 | 0.44 | 0.51 |
| 50 | 2.79 | Zn 48% | 0.17 | 0.10 | 0.20 | 0.16 |
| 51 | 2.87 | Zn 44% | 0.34 | 0.35 | 0.44 | 0.37 |
| 52 | 3.02 | Zn 73% | 0.60 | 0.65 | 0.74 | 0.66 |
| 53 | 3.05 | Zn 50% | 0.28 | 0.29 | 0.59 | 0.39 |
| 54 | 3.05 | Zn 51% | 0.28 | 0.29 | 0.59 | 0.39 |
| 55 | 3.05 | Zn 50% | 0.28 | 0.29 | 0.59 | 0.39 |
| 56 | 3.05 | Zn 50% | 0.28 | 0.29 | 0.59 | 0.39 |
| 57 | 3.10 | Zn 76% | 0.30 | 0.32 | 0.47 | 0.36 |
| 58 | 3.17 | Zn 72% | 0.08 | 0.11 | 0.34 | 0.18 |
| 59 | 3.18 | Zn 71% | 0.08 | 0.09 | 0.30 | 0.16 |
| 60 | 3.25 | Zn 68% | 0.66 | 0.68 | 0.75 | 0.70 |
| 61 | 3.25 | Zn 68% | 0.66 | 0.68 | 0.75 | 0.70 |
| 62 | 3.32 | Zn 74% | 0.45 | 0.45 | 1.31 | 0.74 |
| 63 | 3.44 | Zn 63% | 0.53 | 0.65 | 0.80 | 0.66 |
| 64 | 3.47 | Zn 61% | 0.66 | 0.56 | 0.72 | 0.65 |
| 65 | 3.48 | Na 89% | 2.20 | 2.20 | 4.60 | 3.00 |
| 66 | 3.48 | Na 88% | 2.20 | 2.20 | 4.60 | 3.00 |
| 67 | 3.79 | Na 86% | 1.67 | 1.57 | 3.64 | 2.29 |
| 68 | 3.79 | Na 75% | 1.67 | 1.57 | 3.64 | 2.29 |
| 69 | 3.82 | Na 79% | 1.50 | 1.50 | 3.81 | 2.27 |
| 70 | 3.82 | Na 86% | 1.50 | 1.50 | 3.81 | 2.27 |
| 71 | 3.84 | Na 86% | 2.02 | 1.03 | 3.73 | 2.26 |
| 72 | 3.86 | Zn 55% | 0.80 | 0.99 | 2.31 | 1.37 |
| 73 | 3.87 | Na 81% | 0.90 | 1.69 | 3.20 | 1.93 |
| 74 | 3.95 | Na 70% | 1.44 | 1.51 | 1.89 | 1.61 |
| 75 | 3.98 | Na 72% | 1.52 | 1.57 | 1.79 | 1.63 |
| 76 | 4.00 | As 37% | 0.74 | 0.69 | 0.71 | 0.71 |
| 77 | 4.03 | Zn 60% | 0.02 | 0.07 | 1.40 | 0.50 |
| 78 | 4.06 | Na 77% | 1.72 | 1.89 | 2.12 | 1.91 |
| 79 | 4.10 | Na 75% | 1.69 | 1.65 | 2.38 | 1.90 |
| 80 | 4.11 | Na 75% | 1.54 | 1.71 | 2.33 | 1.86 |
| 81 | 4.13 | Na 68% | 1.81 | 1.71 | 2.27 | 1.93 |
| 82 | 4.17 | Na 70% | 2.03 | 1.96 | 2.63 | 2.21 |
| 83 | 4.17 | Na 69% | 1.83 | 2.16 | 2.48 | 2.16 |
| 84 | 4.18 | Na 66% | 2.15 | 1.96 | 2.53 | 2.21 |
| 85 | 4.18 | Na 66% | 2.15 | 1.96 | 2.53 | 2.21 |
| 86 | 4.19 | Na 82% | 1.81 | 1.80 | 2.40 | 2.00 |
| 87 | 4.20 | Na 82% | 1.81 | 1.80 | 2.40 | 2.00 |
| 88 | 4.23 | Na 82% | 1.75 | 1.76 | 2.74 | 2.08 |
| 89 | 4.25 | Se 48% | 1.05 | 1.03 | 1.25 | 1.11 |
| 90 | 4.29 | Se 42% | 1.10 | 1.09 | 1.98 | 1.39 |
| 91 | 4.38 | Na 72% | 1.56 | 1.57 | 1.70 | 1.61 |
| 92 | 4.38 | Na 72% | 1.56 | 1.57 | 1.70 | 1.61 |
| 93 | 4.39 | Na 49% | 1.54 | 1.55 | 2.11 | 1.73 |
| 94 | 4.42 | Na 65% | 1.78 | 2.05 | 2.04 | 1.96 |
| 95 | 4.45 | Na 61% | 1.70 | 1.71 | 2.32 | 1.91 |
| 96 | 4.45 | Na 55% | 1.70 | 1.71 | 2.32 | 1.91 |
| 97 | 4.46 | Se 42% | 2.07 | 2.04 | 1.51 | 1.88 |
| 98 | 4.46 | Se 43% | 2.07 | 2.04 | 1.51 | 1.88 |
| 99 | 4.46 | Na 46% | 2.07 | 2.04 | 1.51 | 1.88 |
| 100 | 4.48 | Na 85% | 1.87 | 1.66 | 2.70 | 2.08 |
| 101 | 4.56 | Na 86% | 1.83 | 1.63 | 2.76 | 2.07 |
| 102 | 4.58 | Na 91% | 1.85 | 1.80 | 2.67 | 2.10 |
| 103 | 4.63 | Na 42% | 1.88 | 2.04 | 1.78 | 1.90 |
| 104 | 4.70 | Na 32% | 1.30 | 1.42 | 1.34 | 1.35 |
| 105 | 4.75 | Zn 52% | 2.35 | 2.34 | 0.83 | 1.84 |
| 106 | 4.76 | Zn 52% | 2.35 | 2.34 | 0.83 | 1.84 |
| 107 | 4.78 | Zn 51% | 1.95 | 1.97 | 1.14 | 1.69 |
| 108 | 4.78 | Se 57% | 1.95 | 1.97 | 1.14 | 1.69 |
| 109 | 4.78 | Zn 51% | 1.95 | 1.97 | 1.14 | 1.69 |
| 110 | 4.79 | Se 52% | 0.93 | 0.95 | 1.56 | 1.15 |
| 111 | 4.84 | Se 55% | 1.06 | 1.11 | 1.80 | 1.32 |
| 112 | 4.86 | Se 55% | 1.17 | 1.21 | 1.75 | 1.38 |
| 113 | 4.88 | Se 46% | 1.75 | 2.28 | 1.20 | 1.74 |
| 114 | 4.91 | Zn 54% | 1.74 | 1.72 | 0.84 | 1.44 |
| 115 | 4.92 | Zn 73% | 1.51 | 1.49 | 0.50 | 1.17 |
| 116 | 4.92 | Zn 73% | 1.51 | 1.49 | 0.50 | 1.17 |
| 117 | 4.93 | Zn 74% | 1.57 | 1.56 | 0.62 | 1.25 |
| 118 | 4.93 | Zn 74% | 1.57 | 1.56 | 0.62 | 1.25 |
| 119 | 4.97 | Se 42% | 1.85 | 1.81 | 1.61 | 1.76 |
| 120 | 4.98 | Se 54% | 1.70 | 1.84 | 1.65 | 1.73 |
| 121 | 4.99 | Se 49% | 1.89 | 1.80 | 1.62 | 1.77 |
| 122 | 5.01 | Zn 63% | 1.32 | 1.32 | 0.79 | 1.14 |
| 123 | 5.01 | Zn 61% | 1.32 | 1.32 | 0.79 | 1.14 |
| 124 | 5.07 | Se 32% | 1.51 | 1.74 | 1.37 | 1.54 |
| 125 | 5.14 | Se 63% | 2.23 | 2.20 | 1.46 | 1.96 |
| 126 | 5.14 | Se 63% | 2.23 | 2.20 | 1.46 | 1.96 |
| 127 | 5.16 | Se 37% | 1.68 | 1.76 | 1.32 | 1.59 |
| 128 | 5.21 | Zn 52% | 1.27 | 1.34 | 1.47 | 1.36 |
| 129 | 5.22 | Zn 57% | 1.27 | 1.34 | 1.47 | 1.36 |
| 130 | 5.22 | Zn 58% | 1.27 | 1.34 | 1.47 | 1.36 |
| 131 | 5.23 | Zn 62% | 1.27 | 1.34 | 1.47 | 1.36 |
| 132 | 5.25 | Zn 58% | 1.19 | 1.37 | 1.65 | 1.40 |
| 133 | 5.29 | Zn 53% | 1.78 | 1.71 | 1.03 | 1.51 |
| 134 | 5.30 | Se 77% | 1.78 | 1.71 | 1.03 | 1.51 |
| 135 | 5.30 | Se 65% | 1.78 | 1.71 | 1.03 | 1.51 |
| 136 | 5.32 | Se 68% | 2.60 | 2.56 | 1.38 | 2.18 |
| 137 | 5.32 | Se 68% | 2.60 | 2.56 | 1.38 | 2.18 |
| 138 | 5.35 | Se 38% | 1.73 | 1.43 | 1.26 | 1.48 |
| 139 | 5.46 | Se 48% | 2.28 | 2.06 | 0.47 | 1.60 |
| 140 | 5.52 | Se 58% | 2.81 | 2.12 | 0.35 | 1.76 |
| 141 | 5.65 | Zn 59% | 1.48 | 1.27 | 0.82 | 1.19 |
| 142 | 5.89 | Zn 53% | 1.22 | 1.13 | 0.94 | 1.10 |
| 143 | 6.16 | Na 52% | 1.07 | 1.05 | 1.15 | 1.09 |
| 144 | 6.20 | Na 46% | 1.13 | 1.11 | 1.04 | 1.09 |
| 145 | 6.36 | Na 49% | 1.13 | 1.04 | 1.14 | 1.10 |
| 146 | 6.49 | As 76% | 1.58 | 1.58 | 0.44 | 1.20 |
| 147 | 6.50 | As 90% | 1.75 | 1.76 | 0.16 | 1.23 |
| 148 | 6.52 | Na 36% | 1.20 | 1.21 | 0.85 | 1.09 |
| 149 | 6.52 | As 48% | 1.20 | 1.21 | 0.85 | 1.09 |
| 150 | 6.55 | As 57% | 1.52 | 1.55 | 0.53 | 1.20 |
| 151 | 6.61 | As 95% | 1.92 | 1.97 | 0.24 | 1.38 |
| 152 | 6.61 | As 95% | 1.92 | 1.97 | 0.24 | 1.38 |
| 153 | 6.61 | As 95% | 1.92 | 1.97 | 0.24 | 1.38 |
| 154 | 6.62 | As 95% | 1.90 | 2.01 | 0.21 | 1.37 |
| 155 | 6.66 | Zn 89% | 1.71 | 1.66 | 0.37 | 1.25 |
| 156 | 6.66 | Zn 89% | 1.71 | 1.66 | 0.37 | 1.25 |
| 157 | 6.67 | Zn 87% | 1.70 | 1.64 | 0.45 | 1.26 |
| 158 | 6.68 | Zn 81% | 1.70 | 1.64 | 0.45 | 1.26 |
| 159 | 6.73 | Zn 44% | 0.85 | 0.78 | 1.11 | 0.91 |
| 160 | 6.76 | Zn 76% | 1.30 | 1.26 | 0.74 | 1.10 |
| 161 | 6.77 | Zn 78% | 1.28 | 1.28 | 0.74 | 1.10 |
| 162 | 6.82 | Zn 57% | 1.26 | 1.17 | 0.62 | 1.02 |
| 163 | 6.90 | As 55% | 1.26 | 1.08 | 0.65 | 0.99 |
| 164 | 6.90 | Zn 46% | 1.26 | 1.08 | 0.65 | 0.99 |
| 165 | 7.09 | As 48% | 0.93 | 1.13 | 0.77 | 0.94 |
| 166 | 7.12 | Zn 46% | 0.70 | 0.86 | 1.02 | 0.86 |
| 167 | 7.44 | As 52% | 1.53 | 1.62 | 0.17 | 1.11 |
| 168 | 7.78 | As 54% | 1.50 | 1.58 | 0.09 | 1.06 |
| 169 | 7.98 | Zn 53% | 1.77 | 1.77 | −0.39 | 1.05 |
| 170 | 7.98 | Zn 53% | 1.77 | 1.77 | −0.39 | 1.05 |
| 171 | 8.26 | As 61% | 1.90 | 1.90 | −0.27 | 1.18 |
| 172 | 8.26 | As 61% | 1.90 | 1.90 | −0.27 | 1.18 |
| 173 | 8.45 | Zn 52% | 2.02 | 2.01 | −0.18 | 1.28 |
| 174 | 8.45 | Zn 52% | 2.02 | 2.01 | −0.18 | 1.28 |
| 175 | 8.51 | Zn 52% | 2.11 | 2.11 | −0.12 | 1.37 |
| 176 | 8.51 | Zn 52% | 2.11 | 2.11 | −0.12 | 1.37 |
| 177 | 8.73 | As 60% | 2.16 | 2.16 | −0.04 | 1.43 |
| 178 | 8.73 | As 60% | 2.16 | 2.16 | −0.04 | 1.43 |
| 179 | 8.75 | As 60% | 2.22 | 2.22 | 0.01 | 1.49 |
| 180 | 8.75 | As 60% | 2.22 | 2.22 | 0.01 | 1.49 |

Over the whole mesh, with the branches numbered by frequency at each wave vector:

| Branch | Range (THz) | Mean γ | Its standard deviation | Heat capacity at 300 K (k) | Mostly |
| --- | --- | --- | --- | --- | --- |
| 1 | 0.26 to 1.37 | 0.46 | 0.32 | 0.998 | Zn 53% |
| 2 | 0.30 to 1.42 | 0.30 | 0.20 | 0.997 | Zn 57% |
| 3 | 0.45 to 1.49 | 0.40 | 0.37 | 0.997 | Zn 53% |
| 4 | 0.52 to 1.51 | 0.36 | 0.37 | 0.997 | Zn 53% |
| 5 | 0.59 to 1.54 | 0.41 | 0.41 | 0.996 | Zn 56% |
| 6 | 0.82 to 1.57 | 0.44 | 0.43 | 0.996 | Zn 57% |
| 7 | 0.86 to 1.58 | 0.50 | 0.51 | 0.996 | Zn 59% |
| 8 | 0.91 to 1.60 | 0.46 | 0.52 | 0.995 | Zn 60% |
| 9 | 1.07 to 1.65 | 0.46 | 0.52 | 0.995 | Zn 59% |
| 10 | 1.11 to 1.68 | 0.41 | 0.49 | 0.995 | Zn 59% |
| 11 | 1.31 to 1.72 | 0.26 | 0.44 | 0.994 | Zn 57% |
| 12 | 1.39 to 1.77 | 0.11 | 0.51 | 0.994 | Zn 52% |
| 13 | 1.41 to 1.81 | 0.15 | 0.51 | 0.994 | Zn 52% |
| 14 | 1.45 to 1.82 | 0.47 | 0.62 | 0.994 | Zn 53% |
| 15 | 1.46 to 1.86 | 0.50 | 0.50 | 0.994 | Zn 51% |
| 16 | 1.58 to 1.90 | 0.24 | 0.38 | 0.993 | Zn 50% |
| 17 | 1.61 to 1.94 | 0.21 | 0.34 | 0.993 | Zn 51% |
| 18 | 1.65 to 1.96 | 0.32 | 0.37 | 0.993 | Zn 51% |
| 19 | 1.72 to 2.00 | 0.21 | 0.31 | 0.993 | Zn 51% |
| 20 | 1.74 to 2.02 | 0.33 | 0.37 | 0.992 | Zn 51% |
| 21 | 1.75 to 2.04 | 0.29 | 0.32 | 0.992 | Zn 52% |
| 22 | 1.77 to 2.06 | 0.25 | 0.24 | 0.992 | Zn 51% |
| 23 | 1.77 to 2.10 | 0.26 | 0.25 | 0.992 | Zn 51% |
| 24 | 1.80 to 2.13 | 0.24 | 0.23 | 0.991 | Zn 51% |
| 25 | 1.82 to 2.16 | 0.23 | 0.22 | 0.991 | Zn 51% |
| 26 | 1.84 to 2.18 | 0.26 | 0.25 | 0.991 | Zn 51% |
| 27 | 1.90 to 2.21 | 0.25 | 0.26 | 0.990 | Zn 50% |
| 28 | 2.02 to 2.25 | 0.19 | 0.23 | 0.990 | Zn 52% |
| 29 | 2.08 to 2.27 | 0.20 | 0.25 | 0.990 | Zn 53% |
| 30 | 2.10 to 2.29 | 0.24 | 0.23 | 0.990 | Zn 56% |
| 31 | 2.14 to 2.31 | 0.28 | 0.30 | 0.989 | Zn 57% |
| 32 | 2.18 to 2.33 | 0.26 | 0.33 | 0.989 | Zn 60% |
| 33 | 2.20 to 2.36 | 0.20 | 0.37 | 0.989 | Zn 61% |
| 34 | 2.22 to 2.37 | 0.11 | 0.31 | 0.989 | Zn 63% |
| 35 | 2.23 to 2.38 | 0.14 | 0.28 | 0.989 | Zn 63% |
| 36 | 2.25 to 2.41 | 0.23 | 0.32 | 0.988 | Zn 62% |
| 37 | 2.27 to 2.45 | 0.14 | 0.26 | 0.988 | Zn 60% |
| 38 | 2.28 to 2.46 | 0.17 | 0.27 | 0.988 | Zn 60% |
| 39 | 2.30 to 2.51 | 0.19 | 0.31 | 0.988 | Zn 59% |
| 40 | 2.33 to 2.53 | 0.22 | 0.30 | 0.987 | Zn 60% |
| 41 | 2.34 to 2.54 | 0.10 | 0.29 | 0.987 | Zn 62% |
| 42 | 2.36 to 2.58 | 0.15 | 0.27 | 0.987 | Zn 60% |
| 43 | 2.38 to 2.60 | 0.22 | 0.30 | 0.987 | Zn 61% |
| 44 | 2.39 to 2.71 | 0.32 | 0.32 | 0.986 | Zn 59% |
| 45 | 2.42 to 2.73 | 0.29 | 0.33 | 0.986 | Zn 59% |
| 46 | 2.48 to 2.76 | 0.40 | 0.29 | 0.985 | Zn 57% |
| 47 | 2.55 to 2.78 | 0.49 | 0.31 | 0.985 | Zn 55% |
| 48 | 2.61 to 2.86 | 0.37 | 0.16 | 0.984 | Zn 51% |
| 49 | 2.64 to 2.88 | 0.29 | 0.16 | 0.984 | Zn 51% |
| 50 | 2.71 to 2.88 | 0.34 | 0.26 | 0.983 | Zn 51% |
| 51 | 2.78 to 2.90 | 0.27 | 0.21 | 0.983 | Zn 49% |
| 52 | 2.80 to 3.01 | 0.28 | 0.13 | 0.982 | Zn 51% |
| 53 | 2.82 to 3.04 | 0.33 | 0.23 | 0.982 | Zn 53% |
| 54 | 2.83 to 3.05 | 0.33 | 0.09 | 0.982 | Zn 51% |
| 55 | 2.88 to 3.06 | 0.32 | 0.12 | 0.981 | Zn 50% |
| 56 | 2.91 to 3.07 | 0.33 | 0.13 | 0.981 | Zn 52% |
| 57 | 2.93 to 3.10 | 0.32 | 0.14 | 0.981 | Zn 54% |
| 58 | 2.99 to 3.16 | 0.26 | 0.21 | 0.980 | Zn 53% |
| 59 | 3.03 to 3.18 | 0.41 | 0.21 | 0.980 | Zn 53% |
| 60 | 3.06 to 3.24 | 0.36 | 0.24 | 0.979 | Zn 52% |
| 61 | 3.07 to 3.32 | 0.82 | 0.25 | 0.978 | Zn 63% |
| 62 | 3.08 to 3.50 | 1.63 | 0.83 | 0.976 | Na 40% |
| 63 | 3.19 to 3.54 | 1.51 | 0.81 | 0.976 | Na 39% |
| 64 | 3.28 to 3.56 | 1.50 | 0.86 | 0.975 | Zn 40% |
| 65 | 3.46 to 3.70 | 2.26 | 0.69 | 0.974 | Na 69% |
| 66 | 3.49 to 3.75 | 2.01 | 0.44 | 0.973 | Na 69% |
| 67 | 3.57 to 3.79 | 1.86 | 0.34 | 0.972 | Na 63% |
| 68 | 3.63 to 3.79 | 1.89 | 0.22 | 0.971 | Na 69% |
| 69 | 3.66 to 3.82 | 1.88 | 0.27 | 0.971 | Na 66% |
| 70 | 3.72 to 3.83 | 1.93 | 0.20 | 0.970 | Na 71% |
| 71 | 3.76 to 3.84 | 1.94 | 0.14 | 0.970 | Na 73% |
| 72 | 3.78 to 3.86 | 1.95 | 0.19 | 0.970 | Na 72% |
| 73 | 3.79 to 3.88 | 1.87 | 0.18 | 0.969 | Na 71% |
| 74 | 3.80 to 3.95 | 1.79 | 0.17 | 0.969 | Na 68% |
| 75 | 3.81 to 3.97 | 1.76 | 0.18 | 0.969 | Na 66% |
| 76 | 3.84 to 4.01 | 1.73 | 0.27 | 0.968 | Na 63% |
| 77 | 3.86 to 4.03 | 1.67 | 0.31 | 0.968 | Na 59% |
| 78 | 3.90 to 4.06 | 1.65 | 0.24 | 0.967 | Na 59% |
| 79 | 3.94 to 4.08 | 1.36 | 0.26 | 0.967 | Na 44% |
| 80 | 3.97 to 4.09 | 1.48 | 0.19 | 0.966 | Na 46% |
| 81 | 4.00 to 4.10 | 1.67 | 0.17 | 0.966 | Na 56% |
| 82 | 4.03 to 4.13 | 1.76 | 0.16 | 0.965 | Na 62% |
| 83 | 4.06 to 4.16 | 1.82 | 0.15 | 0.965 | Na 65% |
| 84 | 4.09 to 4.18 | 1.80 | 0.16 | 0.964 | Na 63% |
| 85 | 4.12 to 4.20 | 1.75 | 0.16 | 0.964 | Na 59% |
| 86 | 4.13 to 4.25 | 1.74 | 0.17 | 0.964 | Na 57% |
| 87 | 4.14 to 4.25 | 1.66 | 0.20 | 0.963 | Na 51% |
| 88 | 4.18 to 4.30 | 1.73 | 0.15 | 0.963 | Na 54% |
| 89 | 4.20 to 4.32 | 1.74 | 0.15 | 0.962 | Na 51% |
| 90 | 4.23 to 4.34 | 1.73 | 0.14 | 0.962 | Na 51% |
| 91 | 4.26 to 4.37 | 1.75 | 0.12 | 0.961 | Na 53% |
| 92 | 4.28 to 4.38 | 1.78 | 0.11 | 0.961 | Na 51% |
| 93 | 4.31 to 4.42 | 1.79 | 0.14 | 0.960 | Na 49% |
| 94 | 4.34 to 4.44 | 1.82 | 0.12 | 0.960 | Na 47% |
| 95 | 4.37 to 4.46 | 1.85 | 0.10 | 0.959 | Na 46% |
| 96 | 4.40 to 4.47 | 1.88 | 0.10 | 0.959 | Na 44% |
| 97 | 4.42 to 4.49 | 1.89 | 0.11 | 0.959 | Na 42% |
| 98 | 4.45 to 4.51 | 1.92 | 0.12 | 0.958 | Na 37% |
| 99 | 4.48 to 4.51 | 1.96 | 0.12 | 0.958 | Na 41% |
| 100 | 4.49 to 4.54 | 1.90 | 0.11 | 0.958 | Na 46% |
| 101 | 4.51 to 4.57 | 1.89 | 0.11 | 0.957 | Na 46% |
| 102 | 4.52 to 4.64 | 1.87 | 0.17 | 0.957 | Na 37% |
| 103 | 4.53 to 4.68 | 1.84 | 0.21 | 0.956 | Se 37% |
| 104 | 4.54 to 4.71 | 1.81 | 0.20 | 0.956 | Se 35% |
| 105 | 4.54 to 4.75 | 1.85 | 0.18 | 0.956 | Se 35% |
| 106 | 4.57 to 4.76 | 1.85 | 0.19 | 0.955 | Se 36% |
| 107 | 4.59 to 4.77 | 1.87 | 0.16 | 0.955 | Se 36% |
| 108 | 4.60 to 4.79 | 1.88 | 0.14 | 0.954 | Se 36% |
| 109 | 4.64 to 4.79 | 1.82 | 0.18 | 0.954 | Se 37% |
| 110 | 4.69 to 4.82 | 1.87 | 0.15 | 0.953 | Se 39% |
| 111 | 4.69 to 4.84 | 1.93 | 0.12 | 0.953 | Se 42% |
| 112 | 4.72 to 4.90 | 1.91 | 0.13 | 0.952 | Se 43% |
| 113 | 4.73 to 4.91 | 1.92 | 0.14 | 0.952 | Se 43% |
| 114 | 4.74 to 4.93 | 1.95 | 0.15 | 0.952 | Se 45% |
| 115 | 4.74 to 4.95 | 1.93 | 0.18 | 0.951 | Se 43% |
| 116 | 4.79 to 4.98 | 1.94 | 0.21 | 0.951 | Se 44% |
| 117 | 4.80 to 4.99 | 1.85 | 0.20 | 0.950 | Se 41% |
| 118 | 4.82 to 5.00 | 1.85 | 0.22 | 0.950 | Se 41% |
| 119 | 4.84 to 5.02 | 1.88 | 0.19 | 0.949 | Se 43% |
| 120 | 4.87 to 5.06 | 1.75 | 0.17 | 0.949 | Se 36% |
| 121 | 4.90 to 5.07 | 1.69 | 0.14 | 0.948 | Na 32% |
| 122 | 4.97 to 5.11 | 1.60 | 0.17 | 0.948 | Na 34% |
| 123 | 5.00 to 5.16 | 1.59 | 0.13 | 0.947 | Na 33% |
| 124 | 5.03 to 5.17 | 1.58 | 0.17 | 0.946 | Na 35% |
| 125 | 5.05 to 5.19 | 1.53 | 0.16 | 0.946 | Zn 31% |
| 126 | 5.07 to 5.20 | 1.50 | 0.18 | 0.945 | Zn 32% |
| 127 | 5.12 to 5.23 | 1.50 | 0.14 | 0.945 | Zn 34% |
| 128 | 5.15 to 5.26 | 1.53 | 0.13 | 0.944 | Zn 32% |
| 129 | 5.17 to 5.28 | 1.51 | 0.12 | 0.943 | Zn 35% |
| 130 | 5.20 to 5.32 | 1.49 | 0.12 | 0.943 | Zn 36% |
| 131 | 5.23 to 5.36 | 1.51 | 0.12 | 0.942 | Zn 34% |
| 132 | 5.24 to 5.42 | 1.51 | 0.14 | 0.941 | Se 36% |
| 133 | 5.29 to 5.46 | 1.43 | 0.19 | 0.940 | Zn 37% |
| 134 | 5.30 to 5.52 | 1.44 | 0.13 | 0.940 | Se 39% |
| 135 | 5.31 to 5.53 | 1.43 | 0.16 | 0.939 | Se 41% |
| 136 | 5.33 to 5.54 | 1.43 | 0.18 | 0.939 | Se 41% |
| 137 | 5.34 to 5.60 | 1.45 | 0.18 | 0.938 | Zn 39% |
| 138 | 5.35 to 5.63 | 1.38 | 0.14 | 0.938 | Zn 41% |
| 139 | 5.43 to 5.65 | 1.40 | 0.15 | 0.937 | Zn 37% |
| 140 | 5.51 to 5.66 | 1.34 | 0.13 | 0.936 | Zn 41% |
| 141 | 5.56 to 5.72 | 1.28 | 0.10 | 0.935 | Zn 44% |
| 142 | 5.60 to 5.88 | 1.26 | 0.13 | 0.933 | Zn 40% |
| 143 | 5.66 to 6.02 | 1.23 | 0.13 | 0.932 | Zn 39% |
| 144 | 5.74 to 6.20 | 1.16 | 0.16 | 0.930 | Zn 40% |
| 145 | 5.77 to 6.28 | 1.13 | 0.17 | 0.929 | Zn 43% |
| 146 | 5.85 to 6.45 | 1.04 | 0.19 | 0.927 | Zn 46% |
| 147 | 5.87 to 6.46 | 1.09 | 0.15 | 0.925 | Zn 46% |
| 148 | 5.99 to 6.47 | 1.09 | 0.13 | 0.923 | Zn 46% |
| 149 | 6.01 to 6.49 | 1.08 | 0.15 | 0.922 | Zn 45% |
| 150 | 6.11 to 6.49 | 1.05 | 0.12 | 0.921 | Zn 44% |
| 151 | 6.22 to 6.50 | 1.01 | 0.11 | 0.920 | Zn 44% |
| 152 | 6.29 to 6.51 | 0.99 | 0.11 | 0.918 | Zn 46% |
| 153 | 6.32 to 6.53 | 0.99 | 0.12 | 0.918 | Zn 48% |
| 154 | 6.34 to 6.59 | 0.94 | 0.12 | 0.916 | Zn 46% |
| 155 | 6.36 to 6.67 | 0.90 | 0.12 | 0.913 | Zn 47% |
| 156 | 6.66 to 6.83 | 0.98 | 0.06 | 0.909 | Zn 49% |
| 157 | 6.69 to 6.95 | 0.95 | 0.08 | 0.907 | As 46% |
| 158 | 6.79 to 7.12 | 1.08 | 0.07 | 0.903 | As 52% |
| 159 | 6.79 to 7.21 | 1.05 | 0.05 | 0.899 | As 50% |
| 160 | 6.80 to 7.31 | 1.02 | 0.07 | 0.896 | As 49% |
| 161 | 6.81 to 7.70 | 1.10 | 0.09 | 0.892 | Zn 50% |
| 162 | 6.83 to 7.78 | 1.16 | 0.14 | 0.889 | Zn 50% |
| 163 | 6.89 to 7.85 | 1.23 | 0.16 | 0.888 | Zn 49% |
| 164 | 6.94 to 7.87 | 1.20 | 0.15 | 0.887 | As 49% |
| 165 | 7.06 to 7.90 | 1.18 | 0.13 | 0.886 | Zn 49% |
| 166 | 7.13 to 7.98 | 1.18 | 0.15 | 0.884 | As 49% |
| 167 | 7.44 to 8.04 | 1.15 | 0.13 | 0.881 | As 49% |
| 168 | 7.73 to 8.07 | 1.13 | 0.13 | 0.877 | As 51% |
| 169 | 7.88 to 8.19 | 1.14 | 0.11 | 0.874 | As 50% |
| 170 | 7.99 to 8.21 | 1.17 | 0.11 | 0.871 | As 53% |
| 171 | 8.04 to 8.26 | 1.14 | 0.09 | 0.869 | As 56% |
| 172 | 8.17 to 8.30 | 1.03 | 0.15 | 0.867 | As 51% |
| 173 | 8.25 to 8.45 | 1.34 | 0.04 | 0.863 | As 50% |
| 174 | 8.28 to 8.50 | 1.40 | 0.04 | 0.862 | Zn 50% |
| 175 | 8.40 to 8.61 | 1.39 | 0.09 | 0.859 | As 53% |
| 176 | 8.41 to 8.64 | 1.43 | 0.08 | 0.858 | As 54% |
| 177 | 8.41 to 8.72 | 1.39 | 0.07 | 0.857 | As 56% |
| 178 | 8.42 to 8.73 | 1.40 | 0.07 | 0.856 | As 56% |
| 179 | 8.43 to 8.74 | 1.28 | 0.13 | 0.855 | As 53% |
| 180 | 8.44 to 8.75 | 1.28 | 0.11 | 0.854 | As 53% |

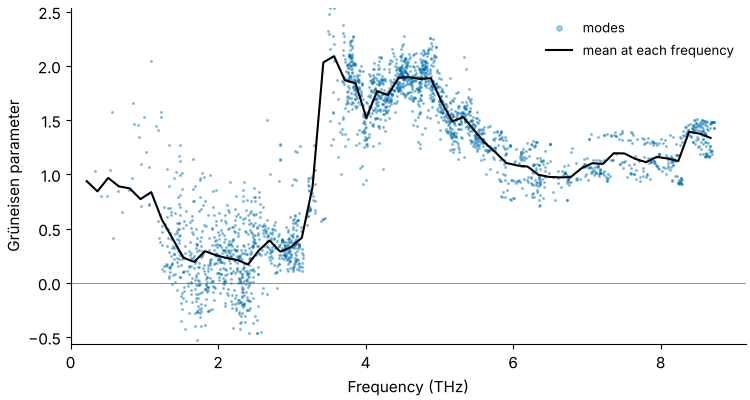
The volume Grüneisen parameters of 2,500 modes of ordering F3-43 picked at random from the mesh, of which 23 lie outside the plot. A positive one softens as the crystal swells. Modes with a negative one hold 6.1% of the heat capacity at 300 K.

#### Expansion to first order

Warming at a fixed cell builds up a thermal pressure, positive in compression, whose slope with temperature is Σ c·γᵢ/V over the modes, where c is a mode's heat capacity. Letting the cell yield turns that into α = S·Σ c·γ/V. At 300 K, Cv = 2.8620 k per atom and V = 21.321 Å³ per atom, so Cv/V = 1.8533 MPa/K.

| Direction | γ, weighted by heat capacity | Thermal pressure's slope (MPa/K) | α (10⁻⁶/K) |
| --- | --- | --- | --- |
| xx | 1.095 | 2.030 | 9.40 |
| yy | 1.094 | 2.028 | 9.38 |
| zz | 1.136 | 2.106 | 31.74 |
| yz | 0.002 | 0.003 | 0.20 |
| xz | 0.000 | 0.000 | −0.06 |
| xy | −0.002 | −0.003 | −0.13 |

The first three add up to a volume coefficient of 50.5×10⁻⁶/K, and the shears are engineering strains. The tensor's principal values are 9.3, 9.5, 31.7×10⁻⁶/K. Zero-point motion alone swells the static cell by 0.58% in volume. The heat capacity at constant pressure adds T·V·α·C·α, which is 0.0486 k per atom at 300 K.

| T (K) | γ = αBV/Cv | α along a (10⁻⁶/K) | along b | along c | α volume | Volume over the static one (%) | Cp (J/(K mol of atoms)) |
| --- | --- | --- | --- | --- | --- | --- | --- |
| 30 | 0.695 | −0.07 | −0.02 | 5.28 | 5.25 | 0.582 | 3.983 |
| 40 | 0.828 | 0.46 | 0.52 | 9.20 | 10.28 | 0.590 | 6.556 |
| 50 | 0.929 | 1.30 | 1.36 | 13.15 | 15.94 | 0.603 | 9.053 |
| 75 | 1.052 | 3.59 | 3.66 | 20.68 | 28.10 | 0.659 | 14.131 |
| 100 | 1.091 | 5.40 | 5.46 | 24.99 | 36.03 | 0.740 | 17.487 |
| 125 | 1.106 | 6.64 | 6.71 | 27.42 | 40.96 | 0.836 | 19.648 |
| 150 | 1.113 | 7.49 | 7.56 | 28.88 | 44.12 | 0.943 | 21.073 |
| 200 | 1.118 | 8.49 | 8.56 | 30.43 | 47.67 | 1.174 | 22.745 |
| 250 | 1.119 | 9.02 | 9.09 | 31.18 | 49.49 | 1.417 | 23.647 |
| 300 | 1.120 | 9.33 | 9.40 | 31.59 | 50.52 | 1.667 | 24.200 |
| 350 | 1.121 | 9.53 | 9.59 | 31.85 | 51.16 | 1.922 | 24.573 |
| 400 | 1.121 | 9.65 | 9.72 | 32.01 | 51.59 | 2.178 | 24.846 |
| 450 | 1.121 | 9.74 | 9.81 | 32.13 | 51.88 | 2.437 | 25.059 |
| 500 | 1.121 | 9.81 | 9.88 | 32.21 | 52.09 | 2.697 | 25.233 |
| 600 | 1.121 | 9.90 | 9.96 | 32.31 | 52.37 | 3.220 | 25.514 |
| 700 | 1.121 | 9.95 | 10.02 | 32.38 | 52.54 | 3.744 | 25.744 |
| 800 | 1.121 | 9.98 | 10.05 | 32.42 | 52.65 | 4.270 | 25.945 |
| 900 | 1.121 | 10.01 | 10.07 | 32.45 | 52.73 | 4.797 | 26.130 |
| 1000 | 1.121 | 10.02 | 10.09 | 32.47 | 52.78 | 5.325 | 26.305 |

Under 30 K the mesh is too coarse for the few modes that count.

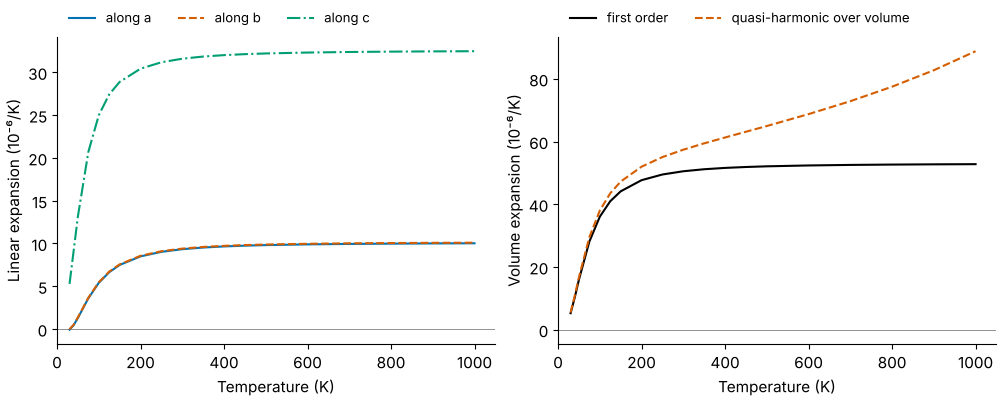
The coefficients of thermal expansion of ordering F3-43, along the conventional cell's axes to first order (left) and of its volume (right). The quasi-harmonic curve ends where its least free energy leaves the volumes in the fit, or at 1,000 K.

#### The quasi-harmonic approximation over volume

At each of these volumes the cell's shape and the atoms were relaxed in the static potential, and the phonons were calculated again. Energies are in meV per atom, the static one being measured from the static minimum.

| Change (%) | Volume (Å³/atom) | Static energy | Static pressure (GPa) | Lowest mode (THz) | Mean (THz) | Phonons' free energy at 0 K | 300 K | 600 K | 900 K | In the fit |
| --- | --- | --- | --- | --- | --- | --- | --- | --- | --- | --- |
| −3.5 | 20.574 | 3.57 | 1.583 | 0.27 | 4.519 | 28.03 | −32.41 | −175.35 | −358.21 | yes |
| −2.0 | 20.894 | 1.13 | 0.868 | 0.27 | 4.438 | 27.53 | −33.79 | −178.00 | −362.16 | yes |
| −1.0 | 21.107 | 0.28 | 0.422 | 0.26 | 4.385 | 27.20 | −34.72 | −179.79 | −364.82 | yes |
| 0.0 | 21.321 | 0.00 | 0.000 | 0.26 | 4.334 | 26.88 | −35.64 | −181.57 | −367.47 | yes |
| 1.0 | 21.534 | 0.27 | −0.401 | 0.26 | 4.283 | 26.57 | −36.54 | −183.32 | −370.08 | yes |
| 2.0 | 21.747 | 1.06 | −0.782 | 0.26 | 4.233 | 26.26 | −37.46 | −185.09 | −372.72 | yes |
| 3.5 | 22.067 | 3.16 | −1.319 | 0.25 | 4.160 | 25.80 | −38.84 | −187.76 | −376.70 | yes |
| 5.0 | 22.387 | 6.30 | −1.823 | 0.25 | 4.087 | 25.36 | −40.21 | −190.42 | −380.67 | yes |
| 7.0 | 22.813 | 11.99 | −2.444 | 0.24 | 3.988 | 24.74 | −42.22 | −194.34 | −386.51 | yes |
| 9.5 | 23.346 | 21.30 | −3.131 | 0.23 | 3.862 | 23.96 | −44.94 | −199.64 | −394.42 | yes |

The static energy is fitted by a third-order Birch–Murnaghan curve, which gives the calculated pressures within 0.02 GPa, and the phonons' free energy by a parabola, which misses it at 300 K by at most 0.096 meV per atom. Their sum F is least at the equilibrium volume. There B = V·∂²F/∂V², α = (∂s/∂V)/B with s the entropy, and Cp = Cv + T·V·B·α².

| T (K) | Volume (Å³/atom) | B (GPa) | α volume (10⁻⁶/K) | The same to first order | Cp (J/(K mol of atoms)) |
| --- | --- | --- | --- | --- | --- |
| 0 | 21.4468 | 40.4 | 0.0 | 0.0 | 0.000 |
| 50 | 21.4524 | 40.2 | 16.7 | 15.9 | 9.139 |
| 75 | 21.4649 | 40.0 | 29.5 | 28.1 | 14.234 |
| 100 | 21.4836 | 39.8 | 38.0 | 36.0 | 17.587 |
| 125 | 21.5057 | 39.5 | 43.5 | 41.0 | 19.743 |
| 150 | 21.5300 | 39.2 | 47.2 | 44.1 | 21.165 |
| 200 | 21.5834 | 38.6 | 52.0 | 47.7 | 22.836 |
| 250 | 21.6416 | 38.0 | 55.0 | 49.5 | 23.750 |
| 300 | 21.7025 | 37.3 | 57.4 | 50.5 | 24.321 |
| 350 | 21.7663 | 36.7 | 59.4 | 51.2 | 24.722 |
| 400 | 21.8314 | 36.0 | 61.3 | 51.6 | 25.030 |
| 450 | 21.9000 | 35.4 | 63.1 | 51.9 | 25.287 |
| 500 | 21.9700 | 34.7 | 64.9 | 52.1 | 25.513 |
| 600 | 22.1176 | 33.3 | 68.7 | 52.4 | 25.928 |
| 700 | 22.2742 | 31.9 | 72.9 | 52.5 | 26.336 |
| 800 | 22.4426 | 30.5 | 77.5 | 52.6 | 26.771 |
| 900 | 22.6227 | 28.9 | 82.7 | 52.7 | 27.257 |
| 1000 | 22.8174 | 27.4 | 88.8 | 52.8 | 27.818 |

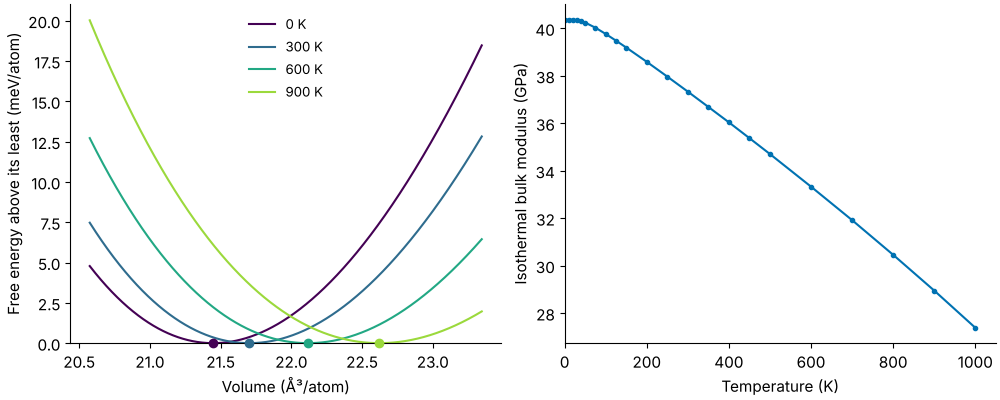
The fitted quasi-harmonic free energy of ordering F3-43 against volume, each curve measured from its own lowest value, with a dot on each minimum that lies inside the range (left). The bulk modulus is the curvature at the minimum (right).

#### Error bars

The first-order calculation was repeated with a supercell of 240 atoms, a mesh of 8×8×2 and strains of ±1.0%. Its lowest mode is 0.14 THz. At 300 K the two runs give the following.

| Run | α along a (10⁻⁶/K) | along b | along c | α volume | γ = αBV/Cv | Static B (GPa) | Cp (J/(K mol of atoms)) | Entropy (J/(K mol of atoms)) |
| --- | --- | --- | --- | --- | --- | --- | --- | --- |
| Main | 9.33 | 9.40 | 31.59 | 50.52 | 1.12 | 41.09 | 24.20 | 37.59 |
| Repeated | 9.45 | 9.49 | 31.77 | 50.90 | 1.13 | 41.13 | 24.21 | 37.58 |

The fit over volume was repeated without an outer volume.

| Fit | B (GPa) | α volume (10⁻⁶/K) |
| --- | --- | --- |
| All volumes | 37.33 | 57.40 |
| Without the smallest | 36.97 | 57.20 |
| Without the largest | 37.95 | 56.01 |

The potential was tested against r²SCAN+rVV10 in a cell of 60 atoms of ordering F3-43, at rest and with every atom moved at random by about 0.06 Å along each axis, one way and then the opposite way. The part of the forces that changes sign is harmonic, and the part that keeps its sign is anharmonic.

| Part | DFT's rms force (eV/Å) | The potential's over DFT's, by least squares | Rms miss |
| --- | --- | --- | --- |
| Harmonic | 0.5565 | 1.04 | 4% |
| Anharmonic | 0.1425 | 1.02 | 3% |

Scaling each set of constants to match DFT gives a further row. The expansion goes as the cubic constants over the square of the harmonic ones, γ as their plain ratio, B as the harmonic ones, and the entropy as −1.5R times their logarithm.

| Value | Source | Arithmetic | Change |
| --- | --- | --- | --- |
| Volume expansion, first order (10⁻⁶/K) | supercell, mesh and strain | 50.90 − 50.52 | 0.38 |
| Volume expansion, first order (10⁻⁶/K) | the two theories | 57.40 − 50.52 | 6.88 |
| Volume expansion, first order (10⁻⁶/K) | the overall force ratio to DFT | 50.52 × (1.04²/1.02 − 1) | 3.05 |
| Volume expansion, quasi-harmonic over volume (10⁻⁶/K) | the two theories | 50.52 − 57.40 | −6.88 |
| Volume expansion, quasi-harmonic over volume (10⁻⁶/K) | the fit's range | 56.01 − 57.40 | −1.39 |
| Volume expansion, quasi-harmonic over volume (10⁻⁶/K) | the overall force ratio to DFT | 57.40 × (1.04²/1.02 − 1) | 3.47 |
| Grüneisen parameter, αBV/Cv | supercell, mesh and strain | 1.13 − 1.12 | 0.01 |
| Grüneisen parameter, αBV/Cv | the two theories | 6.88 × 0.0222, which is BV/Cv in 10⁶ K | 0.15 |
| Grüneisen parameter, αBV/Cv | the overall force ratio to DFT | 1.12 × (1.04/1.02 − 1) | 0.02 |
| Cp (J/(K mol of atoms)) | supercell, mesh and strain | 24.21 − 24.20 | 0.01 |
| Cp (J/(K mol of atoms)) | the expansion's bar | 2 × 7.54/50.52 × 0.40, which is Cp − Cv | 0.12 |
| Vibrational entropy (J/(K mol of atoms)) | supercell, mesh and strain | 37.58 − 37.59 | −0.01 |
| Vibrational entropy (J/(K mol of atoms)) | the overall force ratio to DFT | 1.5R × ln 1.04 | 0.49 |
| Static bulk modulus (GPa) | supercell, mesh and strain | 41.13 − 41.09 | 0.04 |
| Static bulk modulus (GPa) | the overall force ratio to DFT | 41.09 × (1/1.04 − 1) | −1.58 |
| Bulk modulus, quasi-harmonic over volume (GPa) | the fit's range | 37.95 − 37.33 | 0.62 |
| Bulk modulus, quasi-harmonic over volume (GPa) | the overall force ratio to DFT | 37.33 × (1/1.04 − 1) | −1.44 |

A value's bar is the root of the sum of the squares of its changes, and at least one in the last place that is printed.

### Ordering F3-9

The ordering (P1, 60 atoms) was taken from DFT and relaxed again in the learned potential, since phonons need a structure at rest in the forces that are used. Its volume went from 21.091 to 21.345 Å³ per atom, a change of 1.2%, and the furthest that an atom moved within the cell was 0.033 Å. The conventional cell is then a = 7.111, b = 7.111 and c = 29.242 Å, with α = 90.0°, β = 90.0° and γ = 120.0°.

The force constants come from moving each of the 60 atoms of the primitive cell by ±0.02 Å along three axes, in a supercell of 420 atoms whose shortest repeat is 18.8 Å. On a mesh of 10×10×2 wave vectors, which avoids Γ, the frequencies reach 8.77 THz and average 4.35 THz. The lowest is 0.27 THz, so none is imaginary.

The mesh's modes are spread as follows, per atom of the crystal. Each mode is divided among the elements by their shares of its kinetic energy.

| Frequency (THz) | All | Na | Zn | As | Se |
| --- | --- | --- | --- | --- | --- |
| 0.00 to 0.29 | 0.0007 | 0.0000 | 0.0003 | 0.0002 | 0.0002 |
| 0.29 to 0.58 | 0.0035 | 0.0003 | 0.0015 | 0.0009 | 0.0009 |
| 0.58 to 0.88 | 0.0085 | 0.0006 | 0.0037 | 0.0020 | 0.0022 |
| 0.88 to 1.17 | 0.0222 | 0.0014 | 0.0101 | 0.0051 | 0.0056 |
| 1.17 to 1.46 | 0.0653 | 0.0036 | 0.0372 | 0.0122 | 0.0123 |
| 1.46 to 1.75 | 0.1403 | 0.0060 | 0.0780 | 0.0292 | 0.0272 |
| 1.75 to 2.05 | 0.1548 | 0.0062 | 0.0785 | 0.0386 | 0.0315 |
| 2.05 to 2.34 | 0.1867 | 0.0079 | 0.1060 | 0.0353 | 0.0374 |
| 2.34 to 2.63 | 0.1708 | 0.0066 | 0.1058 | 0.0267 | 0.0317 |
| 2.63 to 2.92 | 0.1320 | 0.0092 | 0.0686 | 0.0219 | 0.0324 |
| 2.92 to 3.21 | 0.1343 | 0.0088 | 0.0739 | 0.0207 | 0.0309 |
| 3.21 to 3.51 | 0.0263 | 0.0031 | 0.0140 | 0.0053 | 0.0039 |
| 3.51 to 3.80 | 0.1383 | 0.0907 | 0.0270 | 0.0091 | 0.0115 |
| 3.80 to 4.09 | 0.1787 | 0.1009 | 0.0374 | 0.0151 | 0.0252 |
| 4.09 to 4.38 | 0.1707 | 0.0901 | 0.0256 | 0.0145 | 0.0405 |
| 4.38 to 4.68 | 0.2577 | 0.0953 | 0.0552 | 0.0130 | 0.0941 |
| 4.68 to 4.97 | 0.1933 | 0.0530 | 0.0541 | 0.0125 | 0.0737 |
| 4.97 to 5.26 | 0.1445 | 0.0488 | 0.0396 | 0.0187 | 0.0375 |
| 5.26 to 5.55 | 0.1680 | 0.0283 | 0.0606 | 0.0222 | 0.0570 |
| 5.55 to 5.85 | 0.0912 | 0.0168 | 0.0362 | 0.0136 | 0.0246 |
| 5.85 to 6.14 | 0.0682 | 0.0082 | 0.0307 | 0.0206 | 0.0087 |
| 6.14 to 6.43 | 0.0947 | 0.0062 | 0.0443 | 0.0389 | 0.0053 |
| 6.43 to 6.72 | 0.0375 | 0.0022 | 0.0171 | 0.0168 | 0.0013 |
| 6.72 to 7.01 | 0.0480 | 0.0018 | 0.0225 | 0.0215 | 0.0021 |
| 7.01 to 7.31 | 0.0458 | 0.0011 | 0.0219 | 0.0219 | 0.0010 |
| 7.31 to 7.60 | 0.0480 | 0.0009 | 0.0237 | 0.0230 | 0.0005 |
| 7.60 to 7.89 | 0.0437 | 0.0008 | 0.0211 | 0.0215 | 0.0003 |
| 7.89 to 8.18 | 0.0417 | 0.0003 | 0.0205 | 0.0207 | 0.0001 |
| 8.18 to 8.48 | 0.0857 | 0.0005 | 0.0401 | 0.0448 | 0.0002 |
| 8.48 to 8.77 | 0.0990 | 0.0006 | 0.0447 | 0.0534 | 0.0002 |

#### Heat capacity and entropy

With x = hν/kT, a mode adds k·x²eˣ/(eˣ − 1)² to the heat capacity, k[x/(eˣ − 1) − ln(1 − e⁻ˣ)] to the entropy, and hν/2 + kT ln(1 − e⁻ˣ) to the free energy. These are averaged over the mesh, and given per atom. The mean square frequency is 22.81 THz², which corresponds to a Debye temperature of (h/k)·√(5⟨ν²⟩/3) = 296 K.

| T (K) | Free energy (meV) | Energy (meV) | Entropy (k) | Cv (k) | Cv (J/(g K)) |
| --- | --- | --- | --- | --- | --- |
| 0 | 26.97 | 26.97 | 0.0000 | 0.0000 | 0.0000 |
| 30 | 26.84 | 27.34 | 0.1936 | 0.4765 | 0.0644 |
| 40 | 26.60 | 27.88 | 0.3729 | 0.7853 | 0.1061 |
| 50 | 26.19 | 28.69 | 0.5807 | 1.0845 | 0.1466 |
| 75 | 24.33 | 31.72 | 1.1428 | 1.6917 | 0.2286 |
| 100 | 21.28 | 35.83 | 1.6884 | 2.0911 | 0.2826 |
| 125 | 17.10 | 40.63 | 2.1846 | 2.3465 | 0.3171 |
| 150 | 11.90 | 45.87 | 2.6281 | 2.5133 | 0.3396 |
| 200 | −1.10 | 57.16 | 3.3807 | 2.7049 | 0.3655 |
| 250 | −17.03 | 69.05 | 3.9960 | 2.8040 | 0.3789 |
| 300 | −35.39 | 81.27 | 4.5127 | 2.8610 | 0.3866 |
| 350 | −55.82 | 93.68 | 4.9566 | 2.8966 | 0.3914 |
| 400 | −78.03 | 106.21 | 5.3450 | 2.9202 | 0.3946 |
| 450 | −101.81 | 118.83 | 5.6900 | 2.9366 | 0.3968 |
| 500 | −127.01 | 131.51 | 6.0000 | 2.9484 | 0.3984 |
| 600 | −181.11 | 156.99 | 6.5391 | 2.9640 | 0.4005 |
| 700 | −239.48 | 182.58 | 6.9967 | 2.9734 | 0.4018 |
| 800 | −301.52 | 208.23 | 7.3942 | 2.9796 | 0.4026 |
| 900 | −366.78 | 233.92 | 7.7454 | 2.9839 | 0.4032 |
| 1000 | −434.90 | 259.65 | 8.0600 | 2.9869 | 0.4036 |

#### Stiffness

The cell was strained by ±0.6% in each of the six Voigt directions, with shears as engineering strains, and its atoms were relaxed each time. x, y and z are the Cartesian axes in which the conventional cell's unit vectors are a = (1.000, 0.000, 0.000), b = (−0.500, 0.866, 0.000), c = (−0.001, −0.001, 1.000). Stresses are in GPa, and positive in tension.

| Strain | xx | yy | zz | yz | xz | xy | Energy (meV/atom) | Largest shift (Å) |
| --- | --- | --- | --- | --- | --- | --- | --- | --- |
| +xx | 0.685 | 0.251 | 0.104 | 0.000 | 0.005 | −0.001 | 0.277 | 0.014 |
| −xx | −0.703 | −0.263 | −0.106 | 0.000 | −0.006 | 0.001 | 0.280 | 0.015 |
| +yy | 0.253 | 0.681 | 0.104 | 0.000 | −0.005 | −0.001 | 0.276 | 0.014 |
| −yy | −0.261 | −0.704 | −0.106 | 0.000 | 0.006 | 0.000 | 0.282 | 0.015 |
| +zz | 0.102 | 0.102 | 0.341 | 0.000 | 0.000 | 0.000 | 0.139 | 0.008 |
| −zz | −0.108 | −0.108 | −0.350 | 0.000 | 0.000 | 0.000 | 0.141 | 0.008 |
| +yz | −0.001 | 0.000 | −0.002 | 0.114 | 0.000 | −0.006 | 0.048 | 0.004 |
| −yz | 0.000 | 0.000 | −0.002 | −0.114 | 0.000 | 0.006 | 0.048 | 0.004 |
| +xz | 0.005 | −0.006 | −0.002 | 0.000 | 0.114 | 0.000 | 0.048 | 0.005 |
| −xz | −0.006 | 0.006 | −0.002 | 0.000 | −0.115 | 0.000 | 0.048 | 0.005 |
| +xy | −0.003 | 0.000 | 0.000 | −0.006 | 0.000 | 0.218 | 0.087 | 0.014 |
| −xy | −0.001 | 0.001 | 0.000 | 0.005 | 0.000 | −0.218 | 0.089 | 0.014 |

Each column of the stiffness is the difference between two such stresses over 0.012. So C₁₁ = (0.685 − (−0.703))/0.012 = 115.6 GPa. Making the matrix symmetric and giving it the relaxed structure's symmetry changes no entry by more than 0.1 GPa.

| C (GPa) | xx | yy | zz | yz | xz | xy |
| --- | --- | --- | --- | --- | --- | --- |
| xx | 115.6 | 42.8 | 17.5 | −0.1 | 0.9 | −0.1 |
| yy | 42.8 | 115.4 | 17.5 | 0.0 | −1.0 | −0.1 |
| zz | 17.5 | 17.5 | 57.5 | 0.1 | 0.0 | 0.0 |
| yz | −0.1 | 0.0 | 0.1 | 19.1 | 0.0 | −0.9 |
| xz | 0.9 | −1.0 | 0.0 | 0.0 | 19.1 | 0.0 |
| xy | −0.1 | −0.1 | 0.0 | −0.9 | 0.0 | 36.4 |

Its least eigenvalue is 19.0 GPa, so it resists every strain. Its inverse is the compliance S, and one over the sum of S's upper left nine entries is the static bulk modulus under even pressure, 41.8 GPa.

#### Grüneisen parameters

The force constants were calculated again in each of the twelve strained cells. A mode with eigenvector e and angular frequency ω then has γᵢ = −⟨e|∂D/∂εᵢ|e⟩/(2ω²) = −∂ln ω/∂εᵢ, where D is the dynamical matrix, and its volume parameter is the mean of γ along x, y and z. The optical modes at Γ are these. Each tensor is given the relaxed structure's symmetry, since a supercell can have less. Modes within 0.005 THz share their mean. No separate long-range electric term is added to the phonons, so the splitting of longitudinal from transverse optical modes is missing at Γ and rough near it.

| Mode | THz | Mostly | γ xx | γ yy | γ zz | γ volume |
| --- | --- | --- | --- | --- | --- | --- |
| 4 | 0.65 | Zn 44% | 0.90 | 0.88 | 3.16 | 1.65 |
| 5 | 0.65 | Zn 44% | 0.90 | 0.88 | 3.16 | 1.65 |
| 6 | 0.67 | Zn 43% | 0.80 | 0.87 | 3.25 | 1.64 |
| 7 | 0.67 | Zn 43% | 0.80 | 0.87 | 3.25 | 1.64 |
| 8 | 1.11 | Zn 49% | 0.74 | 0.76 | 2.13 | 1.21 |
| 9 | 1.12 | Zn 46% | 1.18 | 1.23 | 2.59 | 1.67 |
| 10 | 1.14 | Zn 48% | 1.34 | 1.31 | 4.55 | 2.40 |
| 11 | 1.14 | Zn 48% | 1.34 | 1.31 | 4.55 | 2.40 |
| 12 | 1.35 | Zn 41% | −0.17 | −0.14 | 0.29 | −0.01 |
| 13 | 1.35 | Zn 41% | −0.17 | −0.14 | 0.29 | −0.01 |
| 14 | 1.50 | Zn 80% | 0.56 | 0.45 | −3.07 | −0.69 |
| 15 | 1.51 | Zn 80% | 0.26 | 0.10 | −3.36 | −1.00 |
| 16 | 1.64 | Zn 46% | 0.37 | 0.37 | 1.64 | 0.79 |
| 17 | 1.64 | Zn 46% | 0.37 | 0.37 | 1.64 | 0.79 |
| 18 | 1.68 | Zn 62% | 1.04 | 1.04 | 1.88 | 1.32 |
| 19 | 1.69 | Zn 46% | 0.44 | 0.25 | 1.58 | 0.75 |
| 20 | 1.70 | Zn 46% | 0.14 | 0.37 | 1.53 | 0.68 |
| 21 | 1.87 | Zn 45% | 0.49 | 0.50 | 1.64 | 0.88 |
| 22 | 1.89 | Zn 44% | 0.48 | 0.45 | 1.65 | 0.86 |
| 23 | 2.05 | Zn 77% | 1.47 | 1.47 | 0.41 | 1.12 |
| 24 | 2.06 | Zn 65% | −0.58 | −0.53 | 1.82 | 0.24 |
| 25 | 2.07 | As 51% | −1.00 | −0.99 | 0.86 | −0.38 |
| 26 | 2.08 | Zn 52% | −1.04 | −0.94 | 1.61 | −0.13 |
| 27 | 2.14 | Zn 60% | −0.08 | −0.08 | −0.90 | −0.35 |
| 28 | 2.14 | Zn 60% | −0.08 | −0.08 | −0.90 | −0.35 |
| 29 | 2.19 | As 48% | −0.75 | −0.81 | 0.97 | −0.20 |
| 30 | 2.20 | Zn 61% | −0.02 | 0.02 | −0.43 | −0.14 |
| 31 | 2.20 | Zn 59% | −0.02 | 0.02 | −0.43 | −0.14 |
| 32 | 2.22 | Zn 46% | −0.94 | −0.91 | 1.20 | −0.22 |
| 33 | 2.25 | As 46% | −0.81 | −0.82 | 1.03 | −0.20 |
| 34 | 2.28 | Zn 44% | −0.64 | −0.62 | 1.21 | −0.02 |
| 35 | 2.31 | Zn 67% | −0.05 | −0.03 | 0.19 | 0.04 |
| 36 | 2.32 | Zn 80% | −1.18 | −1.15 | 0.33 | −0.67 |
| 37 | 2.36 | Zn 75% | −0.53 | −0.54 | 0.36 | −0.24 |
| 38 | 2.36 | Zn 50% | −0.53 | −0.54 | 0.36 | −0.24 |
| 39 | 2.44 | Zn 75% | −0.42 | −0.45 | 1.35 | 0.16 |
| 40 | 2.48 | Zn 62% | 0.29 | 0.35 | −0.02 | 0.21 |
| 41 | 2.48 | Zn 51% | 0.29 | 0.35 | −0.02 | 0.21 |
| 42 | 2.51 | Zn 53% | 0.17 | 0.28 | −0.03 | 0.14 |
| 43 | 2.53 | Zn 63% | 0.48 | 0.41 | 0.19 | 0.36 |
| 44 | 2.57 | Zn 65% | 0.18 | 0.18 | 0.22 | 0.19 |
| 45 | 2.57 | Zn 65% | 0.18 | 0.18 | 0.22 | 0.19 |
| 46 | 2.63 | Zn 73% | 0.63 | 0.62 | 0.40 | 0.55 |
| 47 | 2.63 | Zn 73% | 0.63 | 0.62 | 0.40 | 0.55 |
| 48 | 2.66 | Se 61% | 0.12 | 0.00 | 0.51 | 0.21 |
| 49 | 2.72 | Zn 59% | 0.38 | 0.38 | 0.33 | 0.36 |
| 50 | 2.75 | Zn 57% | 0.25 | 0.24 | 0.18 | 0.22 |
| 51 | 2.86 | Zn 38% | 0.32 | 0.28 | 1.13 | 0.58 |
| 52 | 2.96 | Zn 62% | 0.45 | 0.46 | 0.61 | 0.51 |
| 53 | 2.96 | Zn 62% | 0.45 | 0.46 | 0.61 | 0.51 |
| 54 | 3.02 | Zn 51% | 0.32 | 0.31 | 0.66 | 0.43 |
| 55 | 3.02 | Zn 50% | 0.32 | 0.32 | 0.67 | 0.43 |
| 56 | 3.12 | Zn 71% | 0.57 | 0.71 | 1.20 | 0.83 |
| 57 | 3.18 | Zn 70% | 0.83 | 0.83 | 0.66 | 0.77 |
| 58 | 3.19 | Zn 70% | 0.83 | 0.83 | 0.66 | 0.77 |
| 59 | 3.19 | Zn 75% | 0.02 | 0.00 | 0.28 | 0.10 |
| 60 | 3.23 | Zn 69% | 0.12 | 0.12 | 0.68 | 0.31 |
| 61 | 3.24 | Zn 69% | 0.02 | 0.01 | 0.28 | 0.10 |
| 62 | 3.24 | Zn 69% | 0.02 | 0.01 | 0.28 | 0.10 |
| 63 | 3.45 | Zn 62% | 0.54 | 0.62 | 0.80 | 0.66 |
| 64 | 3.49 | Zn 60% | 0.61 | 0.52 | 0.73 | 0.62 |
| 65 | 3.60 | Na 86% | 2.40 | 1.40 | 4.18 | 2.66 |
| 66 | 3.62 | Na 84% | 1.28 | 2.30 | 4.07 | 2.55 |
| 67 | 3.81 | Na 80% | 1.45 | 1.53 | 3.64 | 2.20 |
| 68 | 3.81 | Na 82% | 1.45 | 1.53 | 3.64 | 2.20 |
| 69 | 3.82 | Na 79% | 1.93 | 0.96 | 3.50 | 2.13 |
| 70 | 3.83 | Na 84% | 0.94 | 1.98 | 3.73 | 2.22 |
| 71 | 3.84 | Na 80% | 1.93 | 0.87 | 3.66 | 2.16 |
| 72 | 3.84 | Na 79% | 1.07 | 1.81 | 2.89 | 1.92 |
| 73 | 3.86 | Zn 52% | 0.60 | 0.52 | 1.79 | 0.97 |
| 74 | 3.90 | Zn 65% | 0.58 | 0.53 | 1.58 | 0.90 |
| 75 | 3.91 | Na 74% | 2.07 | 1.94 | 2.57 | 2.19 |
| 76 | 3.96 | Na 73% | 1.41 | 1.62 | 1.91 | 1.65 |
| 77 | 3.97 | Na 73% | 1.72 | 1.63 | 1.76 | 1.70 |
| 78 | 4.02 | Se 35% | 1.21 | 1.22 | 1.38 | 1.27 |
| 79 | 4.02 | Na 71% | 1.21 | 1.22 | 1.38 | 1.27 |
| 80 | 4.05 | Na 79% | 1.76 | 1.76 | 2.02 | 1.85 |
| 81 | 4.12 | Na 62% | 1.83 | 1.95 | 2.18 | 1.99 |
| 82 | 4.17 | Na 71% | 1.84 | 1.82 | 2.16 | 1.94 |
| 83 | 4.17 | Na 69% | 1.84 | 1.82 | 2.16 | 1.94 |
| 84 | 4.19 | Na 66% | 1.66 | 1.70 | 2.45 | 1.94 |
| 85 | 4.23 | Na 83% | 1.75 | 1.60 | 2.70 | 2.02 |
| 86 | 4.24 | Se 40% | 1.09 | 1.05 | 1.63 | 1.25 |
| 87 | 4.27 | Na 44% | 1.27 | 1.38 | 2.01 | 1.56 |
| 88 | 4.31 | Na 66% | 1.70 | 1.69 | 1.49 | 1.63 |
| 89 | 4.32 | Na 66% | 1.70 | 1.69 | 1.49 | 1.63 |
| 90 | 4.36 | Na 58% | 2.16 | 1.80 | 2.00 | 1.99 |
| 91 | 4.38 | Na 55% | 1.57 | 2.12 | 2.17 | 1.95 |
| 92 | 4.39 | Se 44% | 1.37 | 1.20 | 1.19 | 1.25 |
| 93 | 4.41 | Na 76% | 2.04 | 2.05 | 1.75 | 1.95 |
| 94 | 4.41 | Se 47% | 2.04 | 2.05 | 1.75 | 1.95 |
| 95 | 4.42 | Na 72% | 2.04 | 2.05 | 1.75 | 1.95 |
| 96 | 4.42 | Se 46% | 2.04 | 2.05 | 1.75 | 1.95 |
| 97 | 4.51 | Na 53% | 1.86 | 1.88 | 2.34 | 2.02 |
| 98 | 4.51 | Na 55% | 1.86 | 1.88 | 2.34 | 2.02 |
| 99 | 4.52 | Na 44% | 1.86 | 1.88 | 2.34 | 2.02 |
| 100 | 4.52 | Na 45% | 1.86 | 1.88 | 2.34 | 2.02 |
| 101 | 4.55 | Na 87% | 1.98 | 1.73 | 3.09 | 2.26 |
| 102 | 4.56 | Na 88% | 2.02 | 1.91 | 2.89 | 2.27 |
| 103 | 4.63 | Se 48% | 2.60 | 2.71 | 1.28 | 2.20 |
| 104 | 4.63 | Zn 45% | 2.60 | 2.71 | 1.28 | 2.20 |
| 105 | 4.65 | Na 42% | 2.47 | 2.49 | 1.50 | 2.15 |
| 106 | 4.65 | Se 49% | 2.47 | 2.49 | 1.50 | 2.15 |
| 107 | 4.65 | Se 49% | 2.47 | 2.49 | 1.50 | 2.15 |
| 108 | 4.73 | Se 50% | 1.21 | 1.13 | 1.07 | 1.14 |
| 109 | 4.79 | Se 69% | 1.15 | 1.18 | 1.30 | 1.21 |
| 110 | 4.80 | Se 63% | 1.15 | 1.18 | 1.30 | 1.21 |
| 111 | 4.82 | Zn 66% | 1.60 | 1.67 | 0.73 | 1.33 |
| 112 | 4.82 | Zn 65% | 1.60 | 1.67 | 0.73 | 1.33 |
| 113 | 4.88 | Se 36% | 1.47 | 2.13 | 1.21 | 1.60 |
| 114 | 4.89 | Zn 60% | 1.25 | 1.26 | 1.05 | 1.19 |
| 115 | 4.90 | Zn 59% | 1.25 | 1.26 | 1.05 | 1.19 |
| 116 | 4.90 | Se 64% | 1.59 | 1.71 | 1.43 | 1.58 |
| 117 | 4.91 | Se 52% | 1.59 | 1.71 | 1.43 | 1.58 |
| 118 | 4.93 | Zn 61% | 1.29 | 1.25 | 0.97 | 1.17 |
| 119 | 4.94 | Zn 49% | 1.29 | 1.25 | 0.97 | 1.17 |
| 120 | 4.96 | Se 57% | 1.99 | 2.11 | 1.22 | 1.77 |
| 121 | 4.98 | Se 61% | 1.85 | 1.82 | 1.68 | 1.78 |
| 122 | 4.99 | Se 48% | 1.87 | 1.94 | 1.54 | 1.78 |
| 123 | 5.01 | Zn 47% | 1.79 | 1.64 | 0.73 | 1.39 |
| 124 | 5.13 | Na 32% | 1.46 | 1.66 | 1.43 | 1.51 |
| 125 | 5.17 | Se 59% | 2.15 | 2.14 | 1.60 | 1.96 |
| 126 | 5.17 | Se 59% | 2.15 | 2.14 | 1.60 | 1.96 |
| 127 | 5.19 | Na 39% | 1.78 | 2.09 | 1.70 | 1.86 |
| 128 | 5.26 | Se 69% | 2.46 | 2.35 | 1.31 | 2.04 |
| 129 | 5.27 | Se 66% | 2.46 | 2.35 | 1.31 | 2.04 |
| 130 | 5.29 | Se 54% | 2.02 | 1.79 | 1.01 | 1.61 |
| 131 | 5.31 | Se 65% | 2.36 | 2.37 | 1.44 | 2.05 |
| 132 | 5.31 | Se 65% | 2.36 | 2.37 | 1.44 | 2.05 |
| 133 | 5.36 | Zn 67% | 0.87 | 0.75 | 0.94 | 0.85 |
| 134 | 5.38 | Zn 65% | 0.53 | 0.51 | 1.63 | 0.89 |
| 135 | 5.38 | Zn 65% | 0.53 | 0.51 | 1.63 | 0.89 |
| 136 | 5.42 | Zn 62% | 0.62 | 0.60 | 1.47 | 0.90 |
| 137 | 5.43 | Zn 63% | 0.73 | 0.70 | 1.73 | 1.05 |
| 138 | 5.43 | Zn 62% | 0.73 | 0.70 | 1.73 | 1.05 |
| 139 | 5.51 | Zn 50% | 2.21 | 1.78 | 0.60 | 1.53 |
| 140 | 5.52 | Se 51% | 2.33 | 1.93 | 0.65 | 1.64 |
| 141 | 5.59 | Zn 58% | 1.65 | 1.40 | 0.77 | 1.27 |
| 142 | 5.94 | Zn 50% | 1.16 | 1.07 | 1.00 | 1.08 |
| 143 | 6.22 | Na 65% | 1.10 | 1.16 | 1.08 | 1.11 |
| 144 | 6.26 | Na 65% | 1.03 | 1.03 | 0.91 | 0.99 |
| 145 | 6.37 | Zn 36% | 1.14 | 1.07 | 0.85 | 1.02 |
| 146 | 6.52 | As 45% | 1.09 | 1.16 | 0.81 | 1.02 |
| 147 | 6.54 | As 85% | 1.59 | 1.58 | 0.39 | 1.19 |
| 148 | 6.54 | As 52% | 1.59 | 1.58 | 0.39 | 1.19 |
| 149 | 6.55 | As 71% | 1.49 | 1.47 | 0.55 | 1.17 |
| 150 | 6.58 | As 51% | 1.24 | 1.32 | 0.65 | 1.07 |
| 151 | 6.59 | As 96% | 1.97 | 1.99 | 0.21 | 1.39 |
| 152 | 6.59 | As 96% | 1.97 | 1.99 | 0.21 | 1.39 |
| 153 | 6.60 | As 97% | 1.97 | 2.00 | 0.21 | 1.39 |
| 154 | 6.60 | As 96% | 1.97 | 2.00 | 0.21 | 1.39 |
| 155 | 6.68 | Zn 89% | 1.71 | 1.68 | 0.43 | 1.27 |
| 156 | 6.68 | Zn 90% | 1.71 | 1.68 | 0.43 | 1.27 |
| 157 | 6.71 | Zn 89% | 1.65 | 1.63 | 0.48 | 1.25 |
| 158 | 6.72 | Zn 89% | 1.66 | 1.65 | 0.50 | 1.27 |
| 159 | 6.76 | Zn 51% | 1.49 | 1.33 | 0.56 | 1.13 |
| 160 | 6.78 | Zn 79% | 1.34 | 1.35 | 0.76 | 1.15 |
| 161 | 6.79 | Zn 69% | 1.37 | 1.25 | 0.69 | 1.10 |
| 162 | 6.85 | As 52% | 1.59 | 1.42 | 0.51 | 1.17 |
| 163 | 6.87 | Zn 49% | 0.38 | 0.46 | 1.15 | 0.66 |
| 164 | 6.91 | Zn 50% | 0.82 | 0.69 | 0.79 | 0.77 |
| 165 | 7.09 | Zn 53% | 0.45 | 0.41 | 1.16 | 0.67 |
| 166 | 7.16 | As 54% | 1.09 | 1.49 | 0.48 | 1.02 |
| 167 | 7.35 | As 52% | 1.59 | 1.70 | 0.25 | 1.18 |
| 168 | 7.67 | As 54% | 1.57 | 1.68 | 0.16 | 1.14 |
| 169 | 8.16 | Zn 53% | 1.73 | 1.73 | −0.31 | 1.05 |
| 170 | 8.16 | Zn 53% | 1.73 | 1.73 | −0.31 | 1.05 |
| 171 | 8.45 | As 60% | 1.88 | 1.89 | −0.16 | 1.21 |
| 172 | 8.46 | As 60% | 1.89 | 1.88 | −0.16 | 1.21 |
| 173 | 8.48 | Zn 52% | 2.07 | 2.07 | −0.07 | 1.36 |
| 174 | 8.48 | Zn 52% | 2.07 | 2.07 | −0.07 | 1.36 |
| 175 | 8.52 | Zn 52% | 2.07 | 2.08 | −0.10 | 1.35 |
| 176 | 8.52 | Zn 52% | 2.07 | 2.08 | −0.10 | 1.35 |
| 177 | 8.76 | As 60% | 2.23 | 2.23 | 0.00 | 1.49 |
| 178 | 8.76 | As 60% | 2.23 | 2.23 | 0.00 | 1.49 |
| 179 | 8.77 | As 60% | 2.23 | 2.23 | 0.00 | 1.49 |
| 180 | 8.77 | As 60% | 2.23 | 2.23 | 0.00 | 1.49 |

Over the whole mesh, with the branches numbered by frequency at each wave vector:

| Branch | Range (THz) | Mean γ | Its standard deviation | Heat capacity at 300 K (k) | Mostly |
| --- | --- | --- | --- | --- | --- |
| 1 | 0.27 to 1.39 | 0.12 | 0.83 | 0.997 | Zn 53% |
| 2 | 0.27 to 1.43 | −0.08 | 0.64 | 0.997 | Zn 57% |
| 3 | 0.45 to 1.50 | 0.19 | 0.51 | 0.997 | Zn 52% |
| 4 | 0.54 to 1.53 | 0.19 | 0.43 | 0.996 | Zn 52% |
| 5 | 0.60 to 1.56 | 0.15 | 0.65 | 0.996 | Zn 55% |
| 6 | 0.84 to 1.57 | 0.31 | 0.59 | 0.996 | Zn 54% |
| 7 | 0.88 to 1.60 | 0.18 | 0.70 | 0.996 | Zn 57% |
| 8 | 0.93 to 1.62 | 0.13 | 0.82 | 0.995 | Zn 59% |
| 9 | 1.09 to 1.66 | 0.02 | 0.79 | 0.995 | Zn 59% |
| 10 | 1.13 to 1.69 | 0.06 | 0.77 | 0.995 | Zn 58% |
| 11 | 1.32 to 1.74 | 0.01 | 0.56 | 0.994 | Zn 51% |
| 12 | 1.41 to 1.78 | −0.09 | 0.46 | 0.994 | Zn 53% |
| 13 | 1.42 to 1.79 | 0.11 | 0.42 | 0.994 | Zn 53% |
| 14 | 1.50 to 1.83 | 0.03 | 0.43 | 0.994 | Zn 52% |
| 15 | 1.51 to 1.88 | 0.07 | 0.44 | 0.994 | Zn 51% |
| 16 | 1.60 to 1.90 | 0.10 | 0.39 | 0.993 | Zn 49% |
| 17 | 1.63 to 1.94 | 0.16 | 0.32 | 0.993 | Zn 51% |
| 18 | 1.67 to 1.97 | 0.20 | 0.36 | 0.993 | Zn 51% |
| 19 | 1.73 to 2.00 | 0.23 | 0.31 | 0.993 | Zn 51% |
| 20 | 1.76 to 2.02 | 0.17 | 0.31 | 0.992 | Zn 50% |
| 21 | 1.76 to 2.05 | 0.22 | 0.31 | 0.992 | Zn 51% |
| 22 | 1.77 to 2.08 | 0.23 | 0.25 | 0.992 | Zn 51% |
| 23 | 1.77 to 2.11 | 0.26 | 0.23 | 0.992 | Zn 52% |
| 24 | 1.80 to 2.12 | 0.17 | 0.19 | 0.991 | Zn 52% |
| 25 | 1.82 to 2.15 | 0.22 | 0.16 | 0.991 | Zn 52% |
| 26 | 1.83 to 2.18 | 0.24 | 0.19 | 0.991 | Zn 52% |
| 27 | 1.88 to 2.20 | 0.19 | 0.32 | 0.990 | Zn 54% |
| 28 | 2.03 to 2.23 | 0.11 | 0.26 | 0.990 | Zn 56% |
| 29 | 2.08 to 2.25 | 0.18 | 0.23 | 0.990 | Zn 54% |
| 30 | 2.11 to 2.29 | 0.18 | 0.29 | 0.990 | Zn 58% |
| 31 | 2.14 to 2.32 | 0.13 | 0.26 | 0.989 | Zn 58% |
| 32 | 2.17 to 2.35 | 0.08 | 0.28 | 0.989 | Zn 59% |
| 33 | 2.18 to 2.36 | 0.16 | 0.24 | 0.989 | Zn 58% |
| 34 | 2.21 to 2.37 | 0.10 | 0.20 | 0.989 | Zn 61% |
| 35 | 2.22 to 2.39 | 0.04 | 0.29 | 0.989 | Zn 63% |
| 36 | 2.24 to 2.42 | 0.09 | 0.29 | 0.988 | Zn 63% |
| 37 | 2.27 to 2.47 | 0.14 | 0.27 | 0.988 | Zn 63% |
| 38 | 2.28 to 2.50 | 0.17 | 0.29 | 0.988 | Zn 62% |
| 39 | 2.31 to 2.51 | 0.17 | 0.26 | 0.988 | Zn 62% |
| 40 | 2.34 to 2.53 | 0.12 | 0.29 | 0.987 | Zn 62% |
| 41 | 2.35 to 2.55 | 0.22 | 0.27 | 0.987 | Zn 61% |
| 42 | 2.36 to 2.57 | 0.25 | 0.26 | 0.987 | Zn 62% |
| 43 | 2.38 to 2.60 | 0.31 | 0.24 | 0.986 | Zn 61% |
| 44 | 2.42 to 2.71 | 0.28 | 0.24 | 0.986 | Zn 60% |
| 45 | 2.49 to 2.73 | 0.41 | 0.24 | 0.986 | Zn 58% |
| 46 | 2.54 to 2.76 | 0.47 | 0.24 | 0.985 | Zn 57% |
| 47 | 2.58 to 2.78 | 0.43 | 0.16 | 0.985 | Zn 55% |
| 48 | 2.65 to 2.86 | 0.33 | 0.16 | 0.984 | Zn 50% |
| 49 | 2.67 to 2.88 | 0.33 | 0.18 | 0.984 | Zn 53% |
| 50 | 2.73 to 2.89 | 0.26 | 0.17 | 0.983 | Zn 52% |
| 51 | 2.77 to 2.91 | 0.31 | 0.23 | 0.983 | Zn 49% |
| 52 | 2.80 to 2.94 | 0.33 | 0.11 | 0.983 | Zn 52% |
| 53 | 2.83 to 2.98 | 0.35 | 0.18 | 0.982 | Zn 54% |
| 54 | 2.87 to 3.02 | 0.35 | 0.13 | 0.982 | Zn 51% |
| 55 | 2.88 to 3.04 | 0.32 | 0.13 | 0.981 | Zn 52% |
| 56 | 2.91 to 3.12 | 0.35 | 0.18 | 0.981 | Zn 54% |
| 57 | 2.92 to 3.17 | 0.42 | 0.23 | 0.981 | Zn 55% |
| 58 | 3.00 to 3.19 | 0.40 | 0.26 | 0.980 | Zn 56% |
| 59 | 3.04 to 3.19 | 0.57 | 0.28 | 0.980 | Zn 56% |
| 60 | 3.07 to 3.22 | 0.53 | 0.25 | 0.979 | Zn 56% |
| 61 | 3.10 to 3.24 | 0.60 | 0.37 | 0.979 | Zn 60% |
| 62 | 3.12 to 3.53 | 1.22 | 0.92 | 0.976 | Zn 39% |
| 63 | 3.17 to 3.64 | 1.27 | 0.60 | 0.975 | Zn 43% |
| 64 | 3.23 to 3.70 | 1.29 | 0.65 | 0.974 | Zn 39% |
| 65 | 3.54 to 3.73 | 2.04 | 0.38 | 0.972 | Na 66% |
| 66 | 3.62 to 3.74 | 1.96 | 0.22 | 0.972 | Na 67% |
| 67 | 3.63 to 3.81 | 1.91 | 0.19 | 0.971 | Na 66% |
| 68 | 3.68 to 3.81 | 1.80 | 0.24 | 0.971 | Na 63% |
| 69 | 3.74 to 3.82 | 1.90 | 0.14 | 0.970 | Na 70% |
| 70 | 3.75 to 3.83 | 1.87 | 0.16 | 0.970 | Na 69% |
| 71 | 3.76 to 3.84 | 1.83 | 0.19 | 0.970 | Na 67% |
| 72 | 3.77 to 3.84 | 1.82 | 0.20 | 0.970 | Na 67% |
| 73 | 3.79 to 3.85 | 1.79 | 0.27 | 0.970 | Na 64% |
| 74 | 3.80 to 3.91 | 1.78 | 0.20 | 0.969 | Na 64% |
| 75 | 3.81 to 3.93 | 1.64 | 0.26 | 0.969 | Na 58% |
| 76 | 3.82 to 3.96 | 1.65 | 0.22 | 0.969 | Na 58% |
| 77 | 3.84 to 3.98 | 1.71 | 0.22 | 0.968 | Na 60% |
| 78 | 3.87 to 4.01 | 1.64 | 0.16 | 0.968 | Na 56% |
| 79 | 3.89 to 4.04 | 1.57 | 0.23 | 0.967 | Na 50% |
| 80 | 3.92 to 4.06 | 1.54 | 0.22 | 0.967 | Na 48% |
| 81 | 3.98 to 4.11 | 1.49 | 0.21 | 0.966 | Na 42% |
| 82 | 3.99 to 4.15 | 1.75 | 0.26 | 0.965 | Na 54% |
| 83 | 4.04 to 4.17 | 1.78 | 0.19 | 0.965 | Na 58% |
| 84 | 4.09 to 4.18 | 1.82 | 0.20 | 0.964 | Na 61% |
| 85 | 4.11 to 4.22 | 1.78 | 0.15 | 0.964 | Na 61% |
| 86 | 4.14 to 4.25 | 1.63 | 0.15 | 0.963 | Na 52% |
| 87 | 4.16 to 4.28 | 1.60 | 0.16 | 0.963 | Na 50% |
| 88 | 4.18 to 4.31 | 1.63 | 0.10 | 0.962 | Na 51% |
| 89 | 4.21 to 4.34 | 1.62 | 0.11 | 0.962 | Na 50% |
| 90 | 4.26 to 4.36 | 1.69 | 0.10 | 0.961 | Na 48% |
| 91 | 4.27 to 4.38 | 1.67 | 0.11 | 0.961 | Na 46% |
| 92 | 4.29 to 4.41 | 1.69 | 0.12 | 0.960 | Na 47% |
| 93 | 4.32 to 4.43 | 1.77 | 0.08 | 0.960 | Na 43% |
| 94 | 4.34 to 4.45 | 1.85 | 0.14 | 0.959 | Na 36% |
| 95 | 4.39 to 4.47 | 1.91 | 0.12 | 0.959 | Na 40% |
| 96 | 4.42 to 4.51 | 1.96 | 0.10 | 0.959 | Na 41% |
| 97 | 4.44 to 4.51 | 1.96 | 0.11 | 0.958 | Na 37% |
| 98 | 4.47 to 4.52 | 1.93 | 0.09 | 0.958 | Na 39% |
| 99 | 4.48 to 4.55 | 1.95 | 0.08 | 0.957 | Na 42% |
| 100 | 4.50 to 4.57 | 1.97 | 0.09 | 0.957 | Na 43% |
| 101 | 4.52 to 4.58 | 1.98 | 0.09 | 0.957 | Na 43% |
| 102 | 4.54 to 4.63 | 1.93 | 0.12 | 0.956 | Se 36% |
| 103 | 4.54 to 4.65 | 1.91 | 0.14 | 0.956 | Se 38% |
| 104 | 4.56 to 4.67 | 1.98 | 0.10 | 0.956 | Se 38% |
| 105 | 4.57 to 4.68 | 2.02 | 0.10 | 0.956 | Se 40% |
| 106 | 4.59 to 4.69 | 1.97 | 0.16 | 0.955 | Se 40% |
| 107 | 4.60 to 4.72 | 1.98 | 0.19 | 0.955 | Se 40% |
| 108 | 4.63 to 4.75 | 2.00 | 0.25 | 0.955 | Se 43% |
| 109 | 4.64 to 4.79 | 1.98 | 0.23 | 0.954 | Se 41% |
| 110 | 4.65 to 4.81 | 1.99 | 0.23 | 0.954 | Se 42% |
| 111 | 4.67 to 4.83 | 1.99 | 0.21 | 0.953 | Se 43% |
| 112 | 4.68 to 4.85 | 1.95 | 0.19 | 0.953 | Se 39% |
| 113 | 4.71 to 4.88 | 1.98 | 0.17 | 0.953 | Se 41% |
| 114 | 4.72 to 4.91 | 1.98 | 0.19 | 0.952 | Se 42% |
| 115 | 4.72 to 4.93 | 1.93 | 0.18 | 0.952 | Se 40% |
| 116 | 4.73 to 4.94 | 1.85 | 0.15 | 0.951 | Se 35% |
| 117 | 4.77 to 4.96 | 1.77 | 0.14 | 0.951 | Se 34% |
| 118 | 4.79 to 4.97 | 1.67 | 0.18 | 0.950 | Zn 33% |
| 119 | 4.85 to 5.01 | 1.68 | 0.13 | 0.950 | Se 32% |
| 120 | 4.90 to 5.06 | 1.62 | 0.13 | 0.949 | Zn 32% |
| 121 | 4.95 to 5.09 | 1.69 | 0.12 | 0.948 | Na 40% |
| 122 | 4.99 to 5.13 | 1.64 | 0.14 | 0.947 | Na 41% |
| 123 | 5.01 to 5.15 | 1.69 | 0.11 | 0.947 | Na 41% |
| 124 | 5.04 to 5.20 | 1.64 | 0.14 | 0.946 | Na 36% |
| 125 | 5.06 to 5.25 | 1.55 | 0.19 | 0.945 | Na 34% |
| 126 | 5.07 to 5.27 | 1.57 | 0.19 | 0.945 | Na 31% |
| 127 | 5.12 to 5.28 | 1.57 | 0.16 | 0.944 | Na 29% |
| 128 | 5.16 to 5.30 | 1.51 | 0.14 | 0.943 | Se 36% |
| 129 | 5.19 to 5.31 | 1.54 | 0.15 | 0.943 | Se 38% |
| 130 | 5.22 to 5.33 | 1.52 | 0.15 | 0.942 | Se 37% |
| 131 | 5.29 to 5.35 | 1.51 | 0.14 | 0.942 | Se 37% |
| 132 | 5.31 to 5.41 | 1.49 | 0.11 | 0.941 | Se 37% |
| 133 | 5.34 to 5.45 | 1.39 | 0.16 | 0.940 | Zn 37% |
| 134 | 5.38 to 5.50 | 1.35 | 0.15 | 0.939 | Zn 40% |
| 135 | 5.40 to 5.54 | 1.34 | 0.10 | 0.939 | Zn 40% |
| 136 | 5.42 to 5.55 | 1.32 | 0.10 | 0.938 | Zn 39% |
| 137 | 5.43 to 5.58 | 1.30 | 0.08 | 0.938 | Zn 40% |
| 138 | 5.44 to 5.62 | 1.31 | 0.09 | 0.937 | Zn 41% |
| 139 | 5.47 to 5.68 | 1.27 | 0.12 | 0.936 | Zn 43% |
| 140 | 5.52 to 5.71 | 1.26 | 0.09 | 0.935 | Zn 42% |
| 141 | 5.58 to 5.74 | 1.31 | 0.05 | 0.934 | Zn 41% |
| 142 | 5.61 to 5.92 | 1.24 | 0.09 | 0.933 | Zn 38% |
| 143 | 5.67 to 6.06 | 1.27 | 0.06 | 0.932 | Zn 34% |
| 144 | 5.78 to 6.24 | 1.26 | 0.13 | 0.929 | Zn 35% |
| 145 | 5.87 to 6.34 | 1.01 | 0.12 | 0.927 | Zn 46% |
| 146 | 5.95 to 6.48 | 0.97 | 0.17 | 0.925 | Zn 47% |
| 147 | 6.01 to 6.48 | 1.06 | 0.16 | 0.924 | Zn 47% |
| 148 | 6.06 to 6.49 | 1.00 | 0.17 | 0.923 | Zn 47% |
| 149 | 6.07 to 6.50 | 0.98 | 0.18 | 0.922 | Zn 46% |
| 150 | 6.11 to 6.51 | 0.96 | 0.18 | 0.921 | Zn 45% |
| 151 | 6.14 to 6.51 | 0.91 | 0.16 | 0.920 | Zn 47% |
| 152 | 6.25 to 6.52 | 0.98 | 0.14 | 0.919 | Zn 47% |
| 153 | 6.31 to 6.56 | 0.92 | 0.15 | 0.917 | Zn 50% |
| 154 | 6.34 to 6.65 | 0.83 | 0.15 | 0.915 | Zn 50% |
| 155 | 6.36 to 6.73 | 0.86 | 0.15 | 0.913 | Zn 48% |
| 156 | 6.67 to 6.88 | 0.99 | 0.10 | 0.908 | As 46% |
| 157 | 6.73 to 7.02 | 0.95 | 0.08 | 0.905 | As 46% |
| 158 | 6.79 to 7.12 | 1.05 | 0.10 | 0.903 | As 47% |
| 159 | 6.80 to 7.17 | 1.08 | 0.07 | 0.900 | As 49% |
| 160 | 6.82 to 7.36 | 1.01 | 0.10 | 0.896 | As 48% |
| 161 | 6.83 to 7.61 | 1.12 | 0.10 | 0.891 | Zn 50% |
| 162 | 6.84 to 7.75 | 1.17 | 0.15 | 0.889 | Zn 50% |
| 163 | 6.87 to 8.01 | 1.24 | 0.16 | 0.887 | Zn 50% |
| 164 | 6.95 to 8.05 | 1.25 | 0.17 | 0.886 | Zn 49% |
| 165 | 7.06 to 8.08 | 1.21 | 0.18 | 0.885 | Zn 49% |
| 166 | 7.15 to 8.13 | 1.20 | 0.13 | 0.883 | Zn 49% |
| 167 | 7.35 to 8.15 | 1.23 | 0.12 | 0.880 | Zn 49% |
| 168 | 7.62 to 8.19 | 1.21 | 0.12 | 0.877 | As 50% |
| 169 | 8.05 to 8.22 | 1.17 | 0.10 | 0.870 | Zn 50% |
| 170 | 8.16 to 8.34 | 1.18 | 0.11 | 0.867 | As 53% |
| 171 | 8.20 to 8.45 | 1.17 | 0.08 | 0.865 | As 56% |
| 172 | 8.27 to 8.45 | 1.19 | 0.18 | 0.863 | As 52% |
| 173 | 8.30 to 8.48 | 1.36 | 0.12 | 0.862 | As 50% |
| 174 | 8.34 to 8.51 | 1.27 | 0.20 | 0.861 | As 50% |
| 175 | 8.43 to 8.64 | 1.44 | 0.09 | 0.858 | As 53% |
| 176 | 8.44 to 8.66 | 1.45 | 0.08 | 0.857 | As 54% |
| 177 | 8.44 to 8.75 | 1.44 | 0.06 | 0.856 | As 56% |
| 178 | 8.45 to 8.76 | 1.43 | 0.07 | 0.856 | As 56% |
| 179 | 8.45 to 8.76 | 1.33 | 0.11 | 0.855 | As 53% |
| 180 | 8.46 to 8.77 | 1.29 | 0.11 | 0.854 | As 52% |

#### Expansion to first order

Warming at a fixed cell builds up a thermal pressure, positive in compression, whose slope with temperature is Σ c·γᵢ/V over the modes, where c is a mode's heat capacity. Letting the cell yield turns that into α = S·Σ c·γ/V. At 300 K, Cv = 2.8610 k per atom and V = 21.345 Å³ per atom, so Cv/V = 1.8506 MPa/K.

| Direction | γ, weighted by heat capacity | Thermal pressure's slope (MPa/K) | α (10⁻⁶/K) |
| --- | --- | --- | --- |
| xx | 1.069 | 1.977 | 9.30 |
| yy | 1.069 | 1.978 | 9.33 |
| zz | 1.070 | 1.980 | 28.75 |
| yz | 0.000 | −0.001 | −0.10 |
| xz | 0.000 | −0.001 | −0.05 |
| xy | 0.000 | 0.001 | 0.05 |

The first three add up to a volume coefficient of 47.4×10⁻⁶/K, and the shears are engineering strains. The tensor's principal values are 9.3, 9.3, 28.8×10⁻⁶/K. Zero-point motion alone swells the static cell by 0.56% in volume. The heat capacity at constant pressure adds T·V·α·C·α, which is 0.0435 k per atom at 300 K.

| T (K) | γ = αBV/Cv | α along a (10⁻⁶/K) | along b | along c | α volume | Volume over the static one (%) | Cp (J/(K mol of atoms)) |
| --- | --- | --- | --- | --- | --- | --- | --- |
| 30 | 0.521 | 0.00 | 0.00 | 3.84 | 3.84 | 0.566 | 3.962 |
| 40 | 0.691 | 0.54 | 0.54 | 7.30 | 8.40 | 0.572 | 6.531 |
| 50 | 0.817 | 1.37 | 1.37 | 10.94 | 13.72 | 0.583 | 9.023 |
| 75 | 0.970 | 3.63 | 3.63 | 18.09 | 25.40 | 0.632 | 14.092 |
| 100 | 1.023 | 5.41 | 5.41 | 22.26 | 33.11 | 0.706 | 17.446 |
| 125 | 1.044 | 6.64 | 6.64 | 24.64 | 37.95 | 0.796 | 19.607 |
| 150 | 1.055 | 7.48 | 7.48 | 26.07 | 41.05 | 0.895 | 21.033 |
| 200 | 1.064 | 8.47 | 8.47 | 27.60 | 44.57 | 1.110 | 22.703 |
| 250 | 1.068 | 9.00 | 9.00 | 28.34 | 46.36 | 1.338 | 23.602 |
| 300 | 1.070 | 9.30 | 9.30 | 28.75 | 47.38 | 1.572 | 24.150 |
| 350 | 1.071 | 9.49 | 9.49 | 29.00 | 48.02 | 1.811 | 24.517 |
| 400 | 1.071 | 9.62 | 9.62 | 29.17 | 48.44 | 2.052 | 24.784 |
| 450 | 1.072 | 9.71 | 9.71 | 29.28 | 48.73 | 2.295 | 24.990 |
| 500 | 1.072 | 9.78 | 9.78 | 29.36 | 48.94 | 2.539 | 25.157 |
| 600 | 1.072 | 9.86 | 9.86 | 29.47 | 49.22 | 3.030 | 25.424 |
| 700 | 1.073 | 9.91 | 9.91 | 29.53 | 49.39 | 3.523 | 25.639 |
| 800 | 1.073 | 9.95 | 9.95 | 29.57 | 49.50 | 4.018 | 25.827 |
| 900 | 1.073 | 9.97 | 9.97 | 29.60 | 49.57 | 4.513 | 25.997 |
| 1000 | 1.073 | 9.99 | 9.99 | 29.62 | 49.63 | 5.009 | 26.157 |

Under 30 K the mesh is too coarse for the few modes that count.

#### The quasi-harmonic approximation over volume

At each of these volumes the cell's shape and the atoms were relaxed in the static potential, and the phonons were calculated again. Energies are in meV per atom, the static one being measured from the static minimum.

| Change (%) | Volume (Å³/atom) | Static energy | Static pressure (GPa) | Lowest mode (THz) | Mean (THz) | Phonons' free energy at 0 K | 300 K | 600 K | 900 K | In the fit |
| --- | --- | --- | --- | --- | --- | --- | --- | --- | --- | --- |
| −3.5 | 20.598 | 3.61 | 1.596 | 0.28 | 4.527 | 28.09 | −32.37 | −175.29 | −358.12 | yes |
| −2.0 | 20.918 | 1.15 | 0.878 | 0.27 | 4.449 | 27.60 | −33.67 | −177.78 | −361.83 | yes |
| −1.0 | 21.131 | 0.28 | 0.428 | 0.27 | 4.398 | 27.28 | −34.53 | −179.44 | −364.30 | yes |
| 0.0 | 21.345 | 0.00 | 0.000 | 0.27 | 4.347 | 26.97 | −35.40 | −181.11 | −366.78 | yes |
| 1.0 | 21.558 | 0.27 | −0.408 | 0.26 | 4.297 | 26.65 | −36.28 | −182.82 | −369.33 | yes |
| 2.0 | 21.772 | 1.08 | −0.795 | 0.26 | 4.247 | 26.34 | −37.18 | −184.55 | −371.92 | yes |
| 3.5 | 22.092 | 3.22 | −1.340 | 0.25 | 4.172 | 25.88 | −38.55 | −187.19 | −375.85 | yes |
| 5.0 | 22.412 | 6.41 | −1.848 | 0.25 | 4.097 | 25.41 | −39.98 | −189.97 | −380.00 | yes |
| 7.0 | 22.839 | 12.17 | −2.465 | 0.24 | 3.995 | 24.78 | −42.04 | −193.99 | −385.99 | yes |
| 9.5 | 23.373 | 21.51 | −3.124 | 0.21 | 3.871 | 24.01 | −44.69 | −199.15 | −393.70 | yes |

The static energy is fitted by a third-order Birch–Murnaghan curve, which gives the calculated pressures within 0.03 GPa, and the phonons' free energy by a parabola, which misses it at 300 K by at most 0.052 meV per atom. Their sum F is least at the equilibrium volume. There B = V·∂²F/∂V², α = (∂s/∂V)/B with s the entropy, and Cp = Cv + T·V·B·α².

| T (K) | Volume (Å³/atom) | B (GPa) | α volume (10⁻⁶/K) | The same to first order | Cp (J/(K mol of atoms)) |
| --- | --- | --- | --- | --- | --- |
| 0 | 21.4663 | 40.9 | 0.0 | 0.0 | 0.000 |
| 50 | 21.4712 | 40.7 | 15.0 | 13.7 | 9.107 |
| 75 | 21.4830 | 40.5 | 27.4 | 25.4 | 14.195 |
| 100 | 21.4996 | 40.2 | 35.8 | 33.1 | 17.547 |
| 125 | 21.5204 | 39.9 | 41.3 | 37.9 | 19.704 |
| 150 | 21.5440 | 39.5 | 45.1 | 41.1 | 21.128 |
| 200 | 21.5953 | 38.8 | 50.0 | 44.6 | 22.802 |
| 250 | 21.6515 | 38.1 | 53.3 | 46.4 | 23.717 |
| 300 | 21.7105 | 37.3 | 55.9 | 47.4 | 24.289 |
| 350 | 21.7729 | 36.6 | 58.2 | 48.0 | 24.691 |
| 400 | 21.8374 | 35.8 | 60.4 | 48.4 | 25.001 |
| 450 | 21.9047 | 35.0 | 62.6 | 48.7 | 25.262 |
| 500 | 21.9748 | 34.2 | 64.9 | 48.9 | 25.495 |
| 600 | 22.1232 | 32.6 | 69.6 | 49.2 | 25.931 |
| 700 | 22.2835 | 30.9 | 75.0 | 49.4 | 26.376 |
| 800 | 22.4583 | 29.1 | 81.3 | 49.5 | 26.873 |
| 900 | 22.6491 | 27.3 | 88.7 | 49.6 | 27.458 |
| 1000 | 22.8614 | 25.3 | 97.7 | 49.6 | 28.179 |

#### Error bars

The first-order calculation was repeated with a supercell of 240 atoms, a mesh of 8×8×2 and strains of ±1.0%. Its lowest mode is 0.27i THz. At 300 K the two runs give the following.

| Run | α along a (10⁻⁶/K) | along b | along c | α volume | γ = αBV/Cv | Static B (GPa) | Cp (J/(K mol of atoms)) | Entropy (J/(K mol of atoms)) |
| --- | --- | --- | --- | --- | --- | --- | --- | --- |
| Main | 9.30 | 9.30 | 28.75 | 47.38 | 1.07 | 41.77 | 24.15 | 37.52 |
| Repeated | 9.40 | 9.40 | 28.87 | 47.72 | 1.08 | 41.77 | 24.15 | 37.47 |

The fit over volume was repeated without an outer volume.

| Fit | B (GPa) | α volume (10⁻⁶/K) |
| --- | --- | --- |
| All volumes | 37.34 | 55.92 |
| Without the smallest | 37.23 | 55.57 |
| Without the largest | 37.55 | 55.49 |

The potential was tested against r²SCAN+rVV10 in a cell of 60 atoms of ordering F3-9, at rest and with every atom moved at random by about 0.06 Å along each axis, one way and then the opposite way. The part of the forces that changes sign is harmonic, and the part that keeps its sign is anharmonic.

| Part | DFT's rms force (eV/Å) | The potential's over DFT's, by least squares | Rms miss |
| --- | --- | --- | --- |
| Harmonic | 0.5263 | 1.05 | 5% |
| Anharmonic | 0.1111 | 1.03 | 4% |

Scaling each set of constants to match DFT gives a further row. The expansion goes as the cubic constants over the square of the harmonic ones, γ as their plain ratio, B as the harmonic ones, and the entropy as −1.5R times their logarithm.

| Value | Source | Arithmetic | Change |
| --- | --- | --- | --- |
| Volume expansion, first order (10⁻⁶/K) | supercell, mesh and strain | 47.72 − 47.38 | 0.34 |
| Volume expansion, first order (10⁻⁶/K) | the two theories | 55.92 − 47.38 | 8.54 |
| Volume expansion, first order (10⁻⁶/K) | the overall force ratio to DFT | 47.38 × (1.05²/1.03 − 1) | 3.34 |
| Volume expansion, quasi-harmonic over volume (10⁻⁶/K) | the two theories | 47.38 − 55.92 | −8.54 |
| Volume expansion, quasi-harmonic over volume (10⁻⁶/K) | the fit's range | 55.49 − 55.92 | −0.43 |
| Volume expansion, quasi-harmonic over volume (10⁻⁶/K) | the overall force ratio to DFT | 55.92 × (1.05²/1.03 − 1) | 3.94 |
| Grüneisen parameter, αBV/Cv | supercell, mesh and strain | 1.08 − 1.07 | 0.01 |
| Grüneisen parameter, αBV/Cv | the two theories | 8.54 × 0.0226, which is BV/Cv in 10⁶ K | 0.19 |
| Grüneisen parameter, αBV/Cv | the overall force ratio to DFT | 1.07 × (1.05/1.03 − 1) | 0.02 |
| Cp (J/(K mol of atoms)) | supercell, mesh and strain | 24.15 − 24.15 | 0.00 |
| Cp (J/(K mol of atoms)) | the expansion's bar | 2 × 9.18/47.38 × 0.36, which is Cp − Cv | 0.14 |
| Vibrational entropy (J/(K mol of atoms)) | supercell, mesh and strain | 37.47 − 37.52 | −0.05 |
| Vibrational entropy (J/(K mol of atoms)) | the overall force ratio to DFT | 1.5R × ln 1.05 | 0.61 |
| Static bulk modulus (GPa) | supercell, mesh and strain | 41.77 − 41.77 | 0.00 |
| Static bulk modulus (GPa) | the overall force ratio to DFT | 41.77 × (1/1.05 − 1) | −1.99 |
| Bulk modulus, quasi-harmonic over volume (GPa) | the fit's range | 37.55 − 37.34 | 0.21 |
| Bulk modulus, quasi-harmonic over volume (GPa) | the overall force ratio to DFT | 37.34 × (1/1.05 − 1) | −1.78 |

A value's bar is the root of the sum of the squares of its changes, and at least one in the last place that is printed.

### Ordering F3-1

The ordering (Cm, 60 atoms) was taken from DFT and relaxed again in the learned potential, since phonons need a structure at rest in the forces that are used. Its volume went from 21.084 to 21.375 Å³ per atom, a change of 1.4%, and the furthest that an atom moved within the cell was 0.025 Å. The conventional cell is then a = 7.111, b = 4.105 and c = 29.290 Å, with α = 90.0°, β = 90.0° and γ = 90.0°.

The force constants come from moving each of the 20 atoms of the primitive cell by ±0.02 Å along three axes, in a supercell of 420 atoms whose shortest repeat is 18.8 Å. On a mesh of 20×20×2 wave vectors, which avoids Γ, the frequencies reach 8.77 THz and average 4.35 THz. The lowest is 0.24 THz, so none is imaginary.

The mesh's modes are spread as follows, per atom of the crystal. Each mode is divided among the elements by their shares of its kinetic energy.

| Frequency (THz) | All | Na | Zn | As | Se |
| --- | --- | --- | --- | --- | --- |
| 0.00 to 0.29 | 0.0005 | 0.0000 | 0.0002 | 0.0001 | 0.0001 |
| 0.29 to 0.58 | 0.0033 | 0.0002 | 0.0014 | 0.0008 | 0.0008 |
| 0.58 to 0.88 | 0.0089 | 0.0006 | 0.0038 | 0.0021 | 0.0023 |
| 0.88 to 1.17 | 0.0214 | 0.0013 | 0.0097 | 0.0049 | 0.0055 |
| 1.17 to 1.46 | 0.0921 | 0.0047 | 0.0612 | 0.0127 | 0.0135 |
| 1.46 to 1.75 | 0.1405 | 0.0051 | 0.0803 | 0.0273 | 0.0278 |
| 1.75 to 2.05 | 0.1604 | 0.0065 | 0.0761 | 0.0413 | 0.0365 |
| 2.05 to 2.34 | 0.1977 | 0.0076 | 0.1088 | 0.0415 | 0.0399 |
| 2.34 to 2.63 | 0.1530 | 0.0055 | 0.0965 | 0.0244 | 0.0267 |
| 2.63 to 2.92 | 0.1184 | 0.0084 | 0.0622 | 0.0182 | 0.0297 |
| 2.92 to 3.22 | 0.1241 | 0.0072 | 0.0672 | 0.0176 | 0.0321 |
| 3.22 to 3.51 | 0.0184 | 0.0014 | 0.0102 | 0.0047 | 0.0021 |
| 3.51 to 3.80 | 0.1225 | 0.0838 | 0.0215 | 0.0075 | 0.0097 |
| 3.80 to 4.09 | 0.1801 | 0.1106 | 0.0248 | 0.0159 | 0.0288 |
| 4.09 to 4.38 | 0.1799 | 0.0949 | 0.0293 | 0.0156 | 0.0401 |
| 4.38 to 4.68 | 0.2881 | 0.0981 | 0.0684 | 0.0140 | 0.1077 |
| 4.68 to 4.97 | 0.1860 | 0.0498 | 0.0526 | 0.0108 | 0.0727 |
| 4.97 to 5.26 | 0.1600 | 0.0515 | 0.0511 | 0.0219 | 0.0354 |
| 5.26 to 5.55 | 0.1555 | 0.0266 | 0.0581 | 0.0194 | 0.0514 |
| 5.55 to 5.85 | 0.0794 | 0.0147 | 0.0314 | 0.0121 | 0.0211 |
| 5.85 to 6.14 | 0.0542 | 0.0069 | 0.0242 | 0.0170 | 0.0061 |
| 6.14 to 6.43 | 0.1034 | 0.0066 | 0.0464 | 0.0448 | 0.0055 |
| 6.43 to 6.72 | 0.0453 | 0.0031 | 0.0207 | 0.0188 | 0.0027 |
| 6.72 to 7.02 | 0.0162 | 0.0008 | 0.0091 | 0.0060 | 0.0004 |
| 7.02 to 7.31 | 0.0260 | 0.0006 | 0.0136 | 0.0115 | 0.0003 |
| 7.31 to 7.60 | 0.0370 | 0.0007 | 0.0186 | 0.0175 | 0.0002 |
| 7.60 to 7.89 | 0.0607 | 0.0007 | 0.0295 | 0.0303 | 0.0002 |
| 7.89 to 8.18 | 0.0852 | 0.0008 | 0.0395 | 0.0446 | 0.0003 |
| 8.18 to 8.48 | 0.0822 | 0.0006 | 0.0384 | 0.0430 | 0.0002 |
| 8.48 to 8.77 | 0.0995 | 0.0006 | 0.0450 | 0.0536 | 0.0002 |

#### Heat capacity and entropy

With x = hν/kT, a mode adds k·x²eˣ/(eˣ − 1)² to the heat capacity, k[x/(eˣ − 1) − ln(1 − e⁻ˣ)] to the entropy, and hν/2 + kT ln(1 − e⁻ˣ) to the free energy. These are averaged over the mesh, and given per atom. The mean square frequency is 23.00 THz², which corresponds to a Debye temperature of (h/k)·√(5⟨ν²⟩/3) = 297 K.

| T (K) | Free energy (meV) | Energy (meV) | Entropy (k) | Cv (k) | Cv (J/(g K)) |
| --- | --- | --- | --- | --- | --- |
| 0 | 26.99 | 26.99 | 0.0000 | 0.0000 | 0.0000 |
| 30 | 26.85 | 27.37 | 0.2029 | 0.4892 | 0.0661 |
| 40 | 26.60 | 27.93 | 0.3854 | 0.7953 | 0.1075 |
| 50 | 26.18 | 28.74 | 0.5951 | 1.0913 | 0.1475 |
| 75 | 24.29 | 31.78 | 1.1587 | 1.6925 | 0.2287 |
| 100 | 21.20 | 35.89 | 1.7042 | 2.0895 | 0.2824 |
| 125 | 16.98 | 40.68 | 2.1999 | 2.3442 | 0.3168 |
| 150 | 11.76 | 45.92 | 2.6431 | 2.5110 | 0.3393 |
| 200 | −1.31 | 57.20 | 3.3950 | 2.7031 | 0.3653 |
| 250 | −17.30 | 69.09 | 4.0100 | 2.8027 | 0.3787 |
| 300 | −35.72 | 81.30 | 4.5265 | 2.8600 | 0.3865 |
| 350 | −56.20 | 93.70 | 4.9702 | 2.8958 | 0.3913 |
| 400 | −78.47 | 106.23 | 5.3586 | 2.9196 | 0.3945 |
| 450 | −102.32 | 118.85 | 5.7035 | 2.9361 | 0.3968 |
| 500 | −127.57 | 131.53 | 6.0135 | 2.9480 | 0.3984 |
| 600 | −181.78 | 157.01 | 6.5525 | 2.9637 | 0.4005 |
| 700 | −240.27 | 182.59 | 7.0101 | 2.9732 | 0.4018 |
| 800 | −302.43 | 208.24 | 7.4075 | 2.9795 | 0.4026 |
| 900 | −367.80 | 233.93 | 7.7587 | 2.9837 | 0.4032 |
| 1000 | −436.04 | 259.66 | 8.0733 | 2.9868 | 0.4036 |

#### Stiffness

The cell was strained by ±0.6% in each of the six Voigt directions, with shears as engineering strains, and its atoms were relaxed each time. x, y and z are the Cartesian axes in which the conventional cell's unit vectors are a = (0.500, 0.866, 0.000), b = (−0.866, 0.500, 0.000), c = (0.000, 0.000, 1.000). Stresses are in GPa, and positive in tension.

| Strain | xx | yy | zz | yz | xz | xy | Energy (meV/atom) | Largest shift (Å) |
| --- | --- | --- | --- | --- | --- | --- | --- | --- |
| +xx | 0.698 | 0.254 | 0.101 | 0.000 | −0.005 | 0.000 | 0.281 | 0.014 |
| −xx | −0.717 | −0.266 | −0.103 | 0.000 | 0.006 | 0.000 | 0.286 | 0.015 |
| +yy | 0.256 | 0.696 | 0.101 | 0.000 | 0.005 | 0.000 | 0.280 | 0.014 |
| −yy | −0.264 | −0.719 | −0.103 | 0.000 | −0.006 | 0.000 | 0.286 | 0.015 |
| +zz | 0.099 | 0.099 | 0.336 | 0.000 | 0.000 | 0.000 | 0.135 | 0.008 |
| −zz | −0.106 | −0.106 | −0.345 | 0.000 | 0.000 | 0.000 | 0.137 | 0.008 |
| +yz | 0.000 | 0.000 | −0.002 | 0.114 | 0.000 | 0.005 | 0.045 | 0.004 |
| −yz | 0.000 | 0.000 | −0.002 | −0.114 | 0.000 | −0.005 | 0.045 | 0.004 |
| +xz | −0.006 | 0.005 | −0.002 | 0.000 | 0.114 | 0.000 | 0.046 | 0.004 |
| −xz | 0.005 | −0.006 | −0.002 | 0.000 | −0.113 | 0.000 | 0.045 | 0.004 |
| +xy | −0.002 | 0.000 | 0.000 | 0.005 | 0.000 | 0.224 | 0.090 | 0.013 |
| −xy | −0.002 | 0.000 | 0.000 | −0.006 | 0.000 | −0.224 | 0.090 | 0.014 |

Each column of the stiffness is the difference between two such stresses over 0.012. So C₁₁ = (0.698 − (−0.717))/0.012 = 117.9 GPa. Making the matrix symmetric and giving it the relaxed structure's symmetry changes no entry by more than 0.1 GPa.

| C (GPa) | xx | yy | zz | yz | xz | xy |
| --- | --- | --- | --- | --- | --- | --- |
| xx | 117.9 | 43.4 | 17.0 | 0.0 | −0.9 | 0.0 |
| yy | 43.4 | 117.9 | 17.0 | 0.0 | 0.9 | 0.0 |
| zz | 17.0 | 17.0 | 56.8 | 0.0 | 0.0 | 0.0 |
| yz | 0.0 | 0.0 | 0.0 | 18.9 | 0.0 | 0.9 |
| xz | −0.9 | 0.9 | 0.0 | 0.0 | 18.9 | 0.0 |
| xy | 0.0 | 0.0 | 0.0 | 0.9 | 0.0 | 37.3 |

Its least eigenvalue is 18.9 GPa, so it resists every strain. Its inverse is the compliance S, and one over the sum of S's upper left nine entries is the static bulk modulus under even pressure, 41.5 GPa.

#### Grüneisen parameters

The force constants were calculated again in each of the twelve strained cells. A mode with eigenvector e and angular frequency ω then has γᵢ = −⟨e|∂D/∂εᵢ|e⟩/(2ω²) = −∂ln ω/∂εᵢ, where D is the dynamical matrix, and its volume parameter is the mean of γ along x, y and z. The optical modes at Γ are these. Each tensor is given the relaxed structure's symmetry, since a supercell can have less. Modes within 0.005 THz share their mean. No separate long-range electric term is added to the phonons, so the splitting of longitudinal from transverse optical modes is missing at Γ and rough near it.

| Mode | THz | Mostly | γ xx | γ yy | γ zz | γ volume |
| --- | --- | --- | --- | --- | --- | --- |
| 4 | 0.65 | Zn 44% | 0.88 | 0.88 | 3.08 | 1.62 |
| 5 | 0.65 | Zn 44% | 0.88 | 0.88 | 3.08 | 1.62 |
| 6 | 0.67 | Zn 43% | 0.74 | 0.74 | 3.18 | 1.55 |
| 7 | 0.67 | Zn 43% | 0.74 | 0.74 | 3.18 | 1.55 |
| 8 | 1.10 | Zn 51% | 1.50 | 1.50 | 2.18 | 1.73 |
| 9 | 1.13 | Zn 45% | 1.20 | 1.20 | 2.85 | 1.75 |
| 10 | 1.14 | Zn 48% | 1.38 | 1.38 | 4.51 | 2.42 |
| 11 | 1.14 | Zn 48% | 1.38 | 1.38 | 4.51 | 2.42 |
| 12 | 1.33 | Zn 41% | −0.28 | −0.28 | 0.19 | −0.12 |
| 13 | 1.33 | Zn 41% | −0.28 | −0.28 | 0.19 | −0.12 |
| 14 | 1.64 | Zn 46% | 0.33 | 0.33 | 1.56 | 0.74 |
| 15 | 1.64 | Zn 46% | 0.33 | 0.33 | 1.56 | 0.74 |
| 16 | 1.65 | Zn 46% | 0.29 | 0.29 | 1.62 | 0.73 |
| 17 | 1.65 | Zn 46% | 0.29 | 0.29 | 1.62 | 0.73 |
| 18 | 1.68 | Zn 62% | 1.34 | 1.34 | 2.06 | 1.58 |
| 19 | 1.81 | Zn 47% | 0.40 | 0.40 | 1.69 | 0.83 |
| 20 | 1.81 | Zn 47% | 0.40 | 0.40 | 1.69 | 0.83 |
| 21 | 2.09 | Zn 78% | 0.88 | 0.88 | 1.27 | 1.01 |
| 22 | 2.31 | Zn 84% | −0.50 | −0.50 | 0.93 | −0.02 |
| 23 | 2.36 | Zn 78% | −1.37 | −1.37 | 0.70 | −0.68 |
| 24 | 2.56 | Zn 82% | 0.70 | 0.70 | 2.34 | 1.25 |
| 25 | 3.57 | Na 87% | 1.99 | 1.99 | 4.47 | 2.82 |
| 26 | 3.57 | Na 87% | 1.99 | 1.99 | 4.47 | 2.82 |
| 27 | 3.81 | Na 84% | 1.47 | 1.47 | 3.83 | 2.25 |
| 28 | 3.82 | Na 84% | 1.47 | 1.47 | 3.83 | 2.25 |
| 29 | 3.84 | Na 82% | 1.45 | 1.45 | 3.72 | 2.21 |
| 30 | 3.84 | Na 82% | 1.45 | 1.45 | 3.72 | 2.21 |
| 31 | 4.00 | Se 42% | 0.63 | 0.63 | 0.53 | 0.60 |
| 32 | 4.10 | Na 90% | 1.47 | 1.47 | 4.31 | 2.41 |
| 33 | 4.10 | Na 90% | 1.47 | 1.47 | 4.31 | 2.41 |
| 34 | 4.24 | Se 52% | 0.82 | 0.82 | 0.64 | 0.76 |
| 35 | 4.33 | Se 56% | 1.08 | 1.08 | 0.84 | 1.00 |
| 36 | 4.42 | Se 48% | 2.42 | 2.42 | 1.43 | 2.09 |
| 37 | 4.43 | Se 48% | 2.42 | 2.42 | 1.43 | 2.09 |
| 38 | 4.56 | Zn 54% | 2.15 | 2.15 | 0.69 | 1.66 |
| 39 | 4.56 | Zn 54% | 2.15 | 2.15 | 0.69 | 1.66 |
| 40 | 4.63 | Se 49% | 2.68 | 2.68 | 1.19 | 2.18 |
| 41 | 4.63 | Se 49% | 2.68 | 2.68 | 1.19 | 2.18 |
| 42 | 4.64 | Se 58% | 1.07 | 1.07 | 0.80 | 0.98 |
| 43 | 4.66 | Se 49% | 2.60 | 2.60 | 1.22 | 2.14 |
| 44 | 4.66 | Se 49% | 2.60 | 2.60 | 1.22 | 2.14 |
| 45 | 5.09 | Na 76% | 1.43 | 1.43 | 2.56 | 1.81 |
| 46 | 6.17 | Na 69% | 1.22 | 1.22 | 1.45 | 1.30 |
| 47 | 6.23 | Na 73% | 1.16 | 1.16 | 1.26 | 1.19 |
| 48 | 6.28 | Na 64% | 1.00 | 1.00 | 1.12 | 1.04 |
| 49 | 6.57 | Zn 48% | 0.51 | 0.51 | 1.14 | 0.72 |
| 50 | 6.86 | Zn 48% | 0.41 | 0.41 | 1.19 | 0.67 |
| 51 | 7.04 | Zn 53% | 0.46 | 0.46 | 1.18 | 0.70 |
| 52 | 7.08 | Zn 51% | 0.48 | 0.48 | 1.02 | 0.66 |
| 53 | 7.80 | Zn 52% | 1.95 | 1.95 | −0.31 | 1.20 |
| 54 | 7.80 | Zn 52% | 1.95 | 1.95 | −0.31 | 1.20 |
| 55 | 8.14 | Zn 53% | 1.77 | 1.77 | −0.29 | 1.09 |
| 56 | 8.14 | Zn 53% | 1.77 | 1.77 | −0.29 | 1.09 |
| 57 | 8.49 | Zn 52% | 2.08 | 2.08 | −0.07 | 1.36 |
| 58 | 8.49 | Zn 52% | 2.08 | 2.08 | −0.07 | 1.36 |
| 59 | 8.51 | Zn 52% | 2.09 | 2.09 | −0.09 | 1.36 |
| 60 | 8.51 | Zn 52% | 2.09 | 2.09 | −0.09 | 1.36 |

Over the whole mesh, with the branches numbered by frequency at each wave vector:

| Branch | Range (THz) | Mean γ | Its standard deviation | Heat capacity at 300 K (k) | Mostly |
| --- | --- | --- | --- | --- | --- |
| 1 | 0.24 to 1.43 | 0.28 | 0.41 | 0.996 | Zn 74% |
| 2 | 0.29 to 1.62 | −0.17 | 0.46 | 0.996 | Zn 70% |
| 3 | 0.42 to 2.07 | −0.22 | 0.49 | 0.995 | Zn 48% |
| 4 | 0.52 to 2.13 | −0.01 | 0.37 | 0.994 | Zn 46% |
| 5 | 0.57 to 2.19 | 0.17 | 0.40 | 0.993 | Zn 47% |
| 6 | 0.82 to 2.26 | 0.24 | 0.43 | 0.993 | Zn 48% |
| 7 | 0.84 to 2.30 | 0.18 | 0.47 | 0.992 | Zn 54% |
| 8 | 0.91 to 2.41 | 0.29 | 0.50 | 0.992 | Zn 56% |
| 9 | 1.08 to 2.46 | 0.36 | 0.35 | 0.991 | Zn 53% |
| 10 | 1.10 to 2.57 | 0.46 | 0.38 | 0.990 | Zn 54% |
| 11 | 1.32 to 2.61 | 0.22 | 0.38 | 0.990 | Zn 60% |
| 12 | 1.39 to 2.64 | 0.23 | 0.35 | 0.989 | Zn 61% |
| 13 | 1.40 to 2.79 | 0.31 | 0.27 | 0.988 | Zn 52% |
| 14 | 1.57 to 2.87 | 0.22 | 0.28 | 0.987 | Zn 54% |
| 15 | 1.59 to 2.97 | 0.28 | 0.29 | 0.986 | Zn 57% |
| 16 | 1.65 to 3.03 | 0.31 | 0.34 | 0.986 | Zn 57% |
| 17 | 1.71 to 3.19 | 0.28 | 0.26 | 0.984 | Zn 53% |
| 18 | 1.73 to 3.20 | 0.34 | 0.26 | 0.983 | Zn 54% |
| 19 | 1.81 to 3.24 | 0.12 | 0.29 | 0.982 | Zn 55% |
| 20 | 1.82 to 3.30 | 0.17 | 0.30 | 0.982 | Zn 57% |
| 21 | 2.13 to 3.95 | 1.93 | 0.50 | 0.974 | Na 61% |
| 22 | 2.31 to 4.00 | 1.64 | 0.50 | 0.973 | Na 55% |
| 23 | 2.35 to 4.07 | 1.68 | 0.52 | 0.972 | Na 59% |
| 24 | 2.55 to 4.15 | 1.67 | 0.34 | 0.969 | Na 53% |
| 25 | 3.55 to 4.20 | 1.78 | 0.47 | 0.967 | Na 64% |
| 26 | 3.57 to 4.26 | 1.61 | 0.32 | 0.966 | Na 57% |
| 27 | 3.77 to 4.36 | 1.64 | 0.25 | 0.965 | Na 58% |
| 28 | 3.79 to 4.41 | 1.71 | 0.22 | 0.964 | Na 56% |
| 29 | 3.81 to 4.53 | 1.84 | 0.25 | 0.963 | Na 58% |
| 30 | 3.84 to 4.55 | 1.84 | 0.19 | 0.962 | Na 47% |
| 31 | 3.99 to 4.58 | 1.75 | 0.30 | 0.961 | Na 41% |
| 32 | 4.07 to 4.60 | 1.96 | 0.24 | 0.960 | Na 51% |
| 33 | 4.09 to 4.78 | 1.84 | 0.23 | 0.959 | Se 36% |
| 34 | 4.21 to 4.82 | 1.79 | 0.25 | 0.957 | Se 39% |
| 35 | 4.35 to 4.89 | 1.84 | 0.22 | 0.956 | Se 44% |
| 36 | 4.43 to 4.92 | 1.98 | 0.16 | 0.955 | Se 39% |
| 37 | 4.46 to 4.98 | 1.90 | 0.19 | 0.954 | Se 45% |
| 38 | 4.56 to 5.00 | 1.89 | 0.31 | 0.953 | Se 40% |
| 39 | 4.56 to 5.04 | 1.85 | 0.39 | 0.952 | Se 41% |
| 40 | 4.62 to 5.09 | 1.89 | 0.36 | 0.951 | Se 38% |
| 41 | 4.63 to 5.23 | 1.54 | 0.39 | 0.948 | Na 33% |
| 42 | 4.66 to 5.29 | 1.51 | 0.24 | 0.946 | Zn 30% |
| 43 | 4.67 to 5.32 | 1.59 | 0.22 | 0.945 | Na 32% |
| 44 | 4.69 to 5.38 | 1.60 | 0.21 | 0.943 | Na 32% |
| 45 | 5.18 to 5.51 | 1.41 | 0.15 | 0.940 | Se 37% |
| 46 | 5.38 to 6.03 | 1.26 | 0.15 | 0.938 | Zn 36% |
| 47 | 5.40 to 6.14 | 1.22 | 0.15 | 0.935 | Zn 41% |
| 48 | 5.42 to 6.29 | 1.19 | 0.12 | 0.933 | Zn 41% |
| 49 | 5.87 to 6.56 | 0.94 | 0.20 | 0.924 | Zn 48% |
| 50 | 5.94 to 6.78 | 0.88 | 0.21 | 0.921 | Zn 48% |
| 51 | 6.15 to 7.06 | 0.90 | 0.19 | 0.917 | Zn 46% |
| 52 | 6.21 to 7.13 | 0.87 | 0.17 | 0.915 | As 45% |
| 53 | 6.72 to 7.80 | 1.23 | 0.04 | 0.889 | Zn 50% |
| 54 | 6.72 to 8.09 | 1.16 | 0.05 | 0.883 | Zn 51% |
| 55 | 6.75 to 8.14 | 1.23 | 0.15 | 0.880 | Zn 49% |
| 56 | 6.81 to 8.42 | 1.28 | 0.16 | 0.877 | Zn 50% |
| 57 | 7.83 to 8.49 | 1.33 | 0.07 | 0.869 | As 54% |
| 58 | 8.12 to 8.51 | 1.22 | 0.13 | 0.864 | As 54% |
| 59 | 8.44 to 8.76 | 1.41 | 0.11 | 0.856 | As 54% |
| 60 | 8.45 to 8.77 | 1.40 | 0.12 | 0.856 | As 54% |

#### Expansion to first order

Warming at a fixed cell builds up a thermal pressure, positive in compression, whose slope with temperature is Σ c·γᵢ/V over the modes, where c is a mode's heat capacity. Letting the cell yield turns that into α = S·Σ c·γ/V. At 300 K, Cv = 2.8600 k per atom and V = 21.375 Å³ per atom, so Cv/V = 1.8473 MPa/K.

| Direction | γ, weighted by heat capacity | Thermal pressure's slope (MPa/K) | α (10⁻⁶/K) |
| --- | --- | --- | --- |
| xx | 1.082 | 2.000 | 9.34 |
| yy | 1.082 | 2.000 | 9.34 |
| zz | 1.062 | 1.962 | 28.96 |
| yz | 0.000 | 0.000 | 0.00 |
| xz | 0.000 | 0.000 | 0.00 |
| xy | 0.000 | 0.000 | 0.00 |

The first three add up to a volume coefficient of 47.6×10⁻⁶/K, and the shears are engineering strains. The tensor's principal values are 9.3, 9.3, 29.0×10⁻⁶/K. Zero-point motion alone swells the static cell by 0.56% in volume. The heat capacity at constant pressure adds T·V·α·C·α, which is 0.0437 k per atom at 300 K.

| T (K) | γ = αBV/Cv | α along a (10⁻⁶/K) | along b | along c | α volume | Volume over the static one (%) | Cp (J/(K mol of atoms)) |
| --- | --- | --- | --- | --- | --- | --- | --- |
| 30 | 0.545 | 0.12 | 0.12 | 3.91 | 4.15 | 0.568 | 4.068 |
| 40 | 0.701 | 0.69 | 0.69 | 7.30 | 8.67 | 0.574 | 6.615 |
| 50 | 0.822 | 1.52 | 1.52 | 10.91 | 13.96 | 0.585 | 9.079 |
| 75 | 0.972 | 3.75 | 3.75 | 18.12 | 25.62 | 0.636 | 14.099 |
| 100 | 1.025 | 5.49 | 5.49 | 22.36 | 33.33 | 0.710 | 17.433 |
| 125 | 1.046 | 6.69 | 6.69 | 24.78 | 38.17 | 0.800 | 19.588 |
| 150 | 1.056 | 7.52 | 7.52 | 26.24 | 41.29 | 0.899 | 21.015 |
| 200 | 1.065 | 8.51 | 8.51 | 27.79 | 44.81 | 1.116 | 22.689 |
| 250 | 1.068 | 9.03 | 9.03 | 28.54 | 46.61 | 1.345 | 23.593 |
| 300 | 1.070 | 9.34 | 9.34 | 28.96 | 47.64 | 1.581 | 24.143 |
| 350 | 1.071 | 9.53 | 9.53 | 29.21 | 48.28 | 1.821 | 24.513 |
| 400 | 1.072 | 9.66 | 9.66 | 29.38 | 48.70 | 2.063 | 24.781 |
| 450 | 1.072 | 9.75 | 9.75 | 29.49 | 49.00 | 2.307 | 24.989 |
| 500 | 1.072 | 9.82 | 9.82 | 29.57 | 49.21 | 2.553 | 25.158 |
| 600 | 1.073 | 9.90 | 9.90 | 29.68 | 49.49 | 3.046 | 25.427 |
| 700 | 1.073 | 9.95 | 9.95 | 29.75 | 49.65 | 3.542 | 25.643 |
| 800 | 1.073 | 9.99 | 9.99 | 29.79 | 49.76 | 4.039 | 25.832 |
| 900 | 1.073 | 10.01 | 10.01 | 29.82 | 49.84 | 4.537 | 26.003 |
| 1000 | 1.073 | 10.03 | 10.03 | 29.84 | 49.89 | 5.036 | 26.164 |

Under 30 K the mesh is too coarse for the few modes that count.

#### The quasi-harmonic approximation over volume

At each of these volumes the cell's shape and the atoms were relaxed in the static potential, and the phonons were calculated again. Energies are in meV per atom, the static one being measured from the static minimum.

| Change (%) | Volume (Å³/atom) | Static energy | Static pressure (GPa) | Lowest mode (THz) | Mean (THz) | Phonons' free energy at 0 K | 300 K | 600 K | 900 K | In the fit |
| --- | --- | --- | --- | --- | --- | --- | --- | --- | --- | --- |
| −3.5 | 20.627 | 3.61 | 1.593 | 0.25 | 4.532 | 28.11 | −32.65 | −175.88 | −359.01 | yes |
| −2.0 | 20.948 | 1.15 | 0.875 | 0.24 | 4.453 | 27.62 | −33.97 | −178.41 | −362.78 | yes |
| −1.0 | 21.162 | 0.28 | 0.426 | 0.24 | 4.401 | 27.30 | −34.84 | −180.09 | −365.29 | yes |
| 0.0 | 21.375 | 0.00 | 0.000 | 0.24 | 4.350 | 26.99 | −35.72 | −181.78 | −367.80 | yes |
| 1.0 | 21.589 | 0.27 | −0.405 | 0.24 | 4.301 | 26.68 | −36.59 | −183.45 | −370.28 | yes |
| 2.0 | 21.803 | 1.07 | −0.791 | 0.23 | 4.251 | 26.37 | −37.47 | −185.16 | −372.83 | yes |
| 3.5 | 22.123 | 3.21 | −1.335 | 0.23 | 4.177 | 25.91 | −38.83 | −187.79 | −376.76 | yes |
| 5.0 | 22.444 | 6.39 | −1.847 | 0.23 | 4.103 | 25.45 | −40.22 | −190.48 | −380.76 | yes |
| 7.0 | 22.872 | 12.17 | −2.470 | 0.22 | 4.002 | 24.82 | −42.25 | −194.43 | −386.65 | yes |
| 9.5 | 23.406 | 21.55 | −3.138 | 0.21 | 3.875 | 24.04 | −44.99 | −199.77 | −394.63 | yes |

The static energy is fitted by a third-order Birch–Murnaghan curve, which gives the calculated pressures within 0.02 GPa, and the phonons' free energy by a parabola, which misses it at 300 K by at most 0.082 meV per atom. Their sum F is least at the equilibrium volume. There B = V·∂²F/∂V², α = (∂s/∂V)/B with s the entropy, and Cp = Cv + T·V·B·α².

| T (K) | Volume (Å³/atom) | B (GPa) | α volume (10⁻⁶/K) | The same to first order | Cp (J/(K mol of atoms)) |
| --- | --- | --- | --- | --- | --- |
| 0 | 21.4977 | 40.8 | 0.0 | 0.0 | 0.000 |
| 50 | 21.5025 | 40.6 | 15.0 | 14.0 | 9.159 |
| 75 | 21.5136 | 40.4 | 27.3 | 25.6 | 14.199 |
| 100 | 21.5310 | 40.1 | 35.6 | 33.3 | 17.531 |
| 125 | 21.5518 | 39.7 | 41.1 | 38.2 | 19.682 |
| 150 | 21.5748 | 39.4 | 44.8 | 41.3 | 21.106 |
| 200 | 21.6262 | 38.7 | 49.7 | 44.8 | 22.784 |
| 250 | 21.6818 | 38.0 | 53.0 | 46.6 | 23.701 |
| 300 | 21.7408 | 37.3 | 55.6 | 47.6 | 24.275 |
| 350 | 21.8026 | 36.6 | 57.8 | 48.3 | 24.677 |
| 400 | 21.8672 | 35.8 | 60.0 | 48.7 | 24.987 |
| 450 | 21.9339 | 35.0 | 62.1 | 49.0 | 25.246 |
| 500 | 22.0034 | 34.3 | 64.3 | 49.2 | 25.478 |
| 600 | 22.1507 | 32.7 | 69.0 | 49.5 | 25.909 |
| 700 | 22.3098 | 31.0 | 74.2 | 49.7 | 26.347 |
| 800 | 22.4820 | 29.3 | 80.2 | 49.8 | 26.832 |
| 900 | 22.6710 | 27.5 | 87.3 | 49.8 | 27.401 |
| 1000 | 22.8787 | 25.6 | 95.8 | 49.9 | 28.094 |

#### Error bars

The first-order calculation was repeated with a supercell of 240 atoms, a mesh of 14×14×2 and strains of ±1.0%. Its lowest mode is 0.25 THz. At 300 K the two runs give the following.

| Run | α along a (10⁻⁶/K) | along b | along c | α volume | γ = αBV/Cv | Static B (GPa) | Cp (J/(K mol of atoms)) | Entropy (J/(K mol of atoms)) |
| --- | --- | --- | --- | --- | --- | --- | --- | --- |
| Main | 9.34 | 9.34 | 28.96 | 47.64 | 1.07 | 41.49 | 24.14 | 37.64 |
| Repeated | 9.44 | 9.44 | 28.68 | 47.57 | 1.07 | 41.54 | 24.14 | 37.61 |

The fit over volume was repeated without an outer volume.

| Fit | B (GPa) | α volume (10⁻⁶/K) |
| --- | --- | --- |
| All volumes | 37.30 | 55.57 |
| Without the smallest | 37.03 | 55.12 |
| Without the largest | 37.87 | 54.39 |

The potential was tested against r²SCAN+rVV10 in a cell of 60 atoms of ordering F3-1, at rest and with every atom moved at random by about 0.06 Å along each axis, one way and then the opposite way. The part of the forces that changes sign is harmonic, and the part that keeps its sign is anharmonic.

| Part | DFT's rms force (eV/Å) | The potential's over DFT's, by least squares | Rms miss |
| --- | --- | --- | --- |
| Harmonic | 0.4750 | 1.04 | 5% |
| Anharmonic | 0.1016 | 1.03 | 5% |

Scaling each set of constants to match DFT gives a further row. The expansion goes as the cubic constants over the square of the harmonic ones, γ as their plain ratio, B as the harmonic ones, and the entropy as −1.5R times their logarithm.

| Value | Source | Arithmetic | Change |
| --- | --- | --- | --- |
| Volume expansion, first order (10⁻⁶/K) | supercell, mesh and strain | 47.57 − 47.64 | −0.07 |
| Volume expansion, first order (10⁻⁶/K) | the two theories | 55.57 − 47.64 | 7.93 |
| Volume expansion, first order (10⁻⁶/K) | the overall force ratio to DFT | 47.64 × (1.04²/1.03 − 1) | 2.39 |
| Volume expansion, quasi-harmonic over volume (10⁻⁶/K) | the two theories | 47.64 − 55.57 | −7.93 |
| Volume expansion, quasi-harmonic over volume (10⁻⁶/K) | the fit's range | 54.39 − 55.57 | −1.18 |
| Volume expansion, quasi-harmonic over volume (10⁻⁶/K) | the overall force ratio to DFT | 55.57 × (1.04²/1.03 − 1) | 2.78 |
| Grüneisen parameter, αBV/Cv | supercell, mesh and strain | 1.07 − 1.07 | 0.00 |
| Grüneisen parameter, αBV/Cv | the two theories | 7.93 × 0.0225, which is BV/Cv in 10⁶ K | 0.18 |
| Grüneisen parameter, αBV/Cv | the overall force ratio to DFT | 1.07 × (1.04/1.03 − 1) | 0.01 |
| Cp (J/(K mol of atoms)) | supercell, mesh and strain | 24.14 − 24.14 | 0.00 |
| Cp (J/(K mol of atoms)) | the expansion's bar | 2 × 8.28/47.64 × 0.36, which is Cp − Cv | 0.13 |
| Vibrational entropy (J/(K mol of atoms)) | supercell, mesh and strain | 37.61 − 37.64 | −0.03 |
| Vibrational entropy (J/(K mol of atoms)) | the overall force ratio to DFT | 1.5R × ln 1.04 | 0.49 |
| Static bulk modulus (GPa) | supercell, mesh and strain | 41.54 − 41.49 | 0.05 |
| Static bulk modulus (GPa) | the overall force ratio to DFT | 41.49 × (1/1.04 − 1) | −1.60 |
| Bulk modulus, quasi-harmonic over volume (GPa) | the fit's range | 37.87 − 37.30 | 0.57 |
| Bulk modulus, quasi-harmonic over volume (GPa) | the overall force ratio to DFT | 37.30 × (1/1.04 − 1) | −1.43 |

A value's bar is the root of the sum of the squares of its changes, and at least one in the last place that is printed.

### The polymorph's values

| At 300 K | Value | Error bar | The bar covers | Spread among orderings |
| --- | --- | --- | --- | --- |
| Volume expansion, first order (10⁻⁶/K) | 49.3 | ±8.0 | supercell, mesh and strain; the two theories; the overall force ratio to DFT | 1.5 |
| Volume expansion, quasi-harmonic over volume (10⁻⁶/K) | 56.7 | ±8.3 | the two theories; the fit's range; the overall force ratio to DFT | 0.8 |
| Grüneisen parameter, αBV/Cv | 1.10 | ±0.17 | supercell, mesh and strain; the two theories; the overall force ratio to DFT | 0.02 |
| Cp (J/(K mol of atoms)) | 24.18 | ±0.13 | supercell, mesh and strain; the expansion's bar | 0.03 |
| Vibrational entropy (J/(K mol of atoms)) | 37.58 | ±0.51 | supercell, mesh and strain; the overall force ratio to DFT | 0.04 |
| Static bulk modulus (GPa) | 41.3 | ±1.7 | supercell, mesh and strain; the overall force ratio to DFT | 0.3 |
| Bulk modulus, quasi-harmonic over volume (GPa) | 37.3 | ±1.6 | the fit's range; the overall force ratio to DFT | 0.0 |
| Cp (J/(g K)) | 0.393 | ±0.002 | supercell, mesh and strain; the expansion's bar | 0.000 |
| Debye temperature of the hot limit, from the mean square frequency (K) | 295 | not calculated | nothing | 1 |

The linear expansion of ordering F3-43 at 300 K, to first order and in 10⁻⁶/K, is:

| Run | Along a | Along b | Along c | Least principal value | Middle | Greatest |
| --- | --- | --- | --- | --- | --- | --- |
| Main | 9.3 | 9.4 | 31.6 | 9.3 | 9.5 | 31.7 |
| Repeated with other settings | 9.5 | 9.5 | 31.8 | 9.4 | 9.6 | 31.9 |

As a test, six supercells were drawn from the harmonic phonons' own distribution of displacements, with zero-point motion. This is the rms force that the harmonic constants miss in them, as a share of the whole, at the first of 100, 300 and 600 K where it passes 40%. A large share need not shift an element's mean frequency much.

| T (K) | All atoms of ordering F3-43 | Na | As | Se | Zn |
| --- | --- | --- | --- | --- | --- |
| 600 | 39% | 40% | 32% | 45% | 40% |

| T (K) | All atoms of ordering F3-9 | Na | Zn | As | Se |
| --- | --- | --- | --- | --- | --- |
| 600 | 39% | 40% | 40% | 32% | 44% |

| T (K) | All atoms of ordering F3-1 | Na | Zn | As | Se |
| --- | --- | --- | --- | --- | --- |
| 600 | 39% | 41% | 41% | 32% | 45% |

Each error bar is the weighted mean of the orderings' own. No bar covers anharmonicity beyond the quasi-harmonic level or the functional's error. The test against DFT enters only as overall ratios of the forces in a fixed cell, and strains nothing, so the potential's error can be far over these bars, most of all in the bulk modulus. For Se in ordering F3-43 45% of the rms force isn't harmonic at 600 K, so that element's motion is rough from there. For Se in ordering F3-9 44% of the rms force isn't harmonic at 600 K, so that element's motion is rough from there. For Se in ordering F3-1 45% of the rms force isn't harmonic at 600 K, so that element's motion is rough from there. No separate long-range electric term is added to the phonons, so the splitting of longitudinal from transverse optical modes is missing at Γ and rough near it. Values above room temperature assume that the phase survives.

The route over volume fits a parabola to the phonons' free energy and entropy. On the same volumes, other polynomials give:

| T (K) | Fit | Volume expansion (10⁻⁶/K) | Bulk modulus (GPa) |
| --- | --- | --- | --- |
| 900 | Parabola, as above | 84.8 | 28.3 |
| 900 | Cubic | 98.8 | 24.3 |
| 900 | Quartic | 98.3 | 24.3 |

So these quasi-harmonic values hang on the fit's order, which no bar covers. The higher orders also follow the noise more, so they don't replace the parabola's.

## Thermal conductivity of the lattice of polymorph F3

The phonons here are calculated in the learned interatomic potential that was used for the structure search.

Phonons carry heat in two ways. Each mode travels as a particle until it is scattered, which gives κ = Σ c·v·v·τ/V from its heat capacity c, group velocity v and lifetime τ. Where branches lie closer together than their widths, heat also passes between them like a wave. That second part, the coherence, comes from the terms of the Green–Kubo formula that join two different branches at one wave vector, each weighted by a Lorentzian of their difference in frequency with the sum of their widths. It is negligible in simple crystals, but its share grows with temperature, and it can dominate in large or soft cells. Both need the modes' widths, and so the cubic part of the energy.

Polymorph F3 is an ensemble of orderings. The values are for ordering F3-43 (P1, 60 atoms), ordering F3-9 (P1, 60 atoms) and ordering F3-1 (Cm, 60 atoms), which stand for 58%, 19% and 18% of its weight at 300 K, each for itself and for any uncalculated orderings that are assigned to it. Its values are their averages with those weights, scaled to add up to one, at every temperature, and a spread is their weighted standard deviation. Each is a periodic ordering, so disorder within a crystal isn't included.

### Ordering F3-43

The structure (60 atoms in the primitive cell) is at rest in the potential, and its harmonic constants come from a supercell of 420 atoms.

#### How anharmonic it is

Six supercells were drawn at each temperature from the harmonic phonons' own distribution of displacements, with zero-point motion and without modes under 0.3 THz. The measure is the rms of the force that the harmonic constants miss, over the rms of the whole force. Perturbation theory is taken here to be rough where that passes 0.4.

| T (K) | All atoms | Na | As | Se | Zn |
| --- | --- | --- | --- | --- | --- |
| 100 | 0.171 | 0.171 | 0.153 | 0.183 | 0.182 |
| 300 | 0.273 | 0.303 | 0.225 | 0.309 | 0.282 |
| 600 | 0.391 | 0.396 | 0.322 | 0.446 | 0.403 |

#### Third-order force constants

Each atom of the primitive cell was moved by ±0.03 Å along each axis, together with each atom within 6.44 Å of it, in a supercell of 240 atoms. That took 107,424 supercells. From the force F on a third atom, Φ = −[F(+,+) − F(+,−) − F(−,+) + F(−,−)]/(4h²), where h is the step. The constants were kept for the 77,388 ordered sets of three atoms, the first in the primitive cell, that all lie within that range of one another. They should not depend on the order of the three, and averaging over the orders changed them by 1.09%. They should also sum to zero over any one atom, since moving the whole crystal costs nothing. The cut-off breaks that rule slightly, and restoring it changed them by 0.93%.

#### Widths

A mode decays into two others, or merges with one, at a rate given by the golden rule, and its width is that rate over 2π. The sum runs over a mesh of 49 wave vectors, of which 25 are distinct, with tetrahedra for the conservation of energy. Natural isotopes add a width that doesn't depend on temperature. Widths here are full widths in THz, and a lifetime is τ = 1/(2π × width). These are the optical modes at Γ. The rule fails for a mode that is wider than its frequency, and overstates the isotopes' width in a flat branch. No separate long-range electric term is added to the phonons, so the splitting of longitudinal from transverse optical modes is missing at Γ and rough near it.

| Mode | THz | Width at 100 K | 300 K | 600 K | From isotopes | Lifetime at 300 K (ps) |
| --- | --- | --- | --- | --- | --- | --- |
| 4 | 0.64 | 0.0050 | 0.0197 | 0.0404 | 0.0000 | 8.08 |
| 5 | 0.64 | 0.0052 | 0.0204 | 0.0420 | 0.0000 | 7.79 |
| 6 | 0.67 | 0.0040 | 0.0158 | 0.0325 | 0.0000 | 10.1 |
| 7 | 0.67 | 0.0041 | 0.0165 | 0.0339 | 0.0000 | 9.67 |
| 8 | 1.10 | 0.0039 | 0.0151 | 0.0309 | 0.0000 | 10.5 |
| 9 | 1.12 | 0.0032 | 0.0125 | 0.0256 | 0.0000 | 12.7 |
| 10 | 1.13 | 0.0143 | 0.0574 | 0.1181 | 0.0000 | 2.77 |
| 11 | 1.13 | 0.0142 | 0.0571 | 0.1175 | 0.0000 | 2.79 |
| 12 | 1.33 | 0.0021 | 0.0080 | 0.0163 | 0.0001 | 19.8 |
| 13 | 1.34 | 0.0023 | 0.0085 | 0.0174 | 0.0001 | 18.6 |
| 14 | 1.45 | 0.0149 | 0.0537 | 0.1094 | 0.0025 | 2.83 |
| 15 | 1.46 | 0.0145 | 0.0525 | 0.1070 | 0.0038 | 2.83 |
| 16 | 1.62 | 0.0078 | 0.0307 | 0.0631 | 0.0002 | 5.15 |
| 17 | 1.62 | 0.0070 | 0.0275 | 0.0566 | 0.0002 | 5.75 |
| 18 | 1.68 | 0.0080 | 0.0307 | 0.0630 | 0.0005 | 5.10 |
| 19 | 1.68 | 0.0047 | 0.0178 | 0.0366 | 0.0006 | 8.62 |
| 20 | 1.68 | 0.0083 | 0.0320 | 0.0656 | 0.0004 | 4.91 |
| 21 | 1.85 | 0.0478 | 0.1715 | 0.3491 | 0.0015 | 0.920 |
| 22 | 1.87 | 0.0080 | 0.0307 | 0.0631 | 0.0004 | 5.11 |
| 23 | 1.89 | 0.0115 | 0.0429 | 0.0877 | 0.0005 | 3.67 |
| 24 | 2.09 | 0.0147 | 0.0534 | 0.1088 | 0.0003 | 2.96 |
| 25 | 2.09 | 0.0153 | 0.0554 | 0.1130 | 0.0003 | 2.85 |
| 26 | 2.09 | 0.0170 | 0.0618 | 0.1260 | 0.0004 | 2.56 |
| 27 | 2.13 | 0.0197 | 0.0709 | 0.1445 | 0.0005 | 2.23 |
| 28 | 2.16 | 0.0101 | 0.0367 | 0.0747 | 0.0010 | 4.23 |
| 29 | 2.18 | 0.0122 | 0.0442 | 0.0902 | 0.0009 | 3.53 |
| 30 | 2.22 | 0.0228 | 0.0809 | 0.1646 | 0.0016 | 1.93 |
| 31 | 2.25 | 0.0134 | 0.0481 | 0.0979 | 0.0017 | 3.20 |
| 32 | 2.25 | 0.0137 | 0.0489 | 0.0995 | 0.0020 | 3.12 |
| 33 | 2.27 | 0.0118 | 0.0423 | 0.0860 | 0.0010 | 3.67 |
| 34 | 2.29 | 0.0144 | 0.0515 | 0.1048 | 0.0017 | 2.99 |
| 35 | 2.30 | 0.0452 | 0.1638 | 0.3340 | 0.0012 | 0.964 |
| 36 | 2.34 | 0.0284 | 0.0977 | 0.1984 | 0.0028 | 1.58 |
| 37 | 2.44 | 0.0124 | 0.0456 | 0.0931 | 0.0061 | 3.08 |
| 38 | 2.47 | 0.0092 | 0.0338 | 0.0691 | 0.0015 | 4.51 |
| 39 | 2.47 | 0.0094 | 0.0345 | 0.0705 | 0.0014 | 4.43 |
| 40 | 2.47 | 0.0091 | 0.0338 | 0.0690 | 0.0014 | 4.52 |
| 41 | 2.47 | 0.0095 | 0.0350 | 0.0715 | 0.0014 | 4.37 |
| 42 | 2.49 | 0.0132 | 0.0485 | 0.0991 | 0.0017 | 3.17 |
| 43 | 2.50 | 0.0140 | 0.0522 | 0.1068 | 0.0014 | 2.97 |
| 44 | 2.51 | 0.0131 | 0.0488 | 0.0997 | 0.0010 | 3.20 |
| 45 | 2.55 | 0.0145 | 0.0526 | 0.1073 | 0.0016 | 2.94 |
| 46 | 2.57 | 0.0142 | 0.0503 | 0.1025 | 0.0010 | 3.10 |
| 47 | 2.62 | 0.0191 | 0.0684 | 0.1396 | 0.0008 | 2.30 |
| 48 | 2.62 | 0.0202 | 0.0720 | 0.1467 | 0.0008 | 2.19 |
| 49 | 2.63 | 0.0255 | 0.0876 | 0.1777 | 0.0008 | 1.80 |
| 50 | 2.79 | 0.0228 | 0.0749 | 0.1513 | 0.0090 | 1.90 |
| 51 | 2.87 | 0.0398 | 0.1297 | 0.2619 | 0.0015 | 1.21 |
| 52 | 3.02 | 0.0225 | 0.0825 | 0.1684 | 0.0025 | 1.87 |
| 53 | 3.05 | 0.0083 | 0.0312 | 0.0641 | 0.0017 | 4.83 |
| 54 | 3.05 | 0.0083 | 0.0314 | 0.0645 | 0.0013 | 4.86 |
| 55 | 3.05 | 0.0078 | 0.0300 | 0.0618 | 0.0050 | 4.55 |
| 56 | 3.05 | 0.0078 | 0.0300 | 0.0618 | 0.0012 | 5.10 |
| 57 | 3.10 | 0.0149 | 0.0534 | 0.1089 | 0.0009 | 2.93 |
| 58 | 3.17 | 0.0127 | 0.0444 | 0.0902 | 0.0006 | 3.54 |
| 59 | 3.18 | 0.0129 | 0.0452 | 0.0919 | 0.0004 | 3.49 |
| 60 | 3.25 | 0.0212 | 0.0696 | 0.1408 | 0.0013 | 2.24 |
| 61 | 3.25 | 0.0214 | 0.0700 | 0.1415 | 0.0034 | 2.17 |
| 62 | 3.32 | 0.0377 | 0.1335 | 0.2718 | 0.0017 | 1.18 |
| 63 | 3.44 | 0.0129 | 0.0446 | 0.0905 | 0.0007 | 3.51 |
| 64 | 3.47 | 0.0156 | 0.0558 | 0.1136 | 0.0002 | 2.85 |
| 65 | 3.48 | 0.0329 | 0.1102 | 0.2228 | 0.0002 | 1.44 |
| 66 | 3.48 | 0.0340 | 0.1137 | 0.2300 | 0.0002 | 1.40 |
| 67 | 3.79 | 0.0489 | 0.1608 | 0.3251 | 0.0003 | 0.988 |
| 68 | 3.79 | 0.0585 | 0.1925 | 0.3890 | 0.0005 | 0.825 |
| 69 | 3.82 | 0.0511 | 0.1665 | 0.3361 | 0.0008 | 0.952 |
| 70 | 3.82 | 0.0435 | 0.1404 | 0.2832 | 0.0004 | 1.13 |
| 71 | 3.84 | 0.0428 | 0.1381 | 0.2786 | 0.0002 | 1.15 |
| 72 | 3.86 | 0.0840 | 0.2796 | 0.5660 | 0.0029 | 0.563 |
| 73 | 3.87 | 0.0459 | 0.1475 | 0.2974 | 0.0006 | 1.08 |
| 74 | 3.95 | 0.0407 | 0.1304 | 0.2629 | 0.0003 | 1.22 |
| 75 | 3.98 | 0.0420 | 0.1336 | 0.2692 | 0.0003 | 1.19 |
| 76 | 4.00 | 0.0153 | 0.0509 | 0.1030 | 0.0025 | 2.98 |
| 77 | 4.03 | 0.0256 | 0.0921 | 0.1880 | 0.0028 | 1.68 |
| 78 | 4.06 | 0.0539 | 0.1673 | 0.3364 | 0.0004 | 0.949 |
| 79 | 4.10 | 0.0443 | 0.1397 | 0.2813 | 0.0006 | 1.13 |
| 80 | 4.11 | 0.0400 | 0.1280 | 0.2582 | 0.0004 | 1.24 |
| 81 | 4.13 | 0.0572 | 0.1714 | 0.3432 | 0.0011 | 0.923 |
| 82 | 4.17 | 0.0583 | 0.1738 | 0.3478 | 0.0011 | 0.910 |
| 83 | 4.17 | 0.0276 | 0.0868 | 0.1747 | 0.0014 | 1.80 |
| 84 | 4.18 | 0.0237 | 0.0742 | 0.1492 | 0.0018 | 2.10 |
| 85 | 4.18 | 0.0238 | 0.0745 | 0.1497 | 0.0009 | 2.11 |
| 86 | 4.19 | 0.0228 | 0.0705 | 0.1416 | 0.0005 | 2.24 |
| 87 | 4.20 | 0.0232 | 0.0718 | 0.1442 | 0.0005 | 2.20 |
| 88 | 4.23 | 0.0437 | 0.1363 | 0.2741 | 0.0006 | 1.16 |
| 89 | 4.25 | 0.0174 | 0.0529 | 0.1062 | 0.0021 | 2.89 |
| 90 | 4.29 | 0.0345 | 0.1028 | 0.2057 | 0.0042 | 1.49 |
| 91 | 4.38 | 0.0434 | 0.1341 | 0.2695 | 0.0009 | 1.18 |
| 92 | 4.38 | 0.0440 | 0.1358 | 0.2728 | 0.0009 | 1.16 |
| 93 | 4.39 | 0.0524 | 0.1539 | 0.3075 | 0.0034 | 1.01 |
| 94 | 4.42 | 0.0425 | 0.1324 | 0.2661 | 0.0008 | 1.20 |
| 95 | 4.45 | 0.0322 | 0.0984 | 0.1974 | 0.0226 | 1.32 |
| 96 | 4.45 | 0.0307 | 0.0930 | 0.1864 | 0.0029 | 1.66 |
| 97 | 4.46 | 0.0432 | 0.1345 | 0.2703 | 0.0073 | 1.12 |
| 98 | 4.46 | 0.0443 | 0.1374 | 0.2760 | 0.0055 | 1.11 |
| 99 | 4.46 | 0.0358 | 0.1093 | 0.2194 | 0.0043 | 1.40 |
| 100 | 4.48 | 0.0397 | 0.1217 | 0.2442 | 0.0007 | 1.30 |
| 101 | 4.56 | 0.0561 | 0.1686 | 0.3378 | 0.0005 | 0.941 |
| 102 | 4.58 | 0.0574 | 0.1730 | 0.3467 | 0.0001 | 0.919 |
| 103 | 4.63 | 0.0349 | 0.1061 | 0.2128 | 0.0049 | 1.43 |
| 104 | 4.70 | 0.0593 | 0.1707 | 0.3402 | 0.0017 | 0.923 |
| 105 | 4.75 | 0.0246 | 0.0701 | 0.1396 | 0.0271 | 1.64 |
| 106 | 4.76 | 0.0259 | 0.0732 | 0.1456 | 0.0263 | 1.60 |
| 107 | 4.78 | 0.0317 | 0.0894 | 0.1779 | 0.0201 | 1.45 |
| 108 | 4.78 | 0.0252 | 0.0743 | 0.1485 | 0.0098 | 1.89 |
| 109 | 4.78 | 0.0300 | 0.0852 | 0.1695 | 0.0333 | 1.34 |
| 110 | 4.79 | 0.0254 | 0.0754 | 0.1509 | 0.0201 | 1.67 |
| 111 | 4.84 | 0.0276 | 0.0821 | 0.1642 | 0.0109 | 1.71 |
| 112 | 4.86 | 0.0251 | 0.0746 | 0.1493 | 0.0126 | 1.83 |
| 113 | 4.88 | 0.0378 | 0.1110 | 0.2217 | 0.0277 | 1.15 |
| 114 | 4.91 | 0.0749 | 0.2136 | 0.4254 | 0.0084 | 0.717 |
| 115 | 4.92 | 0.0096 | 0.0272 | 0.0542 | 0.0310 | 2.73 |
| 116 | 4.92 | 0.0099 | 0.0280 | 0.0557 | 0.0091 | 4.29 |
| 117 | 4.93 | 0.0112 | 0.0318 | 0.0632 | 0.0074 | 4.06 |
| 118 | 4.93 | 0.0112 | 0.0318 | 0.0633 | 0.0074 | 4.06 |
| 119 | 4.97 | 0.0565 | 0.1621 | 0.3229 | 0.0034 | 0.962 |
| 120 | 4.98 | 0.0332 | 0.0954 | 0.1900 | 0.0032 | 1.61 |
| 121 | 4.99 | 0.0442 | 0.1263 | 0.2516 | 0.0034 | 1.23 |
| 122 | 5.01 | 0.0362 | 0.1111 | 0.2229 | 0.0047 | 1.37 |
| 123 | 5.01 | 0.0425 | 0.1275 | 0.2552 | 0.0044 | 1.21 |
| 124 | 5.07 | 0.0381 | 0.1108 | 0.2211 | 0.0042 | 1.38 |
| 125 | 5.14 | 0.0468 | 0.1348 | 0.2686 | 0.0112 | 1.09 |
| 126 | 5.14 | 0.0471 | 0.1355 | 0.2700 | 0.0024 | 1.15 |
| 127 | 5.16 | 0.0630 | 0.1797 | 0.3578 | 0.0036 | 0.868 |
| 128 | 5.21 | 0.0369 | 0.1074 | 0.2145 | 0.0039 | 1.43 |
| 129 | 5.22 | 0.0254 | 0.0737 | 0.1470 | 0.0025 | 2.09 |
| 130 | 5.22 | 0.0337 | 0.0986 | 0.1969 | 0.0045 | 1.54 |
| 131 | 5.23 | 0.0256 | 0.0738 | 0.1473 | 0.0033 | 2.06 |
| 132 | 5.25 | 0.0425 | 0.1222 | 0.2436 | 0.0070 | 1.23 |
| 133 | 5.29 | 0.0698 | 0.2018 | 0.4025 | 0.0108 | 0.749 |
| 134 | 5.30 | 0.0188 | 0.0515 | 0.1021 | 0.0041 | 2.86 |
| 135 | 5.30 | 0.0292 | 0.0823 | 0.1636 | 0.0044 | 1.83 |
| 136 | 5.32 | 0.0553 | 0.1524 | 0.3022 | 0.0041 | 1.02 |
| 137 | 5.32 | 0.0565 | 0.1555 | 0.3083 | 0.0042 | 0.997 |
| 138 | 5.35 | 0.0701 | 0.2007 | 0.3997 | 0.0092 | 0.758 |
| 139 | 5.46 | 0.0581 | 0.1694 | 0.3381 | 0.0196 | 0.842 |
| 140 | 5.52 | 0.0645 | 0.1827 | 0.3635 | 0.0660 | 0.640 |
| 141 | 5.65 | 0.0686 | 0.1931 | 0.3839 | 0.0028 | 0.812 |
| 142 | 5.89 | 0.0699 | 0.1892 | 0.3744 | 0.0158 | 0.777 |
| 143 | 6.16 | 0.1068 | 0.2863 | 0.5660 | 0.0036 | 0.549 |
| 144 | 6.20 | 0.0780 | 0.2089 | 0.4130 | 0.0029 | 0.751 |
| 145 | 6.36 | 0.0888 | 0.2363 | 0.4668 | 0.0050 | 0.660 |
| 146 | 6.49 | 0.0464 | 0.1249 | 0.2472 | 0.0003 | 1.27 |
| 147 | 6.50 | 0.0415 | 0.1116 | 0.2208 | 0.0001 | 1.42 |
| 148 | 6.52 | 0.0836 | 0.2206 | 0.4353 | 0.0010 | 0.718 |
| 149 | 6.52 | 0.0736 | 0.1953 | 0.3855 | 0.0009 | 0.811 |
| 150 | 6.55 | 0.0588 | 0.1592 | 0.3152 | 0.0007 | 0.995 |
| 151 | 6.61 | 0.0503 | 0.1361 | 0.2694 | 0.0000 | 1.17 |
| 152 | 6.61 | 0.0434 | 0.1183 | 0.2344 | 0.0000 | 1.35 |
| 153 | 6.61 | 0.0503 | 0.1376 | 0.2727 | 0.0000 | 1.16 |
| 154 | 6.62 | 0.0456 | 0.1251 | 0.2481 | 0.0000 | 1.27 |
| 155 | 6.66 | 0.0555 | 0.1755 | 0.3537 | 0.0000 | 0.907 |
| 156 | 6.66 | 0.0542 | 0.1724 | 0.3477 | 0.0000 | 0.923 |
| 157 | 6.67 | 0.0537 | 0.1647 | 0.3310 | 0.0004 | 0.964 |
| 158 | 6.68 | 0.0623 | 0.1849 | 0.3703 | 0.0005 | 0.858 |
| 159 | 6.73 | 0.0782 | 0.2062 | 0.4068 | 0.0034 | 0.760 |
| 160 | 6.76 | 0.0595 | 0.1701 | 0.3389 | 0.0026 | 0.922 |
| 161 | 6.77 | 0.0651 | 0.1869 | 0.3726 | 0.0013 | 0.846 |
| 162 | 6.82 | 0.0460 | 0.1211 | 0.2388 | 0.0052 | 1.26 |
| 163 | 6.90 | 0.0470 | 0.1230 | 0.2424 | 0.0033 | 1.26 |
| 164 | 6.90 | 0.1657 | 0.4229 | 0.8312 | 0.0049 | 0.372 |
| 165 | 7.09 | 0.0688 | 0.1780 | 0.3503 | 0.0111 | 0.842 |
| 166 | 7.12 | 0.0633 | 0.1634 | 0.3217 | 0.0073 | 0.932 |
| 167 | 7.44 | 0.0332 | 0.0845 | 0.1661 | 0.0024 | 1.83 |
| 168 | 7.78 | 0.0333 | 0.0842 | 0.1653 | 0.0334 | 1.35 |
| 169 | 7.98 | 0.0521 | 0.1280 | 0.2503 | 0.0145 | 1.12 |
| 170 | 7.98 | 0.0504 | 0.1237 | 0.2419 | 0.0147 | 1.15 |
| 171 | 8.26 | 0.0332 | 0.0811 | 0.1584 | 0.0297 | 1.44 |
| 172 | 8.26 | 0.0311 | 0.0761 | 0.1488 | 0.0233 | 1.60 |
| 173 | 8.45 | 0.0482 | 0.1168 | 0.2280 | 0.0209 | 1.16 |
| 174 | 8.45 | 0.0468 | 0.1135 | 0.2216 | 0.0183 | 1.21 |
| 175 | 8.51 | 0.0486 | 0.1176 | 0.2294 | 0.0253 | 1.11 |
| 176 | 8.51 | 0.0468 | 0.1132 | 0.2208 | 0.0258 | 1.14 |
| 177 | 8.73 | 0.0179 | 0.0427 | 0.0831 | 0.0000 | 3.73 |
| 178 | 8.73 | 0.0185 | 0.0441 | 0.0860 | 0.0000 | 3.61 |
| 179 | 8.75 | 0.0210 | 0.0501 | 0.0975 | 0.0001 | 3.18 |
| 180 | 8.75 | 0.0209 | 0.0497 | 0.0968 | 0.0000 | 3.20 |

Over the whole mesh at 300 K, with the branches numbered by frequency and the means weighted by heat capacity:

| Branch | Mean THz | Heat capacity (kJ/(m³ K)) | Mean speed (km/s) | Mean width (THz) | Particle conductivity (mW/(m K)) |
| --- | --- | --- | --- | --- | --- |
| 1 | 1.02 | 10.5 | 1.424 | 0.0320 | 71.1 |
| 2 | 1.16 | 10.5 | 1.151 | 0.0301 | 134.0 |
| 3 | 1.25 | 10.5 | 0.939 | 0.0334 | 35.5 |
| 4 | 1.27 | 10.8 | 1.145 | 0.0252 | 43.6 |
| 5 | 1.31 | 10.8 | 1.029 | 0.0245 | 38.7 |
| 6 | 1.35 | 10.7 | 0.740 | 0.0355 | 27.9 |
| 7 | 1.41 | 10.7 | 1.215 | 0.0299 | 129.3 |
| 8 | 1.46 | 10.7 | 0.651 | 0.0424 | 9.7 |
| 9 | 1.52 | 10.7 | 0.946 | 0.0349 | 34.1 |
| 10 | 1.55 | 10.7 | 0.580 | 0.0405 | 10.7 |
| 11 | 1.61 | 10.7 | 0.986 | 0.0333 | 27.7 |
| 12 | 1.65 | 10.7 | 0.554 | 0.0382 | 11.7 |
| 13 | 1.68 | 10.7 | 0.857 | 0.0316 | 23.7 |
| 14 | 1.71 | 10.7 | 0.637 | 0.0360 | 9.4 |
| 15 | 1.73 | 10.7 | 0.835 | 0.0309 | 29.3 |
| 16 | 1.78 | 10.7 | 0.587 | 0.0328 | 9.6 |
| 17 | 1.81 | 10.7 | 0.719 | 0.0354 | 11.8 |
| 18 | 1.85 | 10.7 | 0.875 | 0.0385 | 20.0 |
| 19 | 1.87 | 10.7 | 1.086 | 0.0318 | 28.4 |
| 20 | 1.90 | 10.7 | 1.193 | 0.0345 | 34.5 |
| 21 | 1.93 | 10.7 | 1.227 | 0.0350 | 36.0 |
| 22 | 1.95 | 10.7 | 1.133 | 0.0327 | 31.5 |
| 23 | 1.98 | 10.7 | 0.780 | 0.0399 | 15.5 |
| 24 | 2.02 | 10.7 | 0.763 | 0.0379 | 12.4 |
| 25 | 2.04 | 10.7 | 0.825 | 0.0401 | 14.3 |
| 26 | 2.09 | 10.7 | 0.810 | 0.0446 | 12.2 |
| 27 | 2.11 | 10.7 | 0.794 | 0.0435 | 11.7 |
| 28 | 2.15 | 10.7 | 0.826 | 0.0437 | 12.0 |
| 29 | 2.19 | 10.7 | 0.844 | 0.0440 | 14.2 |
| 30 | 2.22 | 10.7 | 0.635 | 0.0492 | 8.1 |
| 31 | 2.24 | 10.7 | 0.686 | 0.0541 | 10.1 |
| 32 | 2.27 | 10.7 | 0.548 | 0.0669 | 4.6 |
| 33 | 2.29 | 10.7 | 0.480 | 0.0612 | 3.4 |
| 34 | 2.31 | 10.7 | 0.562 | 0.0668 | 4.1 |
| 35 | 2.32 | 10.7 | 0.400 | 0.0657 | 2.2 |
| 36 | 2.35 | 10.7 | 0.597 | 0.0575 | 5.8 |
| 37 | 2.38 | 10.7 | 0.457 | 0.0684 | 3.1 |
| 38 | 2.40 | 10.7 | 0.508 | 0.0594 | 5.1 |
| 39 | 2.42 | 10.7 | 0.378 | 0.0638 | 3.1 |
| 40 | 2.44 | 10.7 | 0.870 | 0.0551 | 14.7 |
| 41 | 2.46 | 10.7 | 0.497 | 0.0595 | 4.8 |
| 42 | 2.48 | 10.7 | 0.604 | 0.0601 | 5.5 |
| 43 | 2.51 | 10.6 | 0.685 | 0.0581 | 7.9 |
| 44 | 2.56 | 10.6 | 0.828 | 0.0606 | 9.0 |
| 45 | 2.59 | 10.6 | 1.114 | 0.0491 | 30.6 |
| 46 | 2.62 | 10.6 | 1.200 | 0.0493 | 29.6 |
| 47 | 2.67 | 10.6 | 0.926 | 0.0535 | 16.2 |
| 48 | 2.73 | 10.6 | 0.912 | 0.0562 | 12.7 |
| 49 | 2.77 | 10.6 | 1.141 | 0.0666 | 15.5 |
| 50 | 2.81 | 10.6 | 0.596 | 0.0591 | 7.4 |
| 51 | 2.84 | 10.6 | 0.518 | 0.0638 | 7.5 |
| 52 | 2.88 | 10.6 | 0.580 | 0.0575 | 12.6 |
| 53 | 2.91 | 10.6 | 0.365 | 0.0586 | 2.3 |
| 54 | 2.94 | 10.6 | 0.726 | 0.0628 | 6.8 |
| 55 | 2.97 | 10.6 | 0.438 | 0.0550 | 3.1 |
| 56 | 2.99 | 10.6 | 0.344 | 0.0619 | 1.9 |
| 57 | 3.01 | 10.6 | 0.468 | 0.0575 | 4.3 |
| 58 | 3.04 | 10.6 | 0.360 | 0.0583 | 2.2 |
| 59 | 3.08 | 10.6 | 0.410 | 0.0594 | 2.9 |
| 60 | 3.12 | 10.6 | 0.458 | 0.0585 | 3.2 |
| 61 | 3.22 | 10.6 | 0.291 | 0.1038 | 1.7 |
| 62 | 3.37 | 10.5 | 1.062 | 0.0900 | 20.4 |
| 63 | 3.42 | 10.5 | 0.943 | 0.0969 | 14.0 |
| 64 | 3.46 | 10.5 | 1.119 | 0.0854 | 14.6 |
| 65 | 3.54 | 10.5 | 0.366 | 0.1267 | 2.0 |
| 66 | 3.60 | 10.5 | 0.432 | 0.1049 | 1.7 |
| 67 | 3.68 | 10.5 | 0.629 | 0.1368 | 4.7 |
| 68 | 3.72 | 10.5 | 0.465 | 0.1312 | 2.3 |
| 69 | 3.75 | 10.5 | 0.309 | 0.1448 | 1.0 |
| 70 | 3.77 | 10.5 | 0.164 | 0.1456 | 0.2 |
| 71 | 3.79 | 10.5 | 0.204 | 0.1421 | 0.4 |
| 72 | 3.81 | 10.5 | 0.172 | 0.1451 | 0.3 |
| 73 | 3.82 | 10.5 | 0.160 | 0.1467 | 0.2 |
| 74 | 3.85 | 10.5 | 0.254 | 0.1341 | 0.6 |
| 75 | 3.87 | 10.5 | 0.272 | 0.1330 | 0.6 |
| 76 | 3.89 | 10.5 | 0.253 | 0.1385 | 0.4 |
| 77 | 3.92 | 10.4 | 0.328 | 0.1472 | 0.7 |
| 78 | 3.95 | 10.4 | 0.214 | 0.1224 | 0.3 |
| 79 | 3.99 | 10.4 | 0.248 | 0.1174 | 0.4 |
| 80 | 4.02 | 10.4 | 0.224 | 0.1123 | 0.3 |
| 81 | 4.06 | 10.4 | 0.294 | 0.1256 | 0.6 |
| 82 | 4.09 | 10.4 | 0.243 | 0.1223 | 0.4 |
| 83 | 4.11 | 10.4 | 0.252 | 0.1200 | 0.4 |
| 84 | 4.14 | 10.4 | 0.203 | 0.1274 | 0.3 |
| 85 | 4.16 | 10.4 | 0.272 | 0.1140 | 0.5 |
| 86 | 4.18 | 10.4 | 0.288 | 0.1119 | 0.5 |
| 87 | 4.21 | 10.4 | 0.429 | 0.1255 | 1.5 |
| 88 | 4.23 | 10.4 | 0.388 | 0.1276 | 1.2 |
| 89 | 4.26 | 10.4 | 0.314 | 0.1184 | 0.7 |
| 90 | 4.29 | 10.4 | 0.331 | 0.1206 | 0.7 |
| 91 | 4.32 | 10.4 | 0.207 | 0.1259 | 0.3 |
| 92 | 4.34 | 10.4 | 0.302 | 0.1176 | 0.7 |
| 93 | 4.37 | 10.4 | 0.349 | 0.1176 | 0.7 |
| 94 | 4.39 | 10.4 | 0.275 | 0.1260 | 0.5 |
| 95 | 4.42 | 10.4 | 0.239 | 0.1292 | 0.5 |
| 96 | 4.44 | 10.3 | 0.181 | 0.1173 | 0.2 |
| 97 | 4.46 | 10.3 | 0.139 | 0.1295 | 0.1 |
| 98 | 4.48 | 10.3 | 0.144 | 0.1313 | 0.1 |
| 99 | 4.50 | 10.3 | 0.129 | 0.1270 | 0.1 |
| 100 | 4.51 | 10.3 | 0.130 | 0.1212 | 0.1 |
| 101 | 4.54 | 10.3 | 0.197 | 0.1301 | 0.2 |
| 102 | 4.57 | 10.3 | 0.196 | 0.1187 | 0.3 |
| 103 | 4.59 | 10.3 | 0.246 | 0.2006 | 0.4 |
| 104 | 4.61 | 10.3 | 0.312 | 0.1206 | 0.6 |
| 105 | 4.63 | 10.3 | 0.318 | 0.1279 | 0.6 |
| 106 | 4.65 | 10.3 | 0.457 | 0.1273 | 1.2 |
| 107 | 4.67 | 10.3 | 0.293 | 0.1259 | 0.5 |
| 108 | 4.70 | 10.3 | 0.367 | 0.1242 | 0.8 |
| 109 | 4.72 | 10.3 | 0.324 | 0.1216 | 0.7 |
| 110 | 4.75 | 10.3 | 0.302 | 0.1295 | 0.6 |
| 111 | 4.77 | 10.3 | 0.291 | 0.1257 | 0.5 |
| 112 | 4.79 | 10.3 | 0.272 | 0.1252 | 0.4 |
| 113 | 4.81 | 10.3 | 0.322 | 0.1303 | 0.6 |
| 114 | 4.83 | 10.3 | 0.316 | 0.1333 | 0.6 |
| 115 | 4.85 | 10.3 | 0.340 | 0.1250 | 0.8 |
| 116 | 4.87 | 10.3 | 0.335 | 0.1158 | 0.7 |
| 117 | 4.89 | 10.3 | 0.361 | 0.1127 | 0.8 |
| 118 | 4.92 | 10.3 | 0.355 | 0.1106 | 0.8 |
| 119 | 4.94 | 10.2 | 0.317 | 0.1041 | 0.7 |
| 120 | 4.97 | 10.2 | 0.261 | 0.1182 | 0.4 |
| 121 | 5.01 | 10.2 | 0.316 | 0.1288 | 0.6 |
| 122 | 5.04 | 10.2 | 0.435 | 0.1388 | 1.2 |
| 123 | 5.07 | 10.2 | 0.470 | 0.1557 | 1.2 |
| 124 | 5.09 | 10.2 | 0.462 | 0.1489 | 1.5 |
| 125 | 5.12 | 10.2 | 0.281 | 0.1397 | 0.4 |
| 126 | 5.14 | 10.2 | 0.357 | 0.1426 | 0.6 |
| 127 | 5.17 | 10.2 | 0.271 | 0.1614 | 0.3 |
| 128 | 5.20 | 10.2 | 0.221 | 0.1546 | 0.2 |
| 129 | 5.24 | 10.2 | 0.279 | 0.1641 | 0.3 |
| 130 | 5.28 | 10.2 | 0.247 | 0.1735 | 0.3 |
| 131 | 5.32 | 10.2 | 0.211 | 0.1880 | 0.2 |
| 132 | 5.36 | 10.2 | 0.233 | 0.1735 | 0.2 |
| 133 | 5.39 | 10.1 | 0.259 | 0.1758 | 0.3 |
| 134 | 5.42 | 10.1 | 0.328 | 0.1468 | 0.8 |
| 135 | 5.44 | 10.1 | 0.259 | 0.1254 | 0.4 |
| 136 | 5.46 | 10.1 | 0.331 | 0.1310 | 0.7 |
| 137 | 5.48 | 10.1 | 0.443 | 0.1452 | 1.0 |
| 138 | 5.52 | 10.1 | 0.288 | 0.1457 | 0.4 |
| 139 | 5.55 | 10.1 | 0.426 | 0.1545 | 1.4 |
| 140 | 5.58 | 10.1 | 0.343 | 0.1973 | 0.8 |
| 141 | 5.63 | 10.1 | 0.365 | 0.1661 | 0.5 |
| 142 | 5.72 | 10.1 | 0.475 | 0.1850 | 1.2 |
| 143 | 5.78 | 10.1 | 0.950 | 0.1931 | 3.7 |
| 144 | 5.85 | 10.0 | 0.794 | 0.1756 | 2.4 |
| 145 | 5.92 | 10.0 | 0.841 | 0.1627 | 3.2 |
| 146 | 5.98 | 10.0 | 1.125 | 0.1530 | 5.1 |
| 147 | 6.08 | 10.0 | 0.814 | 0.1588 | 2.9 |
| 148 | 6.15 | 10.0 | 0.918 | 0.1611 | 3.4 |
| 149 | 6.18 | 10.0 | 0.814 | 0.1834 | 2.8 |
| 150 | 6.23 | 9.9 | 0.687 | 0.1617 | 2.3 |
| 151 | 6.30 | 9.9 | 0.412 | 0.1900 | 0.7 |
| 152 | 6.35 | 9.9 | 0.297 | 0.1804 | 0.3 |
| 153 | 6.38 | 9.9 | 0.363 | 0.1833 | 0.5 |
| 154 | 6.43 | 9.9 | 0.552 | 0.1834 | 1.2 |
| 155 | 6.55 | 9.9 | 0.541 | 0.2145 | 0.9 |
| 156 | 6.71 | 9.8 | 0.231 | 0.2912 | 0.1 |
| 157 | 6.81 | 9.8 | 0.387 | 0.2196 | 0.4 |
| 158 | 6.96 | 9.7 | 0.435 | 0.1927 | 0.8 |
| 159 | 7.11 | 9.7 | 0.303 | 0.1748 | 0.4 |
| 160 | 7.20 | 9.7 | 0.435 | 0.1588 | 1.3 |
| 161 | 7.34 | 9.6 | 1.000 | 0.1128 | 6.7 |
| 162 | 7.45 | 9.6 | 0.936 | 0.1123 | 5.8 |
| 163 | 7.50 | 9.6 | 1.106 | 0.1076 | 7.7 |
| 164 | 7.54 | 9.6 | 1.300 | 0.1187 | 11.3 |
| 165 | 7.58 | 9.6 | 1.280 | 0.1077 | 10.2 |
| 166 | 7.66 | 9.5 | 0.985 | 0.1344 | 7.8 |
| 167 | 7.74 | 9.5 | 1.009 | 0.1208 | 7.7 |
| 168 | 7.90 | 9.5 | 0.691 | 0.1177 | 4.6 |
| 169 | 7.99 | 9.4 | 0.671 | 0.1339 | 4.1 |
| 170 | 8.10 | 9.4 | 0.876 | 0.1060 | 4.8 |
| 171 | 8.16 | 9.4 | 0.565 | 0.1060 | 2.5 |
| 172 | 8.24 | 9.4 | 0.496 | 0.1313 | 1.4 |
| 173 | 8.37 | 9.3 | 0.429 | 0.1381 | 1.4 |
| 174 | 8.40 | 9.3 | 0.474 | 0.1266 | 1.7 |
| 175 | 8.51 | 9.3 | 0.437 | 0.1123 | 0.9 |
| 176 | 8.54 | 9.3 | 0.426 | 0.1123 | 0.9 |
| 177 | 8.58 | 9.2 | 0.374 | 0.0971 | 0.8 |
| 178 | 8.60 | 9.2 | 0.365 | 0.1030 | 0.7 |
| 179 | 8.62 | 9.2 | 0.432 | 0.1049 | 1.3 |
| 180 | 8.65 | 9.2 | 0.457 | 0.1121 | 1.3 |

The heat capacity comes to 1.85 MJ/(m³ K), and the last column to 1.37 W/(m K). The mean mode moves at 0.54 km/s and has a width of 0.11 THz, against a mean spacing between branches of 8.75/180 = 0.049 THz. Weighted by the particle conductivity, the median speed is 1.74 km/s, the median lifetime 5.4 ps and the median mean free path 9.0 nm.

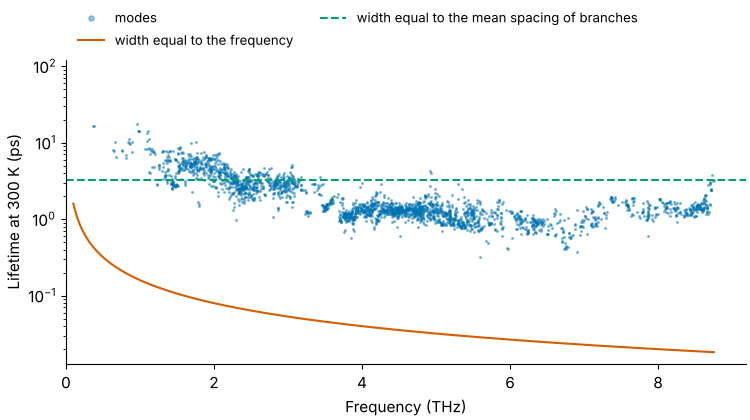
The lifetimes at 300 K of 2,500 modes of ordering F3-43, picked at random from the mesh's distinct wave vectors. Modes below the dashed line overlap their neighbours, as do some above it where branches crowd. Below the solid line a mode would hardly oscillate, and none of those drawn lies there.

#### The conductivity

Conductivities are in W/(m K). x, y and z are the Cartesian axes in which the conventional cell's unit vectors are a = (−0.499, −0.866, −0.001), b = (−1.000, 0.000, −0.001), c = (−0.079, −0.001, −0.997).

| T (K) | xx | yy | zz | yz | xz | xy | Mean as particles | Mean between branches | Mean in total | Width ÷ frequency, capped at 100%, mean by heat capacity |
| --- | --- | --- | --- | --- | --- | --- | --- | --- | --- | --- |
| 50 | 18.058 | 17.977 | 1.608 | 0.211 | −0.367 | 0.334 | 12.277 | 0.271 | 12.548 | 0.3% |
| 100 | 7.045 | 7.034 | 0.586 | 0.046 | −0.095 | 0.082 | 4.383 | 0.505 | 4.888 | 0.8% |
| 150 | 4.768 | 4.766 | 0.446 | 0.025 | −0.056 | 0.041 | 2.776 | 0.550 | 3.327 | 1.2% |
| 200 | 3.717 | 3.716 | 0.396 | 0.018 | −0.040 | 0.027 | 2.060 | 0.550 | 2.610 | 1.6% |
| 300 | 2.663 | 2.662 | 0.355 | 0.011 | −0.026 | 0.017 | 1.371 | 0.523 | 1.893 | 2.4% |
| 400 | 2.121 | 2.119 | 0.334 | 0.008 | −0.020 | 0.013 | 1.030 | 0.495 | 1.524 | 3.2% |
| 500 | 1.786 | 1.784 | 0.319 | 0.007 | −0.016 | 0.011 | 0.825 | 0.471 | 1.296 | 4.0% |
| 600 | 1.558 | 1.556 | 0.308 | 0.005 | −0.013 | 0.010 | 0.689 | 0.452 | 1.141 | 4.8% |
| 750 | 1.326 | 1.323 | 0.296 | 0.004 | −0.010 | 0.008 | 0.552 | 0.430 | 0.981 | 6.1% |
| 900 | 1.167 | 1.165 | 0.286 | 0.004 | −0.009 | 0.007 | 0.460 | 0.412 | 0.873 | 7.3% |

At 300 K the principal values are 0.354, 2.65 and 2.68, and the terms between branches give 28% of the mean. From 300 to 600 K the mean goes as T to the power −0.73, where particles with a classical heat capacity would give −1. The value at 50 K hangs on few modes, and is the least sure.

With the heat capacity C, the mean conductivity gives the diffusivity κ/C, which sets how fast a change of temperature spreads, and the effusivity √(κC), which sets how much heat a surface takes up.

| T (K) | κ (W/(m K)) | C (MJ/(m³ K)) | Diffusivity (mm²/s) | Effusivity (W √s/(m² K)) |
| --- | --- | --- | --- | --- |
| 100 | 4.89 | 1.36 | 3.61 | 2570 |
| 300 | 1.89 | 1.85 | 1.02 | 1870 |
| 600 | 1.14 | 1.92 | 0.594 | 1480 |

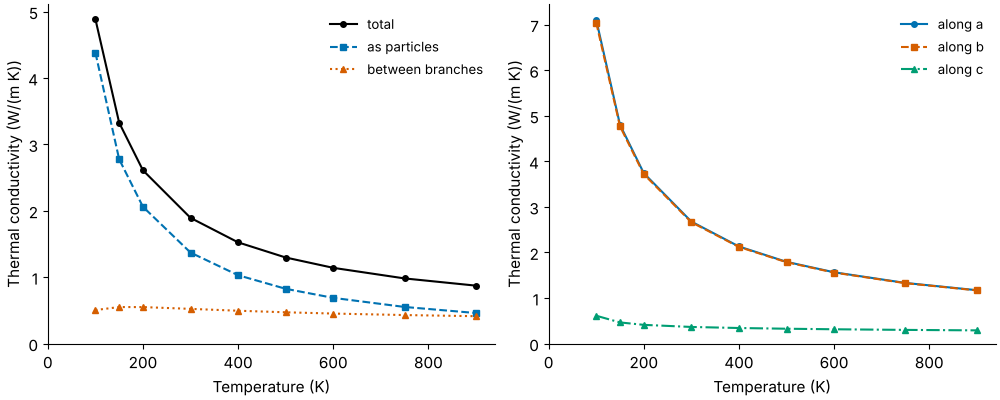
The lattice's thermal conductivity of ordering F3-43, from the first run (on a mesh, with Lorentzian lines), as the mean over directions with its two parts (left), and in total along the conventional cell's axes (right).

#### Which phonons carry it

| Frequency (THz) | Particle conductivity at 300 K (mW/(m K)) |
| --- | --- |
| 0.00 to 0.44 | 26.9 |
| 0.44 to 0.88 | 133.2 |
| 0.88 to 1.31 | 259.3 |
| 1.31 to 1.75 | 189.8 |
| 1.75 to 2.19 | 283.1 |
| 2.19 to 2.63 | 128.5 |
| 2.63 to 3.06 | 124.3 |
| 3.06 to 3.50 | 55.2 |
| 3.50 to 3.94 | 15.5 |
| 3.94 to 4.38 | 10.2 |
| 4.38 to 4.81 | 9.2 |
| 4.81 to 5.25 | 11.1 |
| 5.25 to 5.69 | 8.7 |
| 5.69 to 6.13 | 16.7 |
| 6.13 to 6.57 | 12.0 |
| 6.57 to 7.00 | 2.4 |
| 7.00 to 7.44 | 26.8 |
| 7.44 to 7.88 | 32.2 |
| 7.88 to 8.32 | 18.7 |
| 8.32 to 8.75 | 6.9 |

| Mean free path up to (nm) | Share of the particle conductivity |
| --- | --- |
| 0.24 | 0.2% |
| 0.48 | 1.2% |
| 0.96 | 4.4% |
| 1.9 | 9.3% |
| 3.9 | 23.1% |
| 7.7 | 44.8% |
| 15 | 74.1% |
| 31 | 81.8% |
| 62 | 93.4% |

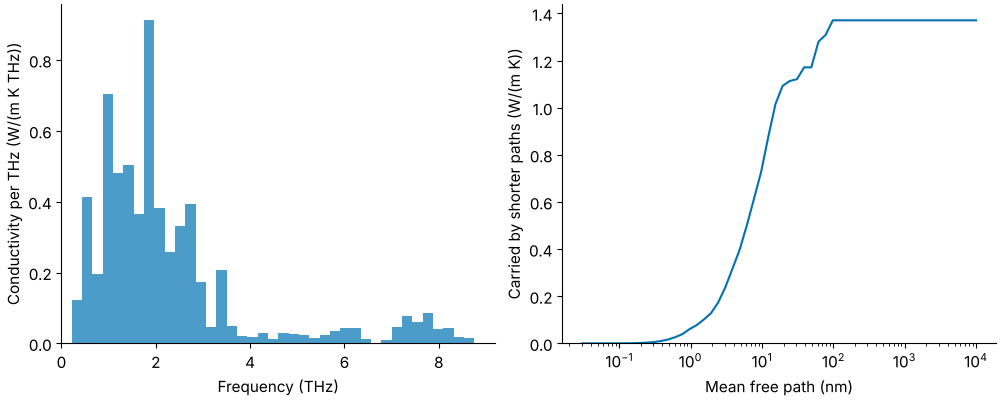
Which phonons of ordering F3-43 carry the particle part of the conductivity at 300 K, by frequency (left) and accumulated over mean free path (right). Half of it comes from under 1.9 THz, and half from paths shorter than 9.0 nm.

Walls a distance L apart add a rate of about v/L to each mode. This is the mean conductivity with them, taking the terms between branches as unchanged, beside that of an isotopically pure crystal.

| T (K) | Large crystal | L = 10 nm | L = 30 nm | L = 100 nm | L = 1,000 nm | No isotopes |
| --- | --- | --- | --- | --- | --- | --- |
| 100 | 4.89 | 1.61 | 2.46 | 3.44 | 4.60 | 5.12 |
| 300 | 1.89 | 1.24 | 1.51 | 1.72 | 1.87 | 1.92 |
| 600 | 1.14 | 0.908 | 1.02 | 1.09 | 1.14 | 1.15 |

#### Convergence

At 300 K, as means over directions in W/(m K):

| Run | Wave vectors | Range of the constants (Å) | As particles | Between branches | Total |
| --- | --- | --- | --- | --- | --- |
| Main | 49 | 6.44 | 1.371 | 0.523 | 1.893 |
| Coarser mesh | 25 | 6.44 | 1.249 | 0.516 | 1.765 |
| Coarser mesh and shorter range | 25 | 5.28 | 1.274 | 0.518 | 1.792 |

The conductivity of ordering F3-43 by mesh, at 300 K in W/(m K):

| Run | Wave vectors | Of those, on the line through Γ along the cell's longest repeat | Along that repeat | Along a | Along b | Along c | Mean | Largest share of the particle part in one mode and its images |
| --- | --- | --- | --- | --- | --- | --- | --- | --- |
| Main | 49 | 1 | 0.355 | 2.68 | 2.66 | 0.365 | 1.89 | 3% |
| Second run | 108 | 3 | 0.772 | 2.50 | 2.50 | 0.783 | 1.92 | 4% |

The bar below also uses the test against r²SCAN+rVV10 that was made for the thermal expansion, in which the potential's harmonic forces were 1.04 times DFT's, and its anharmonic ones 1.02 times.

The runs' differences give an error bar on the mean at 300 K. Where the finer mesh gives more, what a mesh misses is taken to go as its spacing. The particle part goes as the harmonic constants to the power 3.5, over the square of the cubic ones, and the coherence roughly as the root of the harmonic ones. Scaling each set to match DFT's forces gives the last two rows.

| Source | Arithmetic | Change (W/(m K)) |
| --- | --- | --- |
| Mesh, carried on to an endless one | (1.893 − 1.765)/(∛(49/25) − 1) | 0.509 |
| Range of the constants | 1.792 − 1.765 | 0.027 |
| The potential against DFT, in the particle part | 1.371 × (1.02²/1.04^3.5 − 1) | −0.128 |
| The potential against DFT, in the coherence | 0.523 × (1/√1.04 − 1) | −0.010 |

The root of the sum of their squares is 0.526 W/(m K).

A finite mesh misses the longest sound waves, and relaxation times treat collisions that keep the crystal momentum as if they resisted the flow. Both tend to make the value too low, and leaving out four-phonon scattering and defects makes it too high.

### Ordering F3-9

The structure (60 atoms in the primitive cell) is at rest in the potential, and its harmonic constants come from a supercell of 420 atoms.

#### How anharmonic it is

Six supercells were drawn at each temperature from the harmonic phonons' own distribution of displacements, with zero-point motion and without modes under 0.3 THz. The measure is the rms of the force that the harmonic constants miss, over the rms of the whole force. Perturbation theory is taken here to be rough where that passes 0.4.

| T (K) | All atoms | Na | Zn | As | Se |
| --- | --- | --- | --- | --- | --- |
| 100 | 0.171 | 0.179 | 0.184 | 0.143 | 0.192 |
| 300 | 0.278 | 0.280 | 0.288 | 0.239 | 0.316 |
| 600 | 0.389 | 0.399 | 0.399 | 0.324 | 0.442 |

#### Third-order force constants

Each atom of the primitive cell was moved by ±0.03 Å along each axis, together with each atom within 6.44 Å of it, in a supercell of 240 atoms. That took 107,424 supercells. From the force F on a third atom, Φ = −[F(+,+) − F(+,−) − F(−,+) + F(−,−)]/(4h²), where h is the step. The constants were kept for the 77,388 ordered sets of three atoms, the first in the primitive cell, that all lie within that range of one another. They should not depend on the order of the three, and averaging over the orders changed them by 1.10%. They should also sum to zero over any one atom, since moving the whole crystal costs nothing. The cut-off breaks that rule slightly, and restoring it changed them by 0.92%.

#### Widths

A mode decays into two others, or merges with one, at a rate given by the golden rule, and its width is that rate over 2π. The sum runs over a mesh of 144 wave vectors, of which 48 are distinct, with tetrahedra for the conservation of energy. Natural isotopes add a width that doesn't depend on temperature. Widths here are full widths in THz, and a lifetime is τ = 1/(2π × width). These are the optical modes at Γ. The rule fails for a mode that is wider than its frequency, and overstates the isotopes' width in a flat branch. No separate long-range electric term is added to the phonons, so the splitting of longitudinal from transverse optical modes is missing at Γ and rough near it.

| Mode | THz | Width at 100 K | 300 K | 600 K | From isotopes | Lifetime at 300 K (ps) |
| --- | --- | --- | --- | --- | --- | --- |
| 4 | 0.65 | 0.0046 | 0.0183 | 0.0377 | 0.0000 | 8.68 |
| 5 | 0.65 | 0.0052 | 0.0207 | 0.0427 | 0.0000 | 7.67 |
| 6 | 0.67 | 0.0041 | 0.0165 | 0.0339 | 0.0000 | 9.66 |
| 7 | 0.67 | 0.0045 | 0.0179 | 0.0368 | 0.0000 | 8.90 |
| 8 | 1.11 | 0.0036 | 0.0141 | 0.0290 | 0.0000 | 11.2 |
| 9 | 1.12 | 0.0031 | 0.0122 | 0.0250 | 0.0000 | 13.0 |
| 10 | 1.14 | 0.0132 | 0.0530 | 0.1090 | 0.0000 | 3.00 |
| 11 | 1.14 | 0.0124 | 0.0496 | 0.1022 | 0.0000 | 3.20 |
| 12 | 1.35 | 0.0019 | 0.0070 | 0.0144 | 0.0001 | 22.5 |
| 13 | 1.35 | 0.0020 | 0.0075 | 0.0154 | 0.0001 | 21.0 |
| 14 | 1.50 | 0.0128 | 0.0471 | 0.0963 | 0.0027 | 3.19 |
| 15 | 1.51 | 0.0124 | 0.0460 | 0.0941 | 0.0027 | 3.27 |
| 16 | 1.64 | 0.0083 | 0.0323 | 0.0663 | 0.0002 | 4.89 |
| 17 | 1.64 | 0.0083 | 0.0323 | 0.0663 | 0.0003 | 4.89 |
| 18 | 1.68 | 0.0055 | 0.0209 | 0.0428 | 0.0007 | 7.37 |
| 19 | 1.69 | 0.0072 | 0.0277 | 0.0568 | 0.0004 | 5.67 |
| 20 | 1.70 | 0.0076 | 0.0290 | 0.0595 | 0.0003 | 5.42 |
| 21 | 1.87 | 0.0077 | 0.0298 | 0.0612 | 0.0004 | 5.27 |
| 22 | 1.89 | 0.0074 | 0.0282 | 0.0579 | 0.0004 | 5.57 |
| 23 | 2.05 | 0.0214 | 0.0768 | 0.1565 | 0.0008 | 2.05 |
| 24 | 2.06 | 0.0363 | 0.1314 | 0.2678 | 0.0011 | 1.20 |
| 25 | 2.07 | 0.0142 | 0.0513 | 0.1046 | 0.0005 | 3.07 |
| 26 | 2.08 | 0.0289 | 0.1045 | 0.2129 | 0.0007 | 1.51 |
| 27 | 2.14 | 0.0104 | 0.0376 | 0.0766 | 0.0012 | 4.10 |
| 28 | 2.14 | 0.0103 | 0.0376 | 0.0766 | 0.0013 | 4.10 |
| 29 | 2.19 | 0.0140 | 0.0506 | 0.1030 | 0.0006 | 3.11 |
| 30 | 2.20 | 0.0117 | 0.0423 | 0.0862 | 0.0017 | 3.62 |
| 31 | 2.20 | 0.0142 | 0.0516 | 0.1051 | 0.0014 | 3.00 |
| 32 | 2.22 | 0.0185 | 0.0666 | 0.1357 | 0.0005 | 2.37 |
| 33 | 2.25 | 0.0137 | 0.0493 | 0.1005 | 0.0005 | 3.19 |
| 34 | 2.28 | 0.0218 | 0.0780 | 0.1589 | 0.0006 | 2.02 |
| 35 | 2.31 | 0.0170 | 0.0626 | 0.1278 | 0.0021 | 2.46 |
| 36 | 2.32 | 0.0165 | 0.0607 | 0.1241 | 0.0039 | 2.46 |
| 37 | 2.36 | 0.0141 | 0.0524 | 0.1071 | 0.0054 | 2.76 |
| 38 | 2.36 | 0.0142 | 0.0510 | 0.1040 | 0.0021 | 3.00 |
| 39 | 2.44 | 0.0279 | 0.1034 | 0.2113 | 0.0017 | 1.51 |
| 40 | 2.48 | 0.0109 | 0.0406 | 0.0830 | 0.0018 | 3.76 |
| 41 | 2.48 | 0.0119 | 0.0428 | 0.0872 | 0.0017 | 3.58 |
| 42 | 2.51 | 0.0112 | 0.0411 | 0.0840 | 0.0012 | 3.76 |
| 43 | 2.53 | 0.0117 | 0.0439 | 0.0898 | 0.0016 | 3.50 |
| 44 | 2.57 | 0.0134 | 0.0487 | 0.0994 | 0.0010 | 3.20 |
| 45 | 2.57 | 0.0131 | 0.0478 | 0.0974 | 0.0009 | 3.27 |
| 46 | 2.63 | 0.0190 | 0.0679 | 0.1383 | 0.0012 | 2.30 |
| 47 | 2.63 | 0.0183 | 0.0654 | 0.1332 | 0.0011 | 2.39 |
| 48 | 2.66 | 0.0158 | 0.0572 | 0.1165 | 0.0015 | 2.72 |
| 49 | 2.72 | 0.0143 | 0.0512 | 0.1043 | 0.0011 | 3.04 |
| 50 | 2.75 | 0.0128 | 0.0452 | 0.0919 | 0.0014 | 3.42 |
| 51 | 2.86 | 0.0458 | 0.1729 | 0.3540 | 0.0017 | 0.912 |
| 52 | 2.96 | 0.0109 | 0.0404 | 0.0828 | 0.0021 | 3.74 |
| 53 | 2.96 | 0.0108 | 0.0400 | 0.0820 | 0.0026 | 3.74 |
| 54 | 3.02 | 0.0085 | 0.0327 | 0.0673 | 0.0023 | 4.55 |
| 55 | 3.02 | 0.0092 | 0.0348 | 0.0716 | 0.0038 | 4.12 |
| 56 | 3.12 | 0.0490 | 0.1736 | 0.3536 | 0.0044 | 0.894 |
| 57 | 3.18 | 0.0169 | 0.0564 | 0.1143 | 0.0012 | 2.76 |
| 58 | 3.19 | 0.0167 | 0.0558 | 0.1131 | 0.0011 | 2.80 |
| 59 | 3.19 | 0.0153 | 0.0520 | 0.1054 | 0.0016 | 2.97 |
| 60 | 3.23 | 0.0202 | 0.0727 | 0.1483 | 0.0022 | 2.12 |
| 61 | 3.24 | 0.0095 | 0.0348 | 0.0713 | 0.0006 | 4.49 |
| 62 | 3.24 | 0.0096 | 0.0354 | 0.0725 | 0.0002 | 4.47 |
| 63 | 3.45 | 0.0134 | 0.0466 | 0.0947 | 0.0008 | 3.36 |
| 64 | 3.49 | 0.0141 | 0.0498 | 0.1013 | 0.0003 | 3.18 |
| 65 | 3.60 | 0.0278 | 0.0928 | 0.1876 | 0.0007 | 1.70 |
| 66 | 3.62 | 0.0257 | 0.0856 | 0.1732 | 0.0006 | 1.85 |
| 67 | 3.81 | 0.0466 | 0.1505 | 0.3036 | 0.0009 | 1.05 |
| 68 | 3.81 | 0.0381 | 0.1229 | 0.2479 | 0.0008 | 1.29 |
| 69 | 3.82 | 0.0420 | 0.1377 | 0.2783 | 0.0010 | 1.15 |
| 70 | 3.83 | 0.0378 | 0.1224 | 0.2470 | 0.0005 | 1.29 |
| 71 | 3.84 | 0.0391 | 0.1274 | 0.2573 | 0.0007 | 1.24 |
| 72 | 3.84 | 0.0471 | 0.1513 | 0.3050 | 0.0004 | 1.05 |
| 73 | 3.86 | 0.0373 | 0.1360 | 0.2781 | 0.0028 | 1.15 |
| 74 | 3.90 | 0.0557 | 0.1968 | 0.4009 | 0.0109 | 0.767 |
| 75 | 3.91 | 0.0417 | 0.1287 | 0.2583 | 0.0003 | 1.23 |
| 76 | 3.96 | 0.0416 | 0.1318 | 0.2653 | 0.0005 | 1.20 |
| 77 | 3.97 | 0.0421 | 0.1315 | 0.2643 | 0.0004 | 1.21 |
| 78 | 4.02 | 0.0205 | 0.0661 | 0.1334 | 0.0014 | 2.36 |
| 79 | 4.02 | 0.0404 | 0.1269 | 0.2554 | 0.0005 | 1.25 |
| 80 | 4.05 | 0.0443 | 0.1382 | 0.2779 | 0.0002 | 1.15 |
| 81 | 4.12 | 0.0464 | 0.1467 | 0.2954 | 0.0012 | 1.08 |
| 82 | 4.17 | 0.0240 | 0.0751 | 0.1509 | 0.0015 | 2.08 |
| 83 | 4.17 | 0.0221 | 0.0687 | 0.1381 | 0.0015 | 2.27 |
| 84 | 4.19 | 0.0433 | 0.1337 | 0.2685 | 0.0008 | 1.18 |
| 85 | 4.23 | 0.0445 | 0.1417 | 0.2855 | 0.0002 | 1.12 |
| 86 | 4.24 | 0.0280 | 0.0845 | 0.1693 | 0.0019 | 1.84 |
| 87 | 4.27 | 0.0313 | 0.0979 | 0.1969 | 0.0021 | 1.59 |
| 88 | 4.31 | 0.0409 | 0.1269 | 0.2550 | 0.0016 | 1.24 |
| 89 | 4.32 | 0.0402 | 0.1249 | 0.2510 | 0.0023 | 1.25 |
| 90 | 4.36 | 0.0277 | 0.0871 | 0.1752 | 0.0025 | 1.78 |
| 91 | 4.38 | 0.0260 | 0.0807 | 0.1622 | 0.0023 | 1.92 |
| 92 | 4.39 | 0.0201 | 0.0606 | 0.1213 | 0.0029 | 2.51 |
| 93 | 4.41 | 0.0396 | 0.1186 | 0.2375 | 0.0009 | 1.33 |
| 94 | 4.41 | 0.0465 | 0.1434 | 0.2878 | 0.0036 | 1.08 |
| 95 | 4.42 | 0.0379 | 0.1140 | 0.2284 | 0.0011 | 1.38 |
| 96 | 4.42 | 0.0400 | 0.1235 | 0.2479 | 0.0033 | 1.26 |
| 97 | 4.51 | 0.0303 | 0.0924 | 0.1854 | 0.0101 | 1.55 |
| 98 | 4.51 | 0.0293 | 0.0888 | 0.1781 | 0.0035 | 1.72 |
| 99 | 4.52 | 0.0244 | 0.0751 | 0.1508 | 0.0228 | 1.63 |
| 100 | 4.52 | 0.0253 | 0.0783 | 0.1574 | 0.0215 | 1.59 |
| 101 | 4.55 | 0.0453 | 0.1383 | 0.2775 | 0.0006 | 1.15 |
| 102 | 4.56 | 0.0452 | 0.1388 | 0.2786 | 0.0004 | 1.14 |
| 103 | 4.63 | 0.0270 | 0.0786 | 0.1568 | 0.0201 | 1.61 |
| 104 | 4.63 | 0.0267 | 0.0781 | 0.1559 | 0.0174 | 1.67 |
| 105 | 4.65 | 0.0325 | 0.0974 | 0.1951 | 0.0081 | 1.51 |
| 106 | 4.65 | 0.0299 | 0.0860 | 0.1715 | 0.0136 | 1.60 |
| 107 | 4.65 | 0.0261 | 0.0754 | 0.1504 | 0.0166 | 1.73 |
| 108 | 4.73 | 0.0454 | 0.1288 | 0.2564 | 0.0035 | 1.20 |
| 109 | 4.79 | 0.0172 | 0.0509 | 0.1018 | 0.0075 | 2.72 |
| 110 | 4.80 | 0.0194 | 0.0573 | 0.1146 | 0.0066 | 2.49 |
| 111 | 4.82 | 0.0145 | 0.0423 | 0.0844 | 0.0199 | 2.56 |
| 112 | 4.82 | 0.0195 | 0.0561 | 0.1118 | 0.0084 | 2.47 |
| 113 | 4.88 | 0.0583 | 0.1664 | 0.3314 | 0.0067 | 0.919 |
| 114 | 4.89 | 0.0218 | 0.0625 | 0.1246 | 0.0060 | 2.32 |
| 115 | 4.90 | 0.0228 | 0.0653 | 0.1301 | 0.0101 | 2.11 |
| 116 | 4.90 | 0.0288 | 0.0827 | 0.1647 | 0.0069 | 1.78 |
| 117 | 4.91 | 0.0355 | 0.1033 | 0.2062 | 0.0074 | 1.44 |
| 118 | 4.93 | 0.0281 | 0.0855 | 0.1715 | 0.0044 | 1.77 |
| 119 | 4.94 | 0.0332 | 0.0996 | 0.1995 | 0.0057 | 1.51 |
| 120 | 4.96 | 0.0395 | 0.1139 | 0.2270 | 0.0050 | 1.34 |
| 121 | 4.98 | 0.0295 | 0.0844 | 0.1680 | 0.0035 | 1.81 |
| 122 | 4.99 | 0.0581 | 0.1650 | 0.3284 | 0.0039 | 0.942 |
| 123 | 5.01 | 0.1814 | 0.5016 | 0.9952 | 0.0053 | 0.314 |
| 124 | 5.13 | 0.0410 | 0.1183 | 0.2360 | 0.0042 | 1.30 |
| 125 | 5.17 | 0.0486 | 0.1381 | 0.2749 | 0.0023 | 1.13 |
| 126 | 5.17 | 0.0499 | 0.1418 | 0.2821 | 0.0012 | 1.11 |
| 127 | 5.19 | 0.0702 | 0.1989 | 0.3957 | 0.0030 | 0.788 |
| 128 | 5.26 | 0.0371 | 0.1033 | 0.2050 | 0.0139 | 1.36 |
| 129 | 5.27 | 0.0475 | 0.1325 | 0.2632 | 0.0127 | 1.10 |
| 130 | 5.29 | 0.0445 | 0.1274 | 0.2537 | 0.0075 | 1.18 |
| 131 | 5.31 | 0.0462 | 0.1283 | 0.2546 | 0.0149 | 1.11 |
| 132 | 5.31 | 0.0434 | 0.1207 | 0.2395 | 0.0151 | 1.17 |
| 133 | 5.36 | 0.0624 | 0.1799 | 0.3587 | 0.0111 | 0.833 |
| 134 | 5.38 | 0.0342 | 0.1014 | 0.2029 | 0.0020 | 1.54 |
| 135 | 5.38 | 0.0324 | 0.0966 | 0.1934 | 0.0023 | 1.61 |
| 136 | 5.42 | 0.0649 | 0.1872 | 0.3733 | 0.0105 | 0.805 |
| 137 | 5.43 | 0.0399 | 0.1184 | 0.2370 | 0.0086 | 1.25 |
| 138 | 5.43 | 0.0377 | 0.1119 | 0.2240 | 0.0097 | 1.31 |
| 139 | 5.51 | 0.0627 | 0.1781 | 0.3545 | 0.0245 | 0.786 |
| 140 | 5.52 | 0.0710 | 0.2004 | 0.3986 | 0.0086 | 0.761 |
| 141 | 5.59 | 0.0869 | 0.2396 | 0.4754 | 0.0037 | 0.654 |
| 142 | 5.94 | 0.0713 | 0.1931 | 0.3821 | 0.0015 | 0.818 |
| 143 | 6.22 | 0.1204 | 0.3213 | 0.6349 | 0.0022 | 0.492 |
| 144 | 6.26 | 0.1074 | 0.2865 | 0.5660 | 0.0036 | 0.549 |
| 145 | 6.37 | 0.0809 | 0.2152 | 0.4250 | 0.0036 | 0.728 |
| 146 | 6.52 | 0.0722 | 0.1907 | 0.3763 | 0.0009 | 0.831 |
| 147 | 6.54 | 0.0413 | 0.1125 | 0.2229 | 0.0002 | 1.41 |
| 148 | 6.54 | 0.0618 | 0.1634 | 0.3224 | 0.0009 | 0.969 |
| 149 | 6.55 | 0.0571 | 0.1528 | 0.3020 | 0.0003 | 1.04 |
| 150 | 6.58 | 0.0650 | 0.1725 | 0.3407 | 0.0016 | 0.914 |
| 151 | 6.59 | 0.0423 | 0.1180 | 0.2345 | 0.0000 | 1.35 |
| 152 | 6.59 | 0.0421 | 0.1172 | 0.2328 | 0.0000 | 1.36 |
| 153 | 6.60 | 0.0433 | 0.1208 | 0.2399 | 0.0000 | 1.32 |
| 154 | 6.60 | 0.0423 | 0.1179 | 0.2343 | 0.0000 | 1.35 |
| 155 | 6.68 | 0.0540 | 0.1693 | 0.3409 | 0.0048 | 0.915 |
| 156 | 6.68 | 0.0546 | 0.1729 | 0.3486 | 0.0006 | 0.917 |
| 157 | 6.71 | 0.0529 | 0.1596 | 0.3201 | 0.0007 | 0.993 |
| 158 | 6.72 | 0.0550 | 0.1665 | 0.3341 | 0.0014 | 0.948 |
| 159 | 6.76 | 0.0526 | 0.1442 | 0.2859 | 0.0064 | 1.06 |
| 160 | 6.78 | 0.0722 | 0.2113 | 0.4221 | 0.0008 | 0.750 |
| 161 | 6.79 | 0.0649 | 0.1841 | 0.3665 | 0.0058 | 0.838 |
| 162 | 6.85 | 0.0538 | 0.1425 | 0.2814 | 0.0041 | 1.09 |
| 163 | 6.87 | 0.0801 | 0.2095 | 0.4130 | 0.0007 | 0.757 |
| 164 | 6.91 | 0.1734 | 0.4420 | 0.8686 | 0.0083 | 0.353 |
| 165 | 7.09 | 0.0839 | 0.2180 | 0.4292 | 0.0022 | 0.723 |
| 166 | 7.16 | 0.0572 | 0.1474 | 0.2900 | 0.0213 | 0.944 |
| 167 | 7.35 | 0.0343 | 0.0876 | 0.1722 | 0.0044 | 1.73 |
| 168 | 7.67 | 0.0305 | 0.0771 | 0.1513 | 0.0351 | 1.42 |
| 169 | 8.16 | 0.0405 | 0.0996 | 0.1947 | 0.0064 | 1.50 |
| 170 | 8.16 | 0.0408 | 0.0999 | 0.1953 | 0.0062 | 1.50 |
| 171 | 8.45 | 0.0246 | 0.0601 | 0.1174 | 0.0026 | 2.54 |
| 172 | 8.46 | 0.0247 | 0.0603 | 0.1179 | 0.0015 | 2.57 |
| 173 | 8.48 | 0.0482 | 0.1167 | 0.2277 | 0.0141 | 1.22 |
| 174 | 8.48 | 0.0469 | 0.1134 | 0.2213 | 0.0127 | 1.26 |
| 175 | 8.52 | 0.0537 | 0.1299 | 0.2535 | 0.0211 | 1.05 |
| 176 | 8.52 | 0.0449 | 0.1085 | 0.2116 | 0.0242 | 1.20 |
| 177 | 8.76 | 0.0172 | 0.0412 | 0.0803 | 0.0001 | 3.85 |
| 178 | 8.76 | 0.0171 | 0.0409 | 0.0798 | 0.0001 | 3.87 |
| 179 | 8.77 | 0.0172 | 0.0412 | 0.0803 | 0.0000 | 3.86 |
| 180 | 8.77 | 0.0179 | 0.0429 | 0.0835 | 0.0000 | 3.71 |

Over the whole mesh at 300 K, with the branches numbered by frequency and the means weighted by heat capacity:

| Branch | Mean THz | Heat capacity (kJ/(m³ K)) | Mean speed (km/s) | Mean width (THz) | Particle conductivity (mW/(m K)) |
| --- | --- | --- | --- | --- | --- |
| 1 | 1.05 | 10.7 | 1.357 | 0.0297 | 91.5 |
| 2 | 1.15 | 10.7 | 1.292 | 0.0279 | 129.1 |
| 3 | 1.22 | 10.7 | 1.056 | 0.0251 | 88.1 |
| 4 | 1.26 | 10.7 | 1.042 | 0.0227 | 60.0 |
| 5 | 1.33 | 10.7 | 0.969 | 0.0267 | 43.3 |
| 6 | 1.38 | 10.7 | 1.060 | 0.0283 | 51.6 |
| 7 | 1.43 | 10.7 | 0.967 | 0.0305 | 63.4 |
| 8 | 1.47 | 10.7 | 0.868 | 0.0322 | 28.5 |
| 9 | 1.53 | 10.7 | 0.951 | 0.0318 | 58.5 |
| 10 | 1.56 | 10.7 | 0.651 | 0.0346 | 19.3 |
| 11 | 1.64 | 10.7 | 0.770 | 0.0330 | 20.2 |
| 12 | 1.67 | 10.7 | 0.624 | 0.0329 | 11.0 |
| 13 | 1.69 | 10.7 | 0.622 | 0.0336 | 14.8 |
| 14 | 1.72 | 10.7 | 0.610 | 0.0346 | 13.4 |
| 15 | 1.74 | 10.7 | 0.726 | 0.0351 | 17.1 |
| 16 | 1.78 | 10.7 | 0.798 | 0.0303 | 17.6 |
| 17 | 1.82 | 10.7 | 0.676 | 0.0332 | 13.1 |
| 18 | 1.85 | 10.7 | 0.875 | 0.0337 | 19.8 |
| 19 | 1.88 | 10.7 | 0.938 | 0.0336 | 25.7 |
| 20 | 1.90 | 10.7 | 0.958 | 0.0340 | 21.1 |
| 21 | 1.93 | 10.7 | 0.854 | 0.0371 | 16.6 |
| 22 | 1.97 | 10.7 | 1.069 | 0.0328 | 27.2 |
| 23 | 2.00 | 10.7 | 0.942 | 0.0398 | 21.9 |
| 24 | 2.03 | 10.7 | 0.923 | 0.0434 | 21.4 |
| 25 | 2.06 | 10.7 | 0.894 | 0.0396 | 17.7 |
| 26 | 2.09 | 10.7 | 0.773 | 0.0432 | 11.9 |
| 27 | 2.12 | 10.7 | 0.741 | 0.0467 | 11.9 |
| 28 | 2.15 | 10.7 | 0.520 | 0.0454 | 6.3 |
| 29 | 2.18 | 10.7 | 0.728 | 0.0442 | 10.8 |
| 30 | 2.20 | 10.7 | 0.699 | 0.0438 | 9.7 |
| 31 | 2.23 | 10.7 | 0.668 | 0.0470 | 9.3 |
| 32 | 2.25 | 10.7 | 0.581 | 0.0479 | 7.0 |
| 33 | 2.28 | 10.7 | 0.615 | 0.0510 | 7.0 |
| 34 | 2.30 | 10.7 | 0.695 | 0.0532 | 9.0 |
| 35 | 2.33 | 10.7 | 0.465 | 0.0568 | 3.9 |
| 36 | 2.35 | 10.7 | 0.530 | 0.0559 | 6.5 |
| 37 | 2.38 | 10.7 | 0.691 | 0.0576 | 8.7 |
| 38 | 2.40 | 10.6 | 0.532 | 0.0622 | 4.0 |
| 39 | 2.43 | 10.6 | 0.614 | 0.0656 | 6.8 |
| 40 | 2.46 | 10.6 | 0.557 | 0.0700 | 5.5 |
| 41 | 2.47 | 10.6 | 0.679 | 0.0600 | 9.9 |
| 42 | 2.49 | 10.6 | 0.529 | 0.0777 | 4.4 |
| 43 | 2.53 | 10.6 | 0.738 | 0.0742 | 8.3 |
| 44 | 2.58 | 10.6 | 0.793 | 0.0575 | 14.0 |
| 45 | 2.60 | 10.6 | 0.852 | 0.0595 | 16.2 |
| 46 | 2.64 | 10.6 | 0.841 | 0.0638 | 17.4 |
| 47 | 2.69 | 10.6 | 0.610 | 0.0670 | 6.3 |
| 48 | 2.74 | 10.6 | 0.524 | 0.0596 | 4.8 |
| 49 | 2.77 | 10.6 | 0.506 | 0.0581 | 5.3 |
| 50 | 2.80 | 10.6 | 0.510 | 0.0557 | 3.8 |
| 51 | 2.85 | 10.6 | 0.431 | 0.0680 | 2.8 |
| 52 | 2.88 | 10.6 | 0.561 | 0.0563 | 9.7 |
| 53 | 2.90 | 10.6 | 0.656 | 0.0528 | 16.7 |
| 54 | 2.94 | 10.6 | 0.513 | 0.0604 | 10.1 |
| 55 | 2.96 | 10.6 | 0.323 | 0.0541 | 2.0 |
| 56 | 2.99 | 10.6 | 0.622 | 0.0629 | 15.0 |
| 57 | 3.02 | 10.6 | 0.598 | 0.0605 | 13.7 |
| 58 | 3.05 | 10.6 | 0.550 | 0.0602 | 7.3 |
| 59 | 3.09 | 10.6 | 0.363 | 0.0801 | 2.8 |
| 60 | 3.14 | 10.6 | 0.512 | 0.0796 | 4.2 |
| 61 | 3.19 | 10.5 | 0.321 | 0.0945 | 1.5 |
| 62 | 3.35 | 10.5 | 0.612 | 0.0753 | 11.4 |
| 63 | 3.44 | 10.5 | 0.827 | 0.0959 | 9.6 |
| 64 | 3.50 | 10.5 | 1.011 | 0.0793 | 21.4 |
| 65 | 3.62 | 10.5 | 0.442 | 0.1017 | 4.8 |
| 66 | 3.66 | 10.5 | 0.274 | 0.1045 | 1.7 |
| 67 | 3.71 | 10.5 | 0.230 | 0.1194 | 0.5 |
| 68 | 3.74 | 10.5 | 0.178 | 0.1370 | 0.4 |
| 69 | 3.77 | 10.5 | 0.145 | 0.1330 | 0.2 |
| 70 | 3.78 | 10.5 | 0.108 | 0.1323 | 0.1 |
| 71 | 3.79 | 10.5 | 0.139 | 0.1299 | 0.1 |
| 72 | 3.80 | 10.5 | 0.158 | 0.1264 | 0.2 |
| 73 | 3.82 | 10.5 | 0.138 | 0.1324 | 0.1 |
| 74 | 3.83 | 10.4 | 0.140 | 0.1309 | 0.1 |
| 75 | 3.85 | 10.4 | 0.294 | 0.1317 | 0.8 |
| 76 | 3.87 | 10.4 | 0.232 | 0.1326 | 0.3 |
| 77 | 3.90 | 10.4 | 0.493 | 0.1248 | 3.5 |
| 78 | 3.92 | 10.4 | 0.380 | 0.1269 | 1.0 |
| 79 | 3.96 | 10.4 | 0.313 | 0.1246 | 0.6 |
| 80 | 3.99 | 10.4 | 0.441 | 0.1197 | 1.8 |
| 81 | 4.04 | 10.4 | 0.519 | 0.0960 | 3.5 |
| 82 | 4.08 | 10.4 | 0.367 | 0.1194 | 1.0 |
| 83 | 4.11 | 10.4 | 0.271 | 0.1165 | 0.6 |
| 84 | 4.13 | 10.4 | 0.216 | 0.1226 | 0.4 |
| 85 | 4.16 | 10.4 | 0.192 | 0.1105 | 0.2 |
| 86 | 4.19 | 10.4 | 0.264 | 0.1078 | 0.5 |
| 87 | 4.22 | 10.4 | 0.341 | 0.1131 | 0.7 |
| 88 | 4.26 | 10.4 | 0.259 | 0.1142 | 0.5 |
| 89 | 4.29 | 10.4 | 0.309 | 0.1119 | 0.7 |
| 90 | 4.32 | 10.4 | 0.305 | 0.1141 | 0.7 |
| 91 | 4.35 | 10.4 | 0.251 | 0.1164 | 0.5 |
| 92 | 4.37 | 10.4 | 0.235 | 0.1150 | 0.5 |
| 93 | 4.40 | 10.3 | 0.250 | 0.1180 | 0.4 |
| 94 | 4.42 | 10.3 | 0.249 | 0.1196 | 0.6 |
| 95 | 4.45 | 10.3 | 0.272 | 0.1186 | 0.8 |
| 96 | 4.46 | 10.3 | 0.245 | 0.1213 | 0.4 |
| 97 | 4.48 | 10.3 | 0.197 | 0.1092 | 0.3 |
| 98 | 4.50 | 10.3 | 0.159 | 0.1086 | 0.2 |
| 99 | 4.52 | 10.3 | 0.195 | 0.1084 | 0.4 |
| 100 | 4.54 | 10.3 | 0.139 | 0.1100 | 0.1 |
| 101 | 4.55 | 10.3 | 0.184 | 0.1159 | 0.2 |
| 102 | 4.58 | 10.3 | 0.146 | 0.1153 | 0.2 |
| 103 | 4.60 | 10.3 | 0.242 | 0.1141 | 0.5 |
| 104 | 4.61 | 10.3 | 0.235 | 0.1163 | 0.4 |
| 105 | 4.63 | 10.3 | 0.204 | 0.1159 | 0.3 |
| 106 | 4.64 | 10.3 | 0.200 | 0.1154 | 0.4 |
| 107 | 4.66 | 10.3 | 0.301 | 0.1151 | 0.8 |
| 108 | 4.68 | 10.3 | 0.187 | 0.1147 | 0.2 |
| 109 | 4.70 | 10.3 | 0.231 | 0.1178 | 0.4 |
| 110 | 4.72 | 10.3 | 0.269 | 0.1149 | 0.6 |
| 111 | 4.74 | 10.3 | 0.281 | 0.1145 | 0.7 |
| 112 | 4.76 | 10.3 | 0.343 | 0.1226 | 0.9 |
| 113 | 4.78 | 10.3 | 0.297 | 0.1277 | 0.5 |
| 114 | 4.81 | 10.3 | 0.325 | 0.1177 | 0.7 |
| 115 | 4.83 | 10.3 | 0.307 | 0.1187 | 0.5 |
| 116 | 4.85 | 10.3 | 0.296 | 0.1234 | 0.5 |
| 117 | 4.88 | 10.2 | 0.309 | 0.1241 | 0.5 |
| 118 | 4.91 | 10.2 | 0.286 | 0.1266 | 0.5 |
| 119 | 4.95 | 10.2 | 0.214 | 0.1428 | 0.2 |
| 120 | 4.98 | 10.2 | 0.490 | 0.1442 | 1.6 |
| 121 | 5.02 | 10.2 | 0.316 | 0.1562 | 0.5 |
| 122 | 5.05 | 10.2 | 0.340 | 0.1635 | 0.6 |
| 123 | 5.08 | 10.2 | 0.357 | 0.1733 | 0.6 |
| 124 | 5.12 | 10.2 | 0.370 | 0.1551 | 0.7 |
| 125 | 5.16 | 10.2 | 0.425 | 0.1577 | 0.9 |
| 126 | 5.18 | 10.2 | 0.478 | 0.1602 | 1.2 |
| 127 | 5.21 | 10.2 | 0.244 | 0.1637 | 0.3 |
| 128 | 5.24 | 10.2 | 0.282 | 0.1506 | 0.4 |
| 129 | 5.27 | 10.2 | 0.258 | 0.1634 | 0.3 |
| 130 | 5.30 | 10.2 | 0.172 | 0.1620 | 0.2 |
| 131 | 5.32 | 10.2 | 0.203 | 0.1572 | 0.2 |
| 132 | 5.36 | 10.1 | 0.247 | 0.1740 | 0.3 |
| 133 | 5.40 | 10.1 | 0.296 | 0.1725 | 0.5 |
| 134 | 5.44 | 10.1 | 0.243 | 0.1628 | 0.3 |
| 135 | 5.46 | 10.1 | 0.215 | 0.1569 | 0.3 |
| 136 | 5.48 | 10.1 | 0.249 | 0.1601 | 0.3 |
| 137 | 5.51 | 10.1 | 0.247 | 0.1582 | 0.3 |
| 138 | 5.54 | 10.1 | 0.303 | 0.1639 | 0.3 |
| 139 | 5.58 | 10.1 | 0.326 | 0.1600 | 0.5 |
| 140 | 5.62 | 10.1 | 0.335 | 0.1698 | 0.5 |
| 141 | 5.66 | 10.1 | 0.360 | 0.1827 | 0.7 |
| 142 | 5.73 | 10.1 | 0.665 | 0.1921 | 1.9 |
| 143 | 5.78 | 10.0 | 0.543 | 0.1944 | 1.2 |
| 144 | 5.87 | 10.0 | 0.493 | 0.2094 | 0.9 |
| 145 | 6.00 | 10.0 | 0.579 | 0.1477 | 1.8 |
| 146 | 6.05 | 10.0 | 0.515 | 0.1460 | 1.7 |
| 147 | 6.11 | 10.0 | 0.373 | 0.1748 | 0.9 |
| 148 | 6.16 | 9.9 | 0.535 | 0.1721 | 1.4 |
| 149 | 6.20 | 9.9 | 0.464 | 0.1722 | 1.1 |
| 150 | 6.25 | 9.9 | 0.617 | 0.1655 | 1.6 |
| 151 | 6.29 | 9.9 | 0.584 | 0.1765 | 1.4 |
| 152 | 6.34 | 9.9 | 0.355 | 0.1800 | 0.6 |
| 153 | 6.38 | 9.9 | 0.340 | 0.1763 | 0.6 |
| 154 | 6.47 | 9.9 | 0.577 | 0.1882 | 1.3 |
| 155 | 6.56 | 9.8 | 0.615 | 0.1962 | 1.3 |
| 156 | 6.75 | 9.8 | 0.299 | 0.2403 | 0.3 |
| 157 | 6.85 | 9.8 | 0.396 | 0.2347 | 0.4 |
| 158 | 6.95 | 9.7 | 0.436 | 0.2499 | 0.5 |
| 159 | 7.07 | 9.7 | 0.337 | 0.1939 | 0.4 |
| 160 | 7.23 | 9.7 | 0.449 | 0.1592 | 1.5 |
| 161 | 7.39 | 9.6 | 0.807 | 0.1238 | 4.8 |
| 162 | 7.46 | 9.6 | 1.051 | 0.1191 | 7.2 |
| 163 | 7.52 | 9.6 | 1.029 | 0.1129 | 7.6 |
| 164 | 7.56 | 9.6 | 1.227 | 0.1112 | 10.9 |
| 165 | 7.62 | 9.5 | 1.291 | 0.1114 | 11.9 |
| 166 | 7.69 | 9.5 | 1.375 | 0.1112 | 13.9 |
| 167 | 7.78 | 9.5 | 1.103 | 0.0979 | 11.2 |
| 168 | 7.90 | 9.5 | 0.920 | 0.1129 | 7.9 |
| 169 | 8.14 | 9.4 | 0.464 | 0.1150 | 2.8 |
| 170 | 8.25 | 9.3 | 0.483 | 0.1024 | 1.5 |
| 171 | 8.32 | 9.3 | 0.354 | 0.1013 | 0.8 |
| 172 | 8.37 | 9.3 | 0.398 | 0.1282 | 0.8 |
| 173 | 8.41 | 9.3 | 0.292 | 0.1316 | 0.6 |
| 174 | 8.43 | 9.3 | 0.263 | 0.1382 | 0.3 |
| 175 | 8.54 | 9.2 | 0.396 | 0.1098 | 0.8 |
| 176 | 8.55 | 9.2 | 0.405 | 0.1096 | 0.9 |
| 177 | 8.61 | 9.2 | 0.366 | 0.0975 | 0.9 |
| 178 | 8.62 | 9.2 | 0.333 | 0.0953 | 0.7 |
| 179 | 8.64 | 9.2 | 0.349 | 0.1007 | 0.8 |
| 180 | 8.67 | 9.2 | 0.398 | 0.0959 | 1.1 |

The heat capacity comes to 1.85 MJ/(m³ K), and the last column to 1.41 W/(m K). The mean mode moves at 0.50 km/s and has a width of 0.11 THz, against a mean spacing between branches of 8.77/180 = 0.049 THz. Weighted by the particle conductivity, the median speed is 1.84 km/s, the median lifetime 5.7 ps and the median mean free path 10 nm.

#### The conductivity

Conductivities are in W/(m K). x, y and z are the Cartesian axes in which the conventional cell's unit vectors are a = (1.000, 0.000, 0.000), b = (−0.500, 0.866, 0.000), c = (−0.001, −0.001, 1.000).

| T (K) | xx | yy | zz | yz | xz | xy | Mean as particles | Mean between branches | Mean in total | Width ÷ frequency, capped at 100%, mean by heat capacity |
| --- | --- | --- | --- | --- | --- | --- | --- | --- | --- | --- |
| 50 | 16.797 | 16.896 | 7.000 | 0.063 | 0.036 | 0.085 | 13.236 | 0.328 | 13.564 | 0.3% |
| 100 | 6.697 | 6.792 | 2.001 | 0.017 | 0.009 | 0.083 | 4.575 | 0.588 | 5.163 | 0.7% |
| 150 | 4.579 | 4.647 | 1.262 | 0.010 | 0.006 | 0.059 | 2.870 | 0.627 | 3.496 | 1.2% |
| 200 | 3.590 | 3.643 | 0.976 | 0.007 | 0.004 | 0.047 | 2.121 | 0.616 | 2.737 | 1.6% |
| 300 | 2.588 | 2.626 | 0.722 | 0.005 | 0.003 | 0.034 | 1.406 | 0.573 | 1.979 | 2.4% |
| 400 | 2.067 | 2.098 | 0.601 | 0.004 | 0.002 | 0.027 | 1.055 | 0.534 | 1.589 | 3.2% |
| 500 | 1.745 | 1.770 | 0.529 | 0.003 | 0.002 | 0.022 | 0.845 | 0.503 | 1.348 | 4.0% |
| 600 | 1.525 | 1.547 | 0.480 | 0.003 | 0.001 | 0.019 | 0.705 | 0.479 | 1.184 | 4.8% |
| 750 | 1.300 | 1.318 | 0.430 | 0.002 | 0.001 | 0.016 | 0.564 | 0.452 | 1.016 | 6.0% |
| 900 | 1.146 | 1.162 | 0.396 | 0.002 | 0.001 | 0.014 | 0.471 | 0.431 | 0.902 | 7.2% |

At 300 K the principal values are 0.722, 2.57 and 2.65, and the terms between branches give 29% of the mean. From 300 to 600 K the mean goes as T to the power −0.74, where particles with a classical heat capacity would give −1. The value at 50 K hangs on few modes, and is the least sure.

With the heat capacity C, the mean conductivity gives the diffusivity κ/C, which sets how fast a change of temperature spreads, and the effusivity √(κC), which sets how much heat a surface takes up.

| T (K) | κ (W/(m K)) | C (MJ/(m³ K)) | Diffusivity (mm²/s) | Effusivity (W √s/(m² K)) |
| --- | --- | --- | --- | --- |
| 100 | 5.16 | 1.35 | 3.82 | 2640 |
| 300 | 1.98 | 1.85 | 1.07 | 1910 |
| 600 | 1.18 | 1.92 | 0.617 | 1510 |

#### Which phonons carry it

| Frequency (THz) | Particle conductivity at 300 K (mW/(m K)) |
| --- | --- |
| 0.00 to 0.44 | 64.9 |
| 0.44 to 0.88 | 174.6 |
| 0.88 to 1.32 | 248.2 |
| 1.32 to 1.75 | 216.7 |
| 1.75 to 2.19 | 245.8 |
| 2.19 to 2.63 | 126.9 |
| 2.63 to 3.07 | 122.0 |
| 3.07 to 3.51 | 43.7 |
| 3.51 to 3.95 | 19.7 |
| 3.95 to 4.38 | 12.3 |
| 4.38 to 4.82 | 9.2 |
| 4.82 to 5.26 | 9.6 |
| 5.26 to 5.70 | 5.4 |
| 5.70 to 6.14 | 7.4 |
| 6.14 to 6.58 | 8.9 |
| 6.58 to 7.02 | 2.8 |
| 7.02 to 7.45 | 21.9 |
| 7.45 to 7.89 | 35.1 |
| 7.89 to 8.33 | 24.7 |
| 8.33 to 8.77 | 6.4 |

| Mean free path up to (nm) | Share of the particle conductivity |
| --- | --- |
| 0.24 | 0.2% |
| 0.48 | 1.2% |
| 0.96 | 3.9% |
| 1.9 | 7.8% |
| 3.9 | 20.3% |
| 7.7 | 41.2% |
| 15 | 65.3% |
| 31 | 79.0% |
| 62 | 91.4% |
| 124 | 95.8% |

Walls a distance L apart add a rate of about v/L to each mode. This is the mean conductivity with them, taking the terms between branches as unchanged, beside that of an isotopically pure crystal.

| T (K) | Large crystal | L = 10 nm | L = 30 nm | L = 100 nm | L = 1,000 nm | No isotopes |
| --- | --- | --- | --- | --- | --- | --- |
| 100 | 5.16 | 1.64 | 2.48 | 3.51 | 4.79 | 5.39 |
| 300 | 1.98 | 1.26 | 1.54 | 1.77 | 1.95 | 2.00 |
| 600 | 1.18 | 0.922 | 1.04 | 1.12 | 1.18 | 1.19 |

#### Convergence

At 300 K, as means over directions in W/(m K):

| Run | Wave vectors | Range of the constants (Å) | As particles | Between branches | Total |
| --- | --- | --- | --- | --- | --- |
| Main | 144 | 6.44 | 1.406 | 0.573 | 1.979 |
| Coarser mesh | 24 | 6.44 | 1.160 | 0.602 | 1.761 |
| Coarser mesh and shorter range | 24 | 5.28 | 1.179 | 0.605 | 1.784 |

The bar below also uses the test against r²SCAN+rVV10 that was made for the thermal expansion, in which the potential's harmonic forces were 1.05 times DFT's, and its anharmonic ones 1.03 times.

The runs' differences give an error bar on the mean at 300 K. Where the finer mesh gives more, what a mesh misses is taken to go as its spacing. The particle part goes as the harmonic constants to the power 3.5, over the square of the cubic ones, and the coherence roughly as the root of the harmonic ones. Scaling each set to match DFT's forces gives the last two rows.

| Source | Arithmetic | Change (W/(m K)) |
| --- | --- | --- |
| Mesh, carried on to an endless one | (1.979 − 1.761)/(∛(144/24) − 1) | 0.267 |
| Range of the constants | 1.784 − 1.761 | 0.023 |
| The potential against DFT, in the particle part | 1.406 × (1.03²/1.05^3.5 − 1) | −0.149 |
| The potential against DFT, in the coherence | 0.573 × (1/√1.05 − 1) | −0.014 |

The root of the sum of their squares is 0.307 W/(m K).

A finite mesh misses the longest sound waves, and relaxation times treat collisions that keep the crystal momentum as if they resisted the flow. Both tend to make the value too low, and leaving out four-phonon scattering and defects makes it too high.

### Ordering F3-1

The structure (20 atoms in the primitive cell) is at rest in the potential, and its harmonic constants come from a supercell of 420 atoms.

#### How anharmonic it is

Six supercells were drawn at each temperature from the harmonic phonons' own distribution of displacements, with zero-point motion and without modes under 0.3 THz. The measure is the rms of the force that the harmonic constants miss, over the rms of the whole force. Perturbation theory is taken here to be rough where that passes 0.4.

| T (K) | All atoms | Na | Zn | As | Se |
| --- | --- | --- | --- | --- | --- |
| 100 | 0.173 | 0.170 | 0.184 | 0.147 | 0.202 |
| 300 | 0.269 | 0.282 | 0.282 | 0.214 | 0.320 |
| 600 | 0.394 | 0.410 | 0.406 | 0.322 | 0.451 |

#### Third-order force constants

Each atom of the primitive cell was moved by ±0.03 Å along each axis, together with each atom within 6.22 Å of it, in a supercell of 240 atoms. That took 30,528 supercells. From the force F on a third atom, Φ = −[F(+,+) − F(+,−) − F(−,+) + F(−,−)]/(4h²), where h is the step. The constants were kept for the 17,576 ordered sets of three atoms, the first in the primitive cell, that all lie within that range of one another. They should not depend on the order of the three, and averaging over the orders changed them by 0.88%. They should also sum to zero over any one atom, since moving the whole crystal costs nothing. The cut-off breaks that rule slightly, and restoring it changed them by 1.31%.

#### Widths

A mode decays into two others, or merges with one, at a rate given by the golden rule, and its width is that rate over 2π. The sum runs over a mesh of 338 wave vectors, of which 42 are distinct, with tetrahedra for the conservation of energy. Natural isotopes add a width that doesn't depend on temperature. Widths here are full widths in THz, and a lifetime is τ = 1/(2π × width). These are the optical modes at Γ. The rule fails for a mode that is wider than its frequency, and overstates the isotopes' width in a flat branch. Modes within 0.005 THz, as those are that symmetry makes equal, share their mean width. No separate long-range electric term is added to the phonons, so the splitting of longitudinal from transverse optical modes is missing at Γ and rough near it.

| Mode | THz | Width at 100 K | 300 K | 600 K | From isotopes | Lifetime at 300 K (ps) |
| --- | --- | --- | --- | --- | --- | --- |
| 4 | 0.65 | 0.0048 | 0.0193 | 0.0398 | 0.0000 | 8.23 |
| 5 | 0.65 | 0.0048 | 0.0193 | 0.0398 | 0.0000 | 8.23 |
| 6 | 0.67 | 0.0031 | 0.0122 | 0.0251 | 0.0000 | 13.0 |
| 7 | 0.67 | 0.0031 | 0.0122 | 0.0251 | 0.0000 | 13.0 |
| 8 | 1.10 | 0.0054 | 0.0210 | 0.0431 | 0.0000 | 7.57 |
| 9 | 1.13 | 0.0022 | 0.0089 | 0.0184 | 0.0001 | 17.7 |
| 10 | 1.14 | 0.0170 | 0.0687 | 0.1414 | 0.0000 | 2.32 |
| 11 | 1.14 | 0.0170 | 0.0687 | 0.1414 | 0.0000 | 2.32 |
| 12 | 1.33 | 0.0016 | 0.0058 | 0.0119 | 0.0001 | 27.0 |
| 13 | 1.33 | 0.0016 | 0.0058 | 0.0119 | 0.0001 | 27.0 |
| 14 | 1.64 | 0.0074 | 0.0285 | 0.0584 | 0.0002 | 5.54 |
| 15 | 1.64 | 0.0074 | 0.0285 | 0.0584 | 0.0002 | 5.54 |
| 16 | 1.65 | 0.0069 | 0.0263 | 0.0540 | 0.0003 | 5.98 |
| 17 | 1.65 | 0.0069 | 0.0263 | 0.0540 | 0.0003 | 5.98 |
| 18 | 1.68 | 0.0044 | 0.0164 | 0.0336 | 0.0005 | 9.39 |
| 19 | 1.81 | 0.0083 | 0.0324 | 0.0667 | 0.0004 | 4.84 |
| 20 | 1.81 | 0.0083 | 0.0324 | 0.0667 | 0.0004 | 4.84 |
| 21 | 2.09 | 0.0213 | 0.0764 | 0.1558 | 0.0007 | 2.06 |
| 22 | 2.31 | 0.0176 | 0.0637 | 0.1300 | 0.0027 | 2.39 |
| 23 | 2.36 | 0.0141 | 0.0517 | 0.1055 | 0.0062 | 2.75 |
| 24 | 2.56 | 0.0376 | 0.1248 | 0.2524 | 0.0076 | 1.20 |
| 25 | 3.57 | 0.0290 | 0.0961 | 0.1941 | 0.0003 | 1.65 |
| 26 | 3.57 | 0.0290 | 0.0961 | 0.1941 | 0.0003 | 1.65 |
| 27 | 3.82 | 0.0355 | 0.1156 | 0.2334 | 0.0005 | 1.37 |
| 28 | 3.82 | 0.0355 | 0.1156 | 0.2334 | 0.0005 | 1.37 |
| 29 | 3.84 | 0.0374 | 0.1210 | 0.2440 | 0.0004 | 1.31 |
| 30 | 3.84 | 0.0374 | 0.1210 | 0.2440 | 0.0004 | 1.31 |
| 31 | 4.00 | 0.0096 | 0.0309 | 0.0623 | 0.0025 | 4.76 |
| 32 | 4.10 | 0.0511 | 0.1697 | 0.3435 | 0.0002 | 0.937 |
| 33 | 4.10 | 0.0511 | 0.1697 | 0.3435 | 0.0002 | 0.937 |
| 34 | 4.24 | 0.0152 | 0.0465 | 0.0934 | 0.0029 | 3.22 |
| 35 | 4.33 | 0.0160 | 0.0477 | 0.0955 | 0.0037 | 3.10 |
| 36 | 4.42 | 0.0393 | 0.1205 | 0.2419 | 0.0026 | 1.29 |
| 37 | 4.42 | 0.0393 | 0.1205 | 0.2419 | 0.0026 | 1.29 |
| 38 | 4.56 | 0.0316 | 0.0952 | 0.1907 | 0.0596 | 1.03 |
| 39 | 4.56 | 0.0316 | 0.0952 | 0.1907 | 0.0596 | 1.03 |
| 40 | 4.63 | 0.0320 | 0.0928 | 0.1850 | 0.0150 | 1.48 |
| 41 | 4.63 | 0.0320 | 0.0928 | 0.1850 | 0.0150 | 1.48 |
| 42 | 4.64 | 0.0147 | 0.0445 | 0.0893 | 0.0040 | 3.28 |
| 43 | 4.66 | 0.0297 | 0.0858 | 0.1710 | 0.0142 | 1.59 |
| 44 | 4.66 | 0.0297 | 0.0858 | 0.1710 | 0.0142 | 1.59 |
| 45 | 5.09 | 0.0953 | 0.2666 | 0.5295 | 0.0001 | 0.597 |
| 46 | 6.17 | 0.1578 | 0.4240 | 0.8384 | 0.0010 | 0.374 |
| 47 | 6.23 | 0.1219 | 0.3254 | 0.6429 | 0.0031 | 0.485 |
| 48 | 6.28 | 0.1064 | 0.2837 | 0.5604 | 0.0033 | 0.555 |
| 49 | 6.57 | 0.0672 | 0.1776 | 0.3505 | 0.0022 | 0.885 |
| 50 | 6.86 | 0.0771 | 0.2017 | 0.3976 | 0.0003 | 0.788 |
| 51 | 7.04 | 0.1133 | 0.2959 | 0.5831 | 0.0017 | 0.535 |
| 52 | 7.08 | 0.0874 | 0.2275 | 0.4480 | 0.0012 | 0.696 |
| 53 | 7.80 | 0.0492 | 0.1230 | 0.2411 | 0.0027 | 1.27 |
| 54 | 7.80 | 0.0492 | 0.1230 | 0.2411 | 0.0027 | 1.27 |
| 55 | 8.14 | 0.0456 | 0.1112 | 0.2173 | 0.0059 | 1.36 |
| 56 | 8.14 | 0.0456 | 0.1112 | 0.2173 | 0.0059 | 1.36 |
| 57 | 8.49 | 0.0401 | 0.0972 | 0.1896 | 0.0198 | 1.36 |
| 58 | 8.49 | 0.0401 | 0.0972 | 0.1896 | 0.0198 | 1.36 |
| 59 | 8.51 | 0.0469 | 0.1135 | 0.2215 | 0.0272 | 1.13 |
| 60 | 8.51 | 0.0469 | 0.1135 | 0.2215 | 0.0272 | 1.13 |

Over the whole mesh at 300 K, with the branches numbered by frequency and the means weighted by heat capacity:

| Branch | Mean THz | Heat capacity (kJ/(m³ K)) | Mean speed (km/s) | Mean width (THz) | Particle conductivity (mW/(m K)) |
| --- | --- | --- | --- | --- | --- |
| 1 | 1.27 | 32.1 | 0.535 | 0.0437 | 84.9 |
| 2 | 1.41 | 32.1 | 0.597 | 0.0399 | 106.6 |
| 3 | 1.57 | 32.0 | 0.801 | 0.0264 | 88.2 |
| 4 | 1.64 | 32.1 | 0.884 | 0.0263 | 85.0 |
| 5 | 1.73 | 32.1 | 0.987 | 0.0300 | 108.0 |
| 6 | 1.80 | 32.1 | 1.080 | 0.0301 | 120.4 |
| 7 | 1.90 | 32.0 | 1.127 | 0.0317 | 172.3 |
| 8 | 1.96 | 32.0 | 1.175 | 0.0358 | 116.5 |
| 9 | 2.04 | 32.0 | 1.026 | 0.0351 | 95.7 |
| 10 | 2.11 | 32.0 | 0.945 | 0.0389 | 69.4 |
| 11 | 2.21 | 32.0 | 0.808 | 0.0447 | 60.8 |
| 12 | 2.27 | 31.9 | 0.737 | 0.0472 | 39.9 |
| 13 | 2.40 | 31.9 | 1.031 | 0.0415 | 75.4 |
| 14 | 2.47 | 31.9 | 1.023 | 0.0481 | 65.9 |
| 15 | 2.53 | 31.9 | 1.044 | 0.0447 | 63.3 |
| 16 | 2.60 | 31.8 | 1.115 | 0.0487 | 67.0 |
| 17 | 2.74 | 31.8 | 0.896 | 0.0543 | 45.0 |
| 18 | 2.80 | 31.8 | 0.909 | 0.0561 | 40.0 |
| 19 | 2.87 | 31.7 | 0.880 | 0.0498 | 43.0 |
| 20 | 2.94 | 31.7 | 0.796 | 0.0503 | 31.3 |
| 21 | 3.47 | 31.5 | 0.877 | 0.1061 | 44.2 |
| 22 | 3.59 | 31.4 | 0.840 | 0.1244 | 53.5 |
| 23 | 3.65 | 31.4 | 0.865 | 0.1102 | 63.9 |
| 24 | 3.81 | 31.3 | 1.000 | 0.1316 | 36.4 |
| 25 | 3.94 | 31.2 | 0.415 | 0.1180 | 6.7 |
| 26 | 4.01 | 31.2 | 0.558 | 0.1192 | 7.3 |
| 27 | 4.09 | 31.2 | 0.553 | 0.1239 | 7.5 |
| 28 | 4.14 | 31.1 | 0.579 | 0.1180 | 10.4 |
| 29 | 4.20 | 31.1 | 0.523 | 0.1245 | 5.7 |
| 30 | 4.27 | 31.1 | 0.572 | 0.1009 | 9.4 |
| 31 | 4.34 | 31.0 | 0.506 | 0.1071 | 7.9 |
| 32 | 4.40 | 31.0 | 0.504 | 0.1178 | 8.3 |
| 33 | 4.46 | 31.0 | 0.468 | 0.0982 | 6.0 |
| 34 | 4.54 | 30.9 | 0.447 | 0.0942 | 4.8 |
| 35 | 4.59 | 30.9 | 0.428 | 0.0969 | 3.8 |
| 36 | 4.64 | 30.9 | 0.369 | 0.1093 | 2.8 |
| 37 | 4.70 | 30.8 | 0.463 | 0.0977 | 5.7 |
| 38 | 4.75 | 30.8 | 0.451 | 0.0983 | 5.4 |
| 39 | 4.80 | 30.8 | 0.458 | 0.1040 | 5.6 |
| 40 | 4.85 | 30.7 | 0.491 | 0.1110 | 4.8 |
| 41 | 5.02 | 30.6 | 0.587 | 0.1210 | 10.2 |
| 42 | 5.13 | 30.5 | 0.571 | 0.1367 | 6.5 |
| 43 | 5.17 | 30.5 | 0.618 | 0.1462 | 6.4 |
| 44 | 5.25 | 30.5 | 0.493 | 0.1547 | 6.3 |
| 45 | 5.42 | 30.3 | 0.431 | 0.1501 | 3.9 |
| 46 | 5.52 | 30.3 | 0.471 | 0.1967 | 2.4 |
| 47 | 5.62 | 30.2 | 0.606 | 0.1674 | 4.5 |
| 48 | 5.72 | 30.1 | 0.758 | 0.1651 | 7.2 |
| 49 | 6.13 | 29.8 | 0.815 | 0.1706 | 7.8 |
| 50 | 6.23 | 29.8 | 0.820 | 0.1560 | 7.7 |
| 51 | 6.40 | 29.6 | 0.704 | 0.2223 | 4.5 |
| 52 | 6.48 | 29.6 | 0.761 | 0.2088 | 5.3 |
| 53 | 7.46 | 28.7 | 0.842 | 0.1072 | 16.0 |
| 54 | 7.67 | 28.5 | 1.051 | 0.0966 | 24.0 |
| 55 | 7.79 | 28.4 | 1.038 | 0.1153 | 27.3 |
| 56 | 7.89 | 28.3 | 1.358 | 0.1070 | 35.6 |
| 57 | 8.15 | 28.1 | 0.655 | 0.1099 | 11.1 |
| 58 | 8.33 | 27.9 | 0.392 | 0.1123 | 2.6 |
| 59 | 8.60 | 27.7 | 0.380 | 0.1060 | 2.5 |
| 60 | 8.62 | 27.6 | 0.427 | 0.1024 | 3.2 |

The heat capacity comes to 1.85 MJ/(m³ K), and the last column to 2.07 W/(m K). The mean mode moves at 0.73 km/s and has a width of 0.097 THz, against a mean spacing between branches of 8.77/60 = 0.15 THz. Weighted by the particle conductivity, the median speed is 1.81 km/s, the median lifetime 5.1 ps and the median mean free path 8.8 nm.

#### The conductivity

Conductivities are in W/(m K). x, y and z are the Cartesian axes in which the conventional cell's unit vectors are a = (0.500, 0.866, 0.000), b = (−0.866, 0.500, 0.000), c = (0.000, 0.000, 1.000).

| T (K) | xx | yy | zz | yz | xz | xy | Mean as particles | Mean between branches | Mean in total | Width ÷ frequency, capped at 100%, mean by heat capacity |
| --- | --- | --- | --- | --- | --- | --- | --- | --- | --- | --- |
| 50 | 23.153 | 23.153 | 2.657 | 0.001 | 0.000 | 0.000 | 16.271 | 0.050 | 16.321 | 0.3% |
| 100 | 9.384 | 9.384 | 0.914 | 0.000 | 0.000 | 0.000 | 6.414 | 0.147 | 6.561 | 0.7% |
| 150 | 6.199 | 6.199 | 0.649 | 0.000 | 0.000 | 0.000 | 4.149 | 0.200 | 4.349 | 1.1% |
| 200 | 4.722 | 4.722 | 0.549 | 0.000 | 0.000 | 0.000 | 3.101 | 0.230 | 3.331 | 1.5% |
| 300 | 3.273 | 3.273 | 0.461 | 0.000 | 0.000 | 0.000 | 2.074 | 0.262 | 2.335 | 2.2% |
| 400 | 2.548 | 2.548 | 0.417 | 0.000 | 0.000 | 0.000 | 1.560 | 0.277 | 1.838 | 2.9% |
| 500 | 2.111 | 2.111 | 0.389 | 0.000 | 0.000 | 0.000 | 1.252 | 0.286 | 1.537 | 3.7% |
| 600 | 1.819 | 1.819 | 0.370 | 0.000 | 0.000 | 0.000 | 1.045 | 0.291 | 1.336 | 4.4% |
| 750 | 1.525 | 1.525 | 0.348 | 0.000 | 0.000 | 0.000 | 0.838 | 0.295 | 1.133 | 5.5% |
| 900 | 1.329 | 1.329 | 0.332 | 0.000 | 0.000 | 0.000 | 0.699 | 0.298 | 0.997 | 6.6% |

At 300 K the principal values are 0.461, 3.27 and 3.27, and the terms between branches give 11% of the mean. From 300 to 600 K the mean goes as T to the power −0.81, where particles with a classical heat capacity would give −1. The value at 50 K hangs on few modes, and is the least sure.

With the heat capacity C, the mean conductivity gives the diffusivity κ/C, which sets how fast a change of temperature spreads, and the effusivity √(κC), which sets how much heat a surface takes up.

| T (K) | κ (W/(m K)) | C (MJ/(m³ K)) | Diffusivity (mm²/s) | Effusivity (W √s/(m² K)) |
| --- | --- | --- | --- | --- |
| 100 | 6.56 | 1.35 | 4.86 | 2980 |
| 300 | 2.34 | 1.85 | 1.26 | 2080 |
| 600 | 1.34 | 1.91 | 0.698 | 1600 |

#### Which phonons carry it

| Frequency (THz) | Particle conductivity at 300 K (mW/(m K)) |
| --- | --- |
| 0.00 to 0.44 | 12.8 |
| 0.44 to 0.88 | 139.3 |
| 0.88 to 1.31 | 276.5 |
| 1.31 to 1.75 | 274.3 |
| 1.75 to 2.19 | 461.5 |
| 2.19 to 2.63 | 337.1 |
| 2.63 to 3.07 | 138.6 |
| 3.07 to 3.50 | 102.0 |
| 3.50 to 3.94 | 46.8 |
| 3.94 to 4.38 | 45.3 |
| 4.38 to 4.82 | 36.8 |
| 4.82 to 5.26 | 33.9 |
| 5.26 to 5.69 | 16.0 |
| 5.69 to 6.13 | 10.1 |
| 6.13 to 6.57 | 17.7 |
| 6.57 to 7.01 | 6.5 |
| 7.01 to 7.45 | 38.6 |
| 7.45 to 7.88 | 47.5 |
| 7.88 to 8.32 | 24.5 |
| 8.32 to 8.76 | 8.0 |

| Mean free path up to (nm) | Share of the particle conductivity |
| --- | --- |
| 0.48 | 0.6% |
| 0.96 | 3.4% |
| 1.9 | 8.9% |
| 3.9 | 21.8% |
| 7.7 | 44.1% |
| 15 | 75.2% |
| 31 | 90.3% |
| 62 | 93.2% |

Walls a distance L apart add a rate of about v/L to each mode. This is the mean conductivity with them, taking the terms between branches as unchanged, beside that of an isotopically pure crystal.

| T (K) | Large crystal | L = 10 nm | L = 30 nm | L = 100 nm | L = 1,000 nm | No isotopes |
| --- | --- | --- | --- | --- | --- | --- |
| 100 | 6.56 | 1.77 | 3.06 | 4.56 | 6.18 | 6.97 |
| 300 | 2.34 | 1.36 | 1.78 | 2.10 | 2.30 | 2.38 |
| 600 | 1.34 | 0.991 | 1.16 | 1.27 | 1.33 | 1.35 |

#### Convergence

At 300 K, as means over directions in W/(m K):

| Run | Wave vectors | Range of the constants (Å) | As particles | Between branches | Total |
| --- | --- | --- | --- | --- | --- |
| Main | 338 | 6.22 | 2.074 | 0.262 | 2.335 |
| Coarser mesh | 144 | 6.22 | 2.090 | 0.248 | 2.338 |
| Coarser mesh and shorter range | 144 | 5.10 | 2.122 | 0.248 | 2.370 |

The conductivity of ordering F3-1 by mesh, at 300 K in W/(m K):

| Run | Wave vectors | Of those, on the line through Γ along the cell's longest repeat | Along that repeat | Along a | Along b | Along c | Mean | Largest share of the particle part in one mode and its images |
| --- | --- | --- | --- | --- | --- | --- | --- | --- |
| Main | 338 | 2 | 0.461 | 3.27 | 3.27 | 0.461 | 2.34 | 3% |
| Second run | 507 | 3 | 0.891 | 3.23 | 3.23 | 0.891 | 2.45 | 2% |

The bar below also uses the test against r²SCAN+rVV10 that was made for the thermal expansion, in which the potential's harmonic forces were 1.04 times DFT's, and its anharmonic ones 1.03 times.

The runs' differences give an error bar on the mean at 300 K. Where the finer mesh gives more, what a mesh misses is taken to go as its spacing. The particle part goes as the harmonic constants to the power 3.5, over the square of the cubic ones, and the coherence roughly as the root of the harmonic ones. Scaling each set to match DFT's forces gives the last two rows.

| Source | Arithmetic | Change (W/(m K)) |
| --- | --- | --- |
| Mesh | 2.338 − 2.335 | 0.003 |
| Range of the constants | 2.370 − 2.338 | 0.032 |
| The potential against DFT, in the particle part | 2.074 × (1.03²/1.04^3.5 − 1) | −0.156 |
| The potential against DFT, in the coherence | 0.262 × (1/√1.04 − 1) | −0.005 |

The root of the sum of their squares is 0.159 W/(m K).

A finite mesh misses the longest sound waves, and relaxation times treat collisions that keep the crystal momentum as if they resisted the flow. Both tend to make the value too low, and leaving out four-phonon scattering and defects makes it too high.

### The polymorph's values

| T (K) | Mean over directions (W/(m K)) | Share from coherence between branches | Spread among orderings |
| --- | --- | --- | --- |
| 100 | 5.26 | 9% | 0.64 |
| 200 | 2.77 | 18% | 0.28 |
| 300 | 2.00 | 24% | 0.17 |
| 600 | 1.19 | 36% | 0.074 |
| 900 | 0.902 | 44% | 0.047 |

At 300 K the mean is 2.0 ± 0.4 W/(m K). That bar is the mean's alone, and covers the mesh and the range of the third-order constants, and the potential's difference from DFT. It doesn't cover the harmonic supercell's size, four-phonon scattering, the shift of frequencies with temperature or defects, which may matter more.

At 300 K ordering F3-43 conducts 2.68, 2.66 and 0.365 W/(m K) along its conventional axes a, b and c. Half of its particle part comes from mean free paths under 9.0 nm, and grains of 30 nm would bring the average over the orderings down to 1.57 W/(m K).

The error bar is the weighted mean of the orderings' own, which are 0.526 for ordering F3-43, 0.307 for ordering F3-9 and 0.159 for ordering F3-1. The main mesh of ordering F3-43 misses the sound waves that run straight along the cell's longest repeat. It gives 0.355 W/(m K) that way at 300 K, against 0.772 on 108 wave vectors, which include them, and the mean goes from 1.89 to 1.92. A mesh that is fine along that line and coarse across it can overstate those waves instead. The bar doesn't cover this, and the anisotropy and the course with temperature in that direction are no surer than these differences. Along the cell's longest repeat ordering F3-9 conducts 0.722 W/(m K) at 300 K on the main mesh, and 0.346 on the coarser one. The main mesh is fine along that line and coarse across it, which can overstate the sound waves that run that way. So that value and the anisotropy aren't converged. In ordering F3-9 a coarser mesh changes the value at 300 K by −11%, so it isn't converged to better than that. The main mesh of ordering F3-1 misses the sound waves that run straight along the cell's longest repeat. It gives 0.461 W/(m K) that way at 300 K, against 0.891 on 507 wave vectors, which include them, and the mean goes from 2.34 to 2.45. A mesh that is fine along that line and coarse across it can overstate those waves instead. The bar doesn't cover this, and the anisotropy and the course with temperature in that direction are no surer than these differences. For Se in ordering F3-43 45% of the rms force isn't harmonic at 600 K, so that element's motion is rough from there. For Se in ordering F3-9 44% of the rms force isn't harmonic at 600 K, so that element's motion is rough from there. For Se in ordering F3-1 45% of the rms force isn't harmonic at 600 K, so that element's motion is rough from there. No separate long-range electric term is added to the phonons, so the splitting of longitudinal from transverse optical modes is missing at Γ and rough near it. The values are for a perfect crystal, and assume that the phase survives at each temperature.

## Inelastic neutron scattering of polymorph F3

The phonons here are calculated in the learned interatomic potential that was used for the structure search.

A neutron that creates a phonon loses that phonon's energy, so the scattering at each momentum transfer Q maps the spectrum. For one mode of angular frequency ω and eigenvector e, the strength is |Σ b·exp(−Q·U·Q/2)·(Q·e)/√m|²·(n + 1)·ħ/(2ω). Σ runs over the primitive cell's N atoms, b is the natural element's coherent scattering length in pymatgen's table, U the atom's mean square displacement, m its mass and n the mode's occupation. The dynamical matrix is taken at Q with the atoms' positions in its phases, so e already holds the phase factor through which the atoms interfere. S(Q, E) is the sum of the strengths in an energy bin, averaged over the directions of Q, and divided by N and by the bin's width. Modes under 0.1 THz are left out.

Polymorph F3 is an ensemble of orderings. This covers ordering F3-43 (P1, 60 atoms), ordering F3-9 (P1, 60 atoms) and ordering F3-1 (Cm, 60 atoms), which stand for 58%, 19% and 18% of its weight at 300 K, each for itself and for any uncalculated orderings that are assigned to it.

### Ordering F3-43

The phonons are the learned potential's, from a supercell of 420 atoms. In each of 40 shells of Q, 0.25 1/Å thick, 100 vectors were drawn at random. The table gives S(Q, E) in thousandths of fm² per meV and atom, averaged over ranges of Q in 1/Å. Empty rows are skipped. Below the optical modes the scattering comes from few of the vectors, and is the least sure. Warming fills the low modes, but its thermal factor also weakens every one-phonon line, so the warm spectrum can lie under the cold one at high energies.

| Energy (meV) | 20 K, Q 0 to 2 | 20 K, Q 2 to 4 | 20 K, Q 4 to 6 | 20 K, Q 6 to 8 | 20 K, Q 8 to 10 | 300 K, Q 2 to 10 |
| --- | --- | --- | --- | --- | --- | --- |
| 0.0 to 0.9 | 0.2 | 0.2 | 0.4 | 35.7 | 25.9 | 92.6 |
| 0.9 to 1.9 | 1.4 | 7.6 | 7.2 | 12.2 | 38.2 | 87.1 |
| 1.9 to 2.8 | 1.0 | 5.2 | 15.8 | 31.4 | 82.6 | 162.5 |
| 2.8 to 3.8 | 1.2 | 11.9 | 25.5 | 45.0 | 100.4 | 177.6 |
| 3.8 to 4.7 | 1.6 | 18.1 | 39.4 | 83.7 | 149.2 | 243.6 |
| 4.7 to 5.6 | 2.7 | 29.4 | 78.1 | 156.2 | 227.8 | 338.9 |
| 5.6 to 6.6 | 4.4 | 66.8 | 137.5 | 270.8 | 391.4 | 525.1 |
| 6.6 to 7.5 | 3.8 | 93.2 | 180.6 | 329.8 | 484.1 | 643.7 |
| 7.5 to 8.5 | 3.4 | 63.4 | 157.6 | 251.3 | 397.7 | 467.6 |
| 8.5 to 9.4 | 2.9 | 67.7 | 146.7 | 275.9 | 408.2 | 438.8 |
| 9.4 to 10.3 | 3.8 | 75.8 | 181.2 | 318.6 | 519.7 | 480.5 |
| 10.3 to 11.3 | 1.6 | 30.5 | 78.2 | 156.6 | 238.6 | 205.7 |
| 11.3 to 12.2 | 1.9 | 40.7 | 102.5 | 171.6 | 261.2 | 222.9 |
| 12.2 to 13.2 | 2.0 | 32.6 | 91.8 | 162.5 | 251.7 | 195.9 |
| 13.2 to 14.1 | 0.7 | 10.2 | 25.5 | 41.6 | 68.8 | 50.3 |
| 14.1 to 15.1 | 1.9 | 14.7 | 35.5 | 73.7 | 96.6 | 61.5 |
| 15.1 to 16.0 | 4.9 | 38.5 | 88.3 | 158.3 | 224.1 | 138.9 |
| 16.0 to 16.9 | 3.3 | 29.2 | 71.0 | 123.8 | 172.3 | 110.3 |
| 16.9 to 17.9 | 4.6 | 33.0 | 84.3 | 151.4 | 213.6 | 129.1 |
| 17.9 to 18.8 | 6.9 | 41.1 | 102.7 | 193.7 | 290.1 | 164.8 |
| 18.8 to 19.8 | 7.1 | 32.8 | 91.7 | 169.6 | 248.2 | 144.2 |
| 19.8 to 20.7 | 7.9 | 30.7 | 84.0 | 160.3 | 246.7 | 136.5 |
| 20.7 to 21.6 | 5.3 | 24.9 | 67.3 | 115.2 | 172.0 | 94.6 |
| 21.6 to 22.6 | 4.4 | 19.3 | 59.6 | 100.5 | 155.9 | 83.9 |
| 22.6 to 23.5 | 3.5 | 16.9 | 46.9 | 86.2 | 137.1 | 69.4 |
| 23.5 to 24.5 | 2.0 | 8.8 | 24.8 | 44.4 | 66.7 | 33.9 |
| 24.5 to 25.4 | 1.1 | 6.6 | 17.8 | 32.9 | 49.4 | 24.8 |
| 25.4 to 26.3 | 2.1 | 10.8 | 29.0 | 57.3 | 82.8 | 41.2 |
| 26.3 to 27.3 | 1.1 | 4.7 | 13.9 | 25.5 | 40.9 | 18.8 |
| 27.3 to 28.2 | 0.9 | 3.8 | 11.5 | 20.7 | 36.0 | 15.8 |
| 28.2 to 29.2 | 0.9 | 3.4 | 11.2 | 21.1 | 32.4 | 14.9 |
| 29.2 to 30.1 | 1.2 | 4.3 | 14.6 | 27.8 | 37.0 | 18.4 |
| 30.1 to 31.0 | 0.9 | 2.9 | 10.1 | 14.9 | 24.8 | 11.4 |
| 31.0 to 32.0 | 1.0 | 3.8 | 12.8 | 20.9 | 30.9 | 14.7 |
| 32.0 to 32.9 | 1.2 | 4.8 | 13.7 | 26.0 | 42.8 | 18.2 |
| 32.9 to 33.9 | 1.4 | 3.9 | 14.3 | 24.4 | 33.4 | 15.8 |
| 33.9 to 34.8 | 1.1 | 4.1 | 11.8 | 25.0 | 38.5 | 16.3 |
| 34.8 to 35.7 | 2.4 | 7.7 | 23.8 | 44.7 | 62.6 | 29.1 |
| 35.7 to 36.7 | 0.8 | 2.4 | 7.7 | 13.3 | 22.0 | 9.4 |

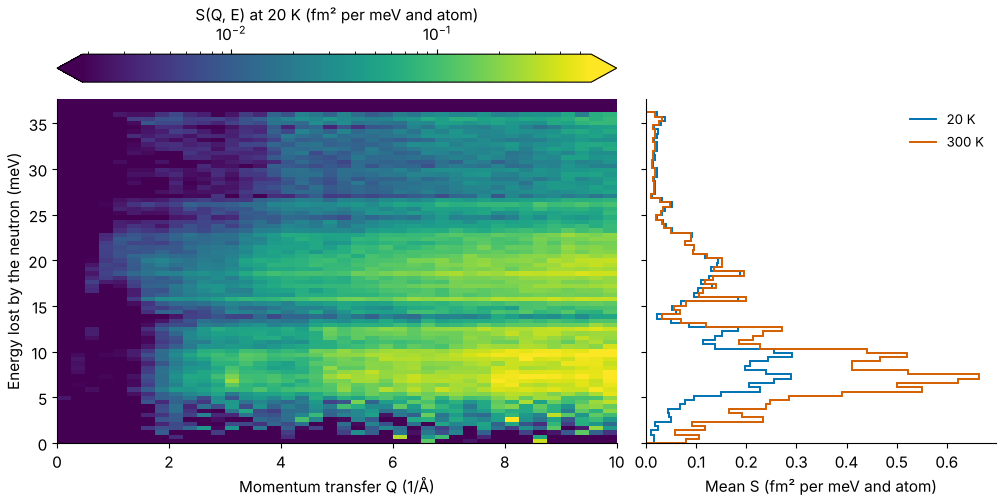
The coherent one-phonon scattering by a powder of ordering F3-43 at 20 K (left, on a logarithmic scale), and its mean over Q from 2 to 10 1/Å at two temperatures (right). The speckle comes from sampling 100 vectors in each shell of Q.

These are the peaks of the mean spectrum at 20 K. A peak is a bin, 0.47 meV wide, that stands over three combined standard errors above the dip between it and any higher one. The search starts after the first bin that lies wholly above 0.1 THz, and at most the ten highest are listed.

| Energy (meV) | THz | S (fm² per meV and atom) | Standard error of S over ten batches of directions |
| --- | --- | --- | --- |
| 7.3 | 1.76 | 0.2885 | ±0.0081 |
| 9.6 | 2.33 | 0.2916 | ±0.0079 |
| 12.5 | 3.01 | 0.1842 | ±0.0045 |
| 15.8 | 3.81 | 0.1839 | ±0.0031 |
| 17.2 | 4.15 | 0.1311 | ±0.0020 |
| 18.6 | 4.49 | 0.1876 | ±0.0026 |
| 20.0 | 4.83 | 0.1428 | ±0.0019 |
| 22.8 | 5.52 | 0.0919 | ±0.0023 |
| 26.1 | 6.31 | 0.0525 | ±0.0013 |
| 35.5 | 8.59 | 0.0385 | ±0.0018 |

### Ordering F3-9

The phonons are the learned potential's, from a supercell of 420 atoms. In each of 40 shells of Q, 0.25 1/Å thick, 100 vectors were drawn at random. The table gives S(Q, E) in thousandths of fm² per meV and atom, averaged over ranges of Q in 1/Å. Empty rows are skipped. Below the optical modes the scattering comes from few of the vectors, and is the least sure. Warming fills the low modes, but its thermal factor also weakens every one-phonon line, so the warm spectrum can lie under the cold one at high energies.

| Energy (meV) | 20 K, Q 0 to 2 | 20 K, Q 2 to 4 | 20 K, Q 4 to 6 | 20 K, Q 6 to 8 | 20 K, Q 8 to 10 | 300 K, Q 2 to 10 |
| --- | --- | --- | --- | --- | --- | --- |
| 0.0 to 0.9 | 0.9 | 2.3 | 5.5 | 2.0 | 2.9 | 29.2 |
| 0.9 to 1.9 | 1.5 | 3.9 | 12.1 | 26.7 | 15.1 | 91.3 |
| 1.9 to 2.8 | 1.3 | 8.6 | 16.6 | 32.1 | 108.0 | 191.0 |
| 2.8 to 3.8 | 1.3 | 13.1 | 22.9 | 45.5 | 82.0 | 162.4 |
| 3.8 to 4.7 | 1.8 | 17.6 | 53.6 | 81.6 | 140.4 | 253.1 |
| 4.7 to 5.7 | 3.0 | 31.2 | 74.2 | 153.1 | 223.9 | 327.9 |
| 5.7 to 6.6 | 4.3 | 61.1 | 131.8 | 270.1 | 363.2 | 505.6 |
| 6.6 to 7.5 | 3.8 | 91.9 | 178.9 | 342.8 | 524.4 | 666.2 |
| 7.5 to 8.5 | 3.2 | 62.6 | 150.2 | 241.8 | 395.3 | 454.7 |
| 8.5 to 9.4 | 3.1 | 71.6 | 159.9 | 305.3 | 440.0 | 474.5 |
| 9.4 to 10.4 | 3.1 | 68.1 | 154.2 | 294.9 | 442.3 | 422.5 |
| 10.4 to 11.3 | 1.9 | 34.8 | 86.7 | 160.9 | 251.7 | 218.7 |
| 11.3 to 12.3 | 2.2 | 43.5 | 111.8 | 194.6 | 292.6 | 247.8 |
| 12.3 to 13.2 | 1.9 | 31.1 | 84.9 | 137.1 | 237.7 | 176.7 |
| 13.2 to 14.1 | 0.6 | 8.8 | 22.4 | 38.3 | 64.2 | 46.2 |
| 14.1 to 15.1 | 1.4 | 12.5 | 29.3 | 54.5 | 79.6 | 50.9 |
| 15.1 to 16.0 | 5.8 | 45.0 | 104.2 | 193.1 | 273.1 | 168.9 |
| 16.0 to 17.0 | 3.1 | 25.9 | 65.4 | 116.9 | 157.4 | 103.3 |
| 17.0 to 17.9 | 3.8 | 30.3 | 79.2 | 138.0 | 196.4 | 120.3 |
| 17.9 to 18.9 | 7.1 | 40.5 | 103.7 | 198.5 | 283.6 | 166.5 |
| 18.9 to 19.8 | 9.6 | 41.7 | 111.5 | 210.6 | 314.9 | 181.4 |
| 19.8 to 20.7 | 6.2 | 24.4 | 70.6 | 120.3 | 198.9 | 105.8 |
| 20.7 to 21.7 | 4.0 | 20.4 | 55.5 | 95.7 | 142.9 | 77.9 |
| 21.7 to 22.6 | 5.0 | 23.4 | 67.8 | 114.7 | 182.9 | 97.1 |
| 22.6 to 23.6 | 3.4 | 16.0 | 47.8 | 82.5 | 122.6 | 65.0 |
| 23.6 to 24.5 | 1.6 | 7.7 | 20.2 | 35.8 | 58.8 | 28.6 |
| 24.5 to 25.5 | 1.7 | 9.1 | 23.3 | 45.1 | 63.1 | 32.8 |
| 25.5 to 26.4 | 2.1 | 10.0 | 28.6 | 55.2 | 79.9 | 39.6 |
| 26.4 to 27.3 | 1.1 | 4.6 | 12.9 | 25.1 | 42.8 | 18.6 |
| 27.3 to 28.3 | 0.8 | 3.9 | 10.9 | 19.2 | 32.7 | 14.7 |
| 28.3 to 29.2 | 1.2 | 4.1 | 13.2 | 25.5 | 38.2 | 17.8 |
| 29.2 to 30.2 | 1.0 | 3.4 | 12.0 | 22.9 | 30.7 | 15.1 |
| 30.2 to 31.1 | 1.0 | 3.4 | 11.6 | 18.3 | 31.0 | 13.9 |
| 31.1 to 32.1 | 1.1 | 4.0 | 13.8 | 21.1 | 33.9 | 15.7 |
| 32.1 to 33.0 | 0.6 | 2.3 | 7.6 | 13.1 | 21.5 | 9.4 |
| 33.0 to 33.9 | 0.9 | 3.4 | 10.7 | 20.5 | 28.8 | 13.1 |
| 33.9 to 34.9 | 1.7 | 5.9 | 17.5 | 34.2 | 50.0 | 22.1 |
| 34.9 to 35.8 | 2.7 | 7.7 | 24.5 | 47.7 | 68.9 | 30.9 |
| 35.8 to 36.8 | 0.7 | 2.6 | 7.8 | 14.9 | 21.4 | 9.7 |

These are the peaks of the mean spectrum at 20 K. A peak is a bin, 0.47 meV wide, that stands over three combined standard errors above the dip between it and any higher one. The search starts after the first bin that lies wholly above 0.1 THz, and at most the ten highest are listed.

| Energy (meV) | THz | S (fm² per meV and atom) | Standard error of S over ten batches of directions |
| --- | --- | --- | --- |
| 7.3 | 1.77 | 0.3156 | ±0.0121 |
| 9.2 | 2.22 | 0.2593 | ±0.0033 |
| 12.0 | 2.91 | 0.1690 | ±0.0044 |
| 15.8 | 3.82 | 0.2163 | ±0.0034 |
| 17.2 | 4.16 | 0.1209 | ±0.0017 |
| 18.6 | 4.50 | 0.1838 | ±0.0030 |
| 21.9 | 5.30 | 0.1064 | ±0.0024 |
| 26.2 | 6.33 | 0.0469 | ±0.0009 |
| 28.5 | 6.90 | 0.0212 | ±0.0007 |
| 35.6 | 8.60 | 0.0393 | ±0.0012 |

### Ordering F3-1

The phonons are the learned potential's, from a supercell of 420 atoms. In each of 40 shells of Q, 0.25 1/Å thick, 100 vectors were drawn at random. The table gives S(Q, E) in thousandths of fm² per meV and atom, averaged over ranges of Q in 1/Å. Empty rows are skipped. Below the optical modes the scattering comes from few of the vectors, and is the least sure. Warming fills the low modes, but its thermal factor also weakens every one-phonon line, so the warm spectrum can lie under the cold one at high energies.

| Energy (meV) | 20 K, Q 0 to 2 | 20 K, Q 2 to 4 | 20 K, Q 4 to 6 | 20 K, Q 6 to 8 | 20 K, Q 8 to 10 | 300 K, Q 2 to 10 |
| --- | --- | --- | --- | --- | --- | --- |
| 0.0 to 0.9 | 0.2 | 2.7 | 23.1 | 4.2 | 0.0 | 66.4 |
| 0.9 to 1.9 | 0.7 | 5.6 | 12.9 | 22.0 | 18.7 | 93.7 |
| 1.9 to 2.8 | 0.7 | 11.1 | 20.9 | 39.6 | 95.0 | 193.9 |
| 2.8 to 3.8 | 1.0 | 13.7 | 26.5 | 52.6 | 93.2 | 181.2 |
| 3.8 to 4.7 | 1.5 | 17.3 | 52.0 | 78.6 | 119.3 | 230.6 |
| 4.7 to 5.7 | 3.8 | 38.4 | 104.3 | 175.0 | 281.2 | 389.2 |
| 5.7 to 6.6 | 5.3 | 63.8 | 137.8 | 292.4 | 395.7 | 509.3 |
| 6.6 to 7.5 | 4.5 | 104.8 | 188.9 | 339.9 | 567.1 | 695.8 |
| 7.5 to 8.5 | 3.2 | 66.1 | 162.2 | 254.9 | 428.0 | 486.2 |
| 8.5 to 9.4 | 3.0 | 77.5 | 176.6 | 303.8 | 469.5 | 496.9 |
| 9.4 to 10.4 | 3.1 | 63.4 | 146.9 | 275.5 | 410.0 | 395.8 |
| 10.4 to 11.3 | 1.5 | 28.1 | 75.1 | 143.7 | 226.1 | 190.6 |
| 11.3 to 12.3 | 2.0 | 41.8 | 111.1 | 184.3 | 274.4 | 231.5 |
| 12.3 to 13.2 | 1.6 | 27.2 | 78.5 | 130.9 | 215.3 | 161.6 |
| 13.2 to 14.1 | 0.4 | 6.2 | 15.4 | 28.1 | 51.4 | 33.9 |
| 14.1 to 15.1 | 1.8 | 13.4 | 31.8 | 66.7 | 88.7 | 55.6 |
| 15.1 to 16.0 | 4.2 | 33.4 | 76.2 | 147.5 | 203.8 | 127.2 |
| 16.0 to 17.0 | 4.0 | 34.3 | 81.1 | 147.0 | 198.7 | 127.4 |
| 17.0 to 17.9 | 3.7 | 30.0 | 79.0 | 133.2 | 199.2 | 119.3 |
| 17.9 to 18.9 | 8.1 | 44.5 | 111.1 | 211.5 | 304.1 | 179.2 |
| 18.9 to 19.8 | 10.8 | 46.4 | 127.3 | 240.6 | 361.8 | 206.1 |
| 19.8 to 20.7 | 6.0 | 21.4 | 64.0 | 108.2 | 173.9 | 93.3 |
| 20.7 to 21.7 | 4.3 | 21.2 | 60.1 | 106.0 | 149.7 | 82.3 |
| 21.7 to 22.6 | 4.3 | 20.1 | 60.4 | 100.8 | 170.6 | 86.5 |
| 22.6 to 23.6 | 3.1 | 15.5 | 44.4 | 81.6 | 117.6 | 62.5 |
| 23.6 to 24.5 | 1.2 | 6.6 | 15.6 | 30.2 | 47.1 | 23.1 |
| 24.5 to 25.5 | 1.2 | 7.6 | 18.2 | 34.9 | 48.8 | 25.4 |
| 25.5 to 26.4 | 2.1 | 10.8 | 33.1 | 62.1 | 84.8 | 43.7 |
| 26.4 to 27.3 | 1.3 | 6.3 | 17.7 | 32.6 | 56.2 | 24.3 |
| 27.3 to 28.3 | 0.3 | 1.9 | 4.3 | 8.8 | 16.3 | 6.5 |
| 28.3 to 29.2 | 0.4 | 1.6 | 5.6 | 10.5 | 15.8 | 7.1 |
| 29.2 to 30.2 | 0.6 | 2.1 | 7.9 | 13.1 | 18.4 | 9.1 |
| 30.2 to 31.1 | 0.7 | 2.6 | 9.0 | 12.8 | 22.4 | 10.1 |
| 31.1 to 32.1 | 1.0 | 3.7 | 12.6 | 21.1 | 30.0 | 14.4 |
| 32.1 to 33.0 | 1.3 | 4.3 | 13.3 | 26.6 | 42.0 | 17.8 |
| 33.0 to 33.9 | 1.9 | 6.7 | 19.9 | 40.4 | 56.4 | 25.4 |
| 33.9 to 34.9 | 1.7 | 5.8 | 16.8 | 34.0 | 47.9 | 21.5 |
| 34.9 to 35.8 | 2.6 | 7.9 | 24.0 | 48.5 | 68.2 | 30.9 |
| 35.8 to 36.8 | 0.8 | 2.5 | 8.0 | 14.5 | 21.7 | 9.7 |

These are the peaks of the mean spectrum at 20 K. A peak is a bin, 0.47 meV wide, that stands over three combined standard errors above the dip between it and any higher one. The search starts after the first bin that lies wholly above 0.1 THz, and at most the ten highest are listed.

| Energy (meV) | THz | S (fm² per meV and atom) | Standard error of S over ten batches of directions |
| --- | --- | --- | --- |
| 7.3 | 1.77 | 0.3383 | ±0.0103 |
| 9.2 | 2.22 | 0.2919 | ±0.0063 |
| 12.0 | 2.91 | 0.1565 | ±0.0040 |
| 14.9 | 3.59 | 0.0899 | ±0.0021 |
| 15.8 | 3.82 | 0.1647 | ±0.0034 |
| 16.7 | 4.05 | 0.1504 | ±0.0021 |
| 19.1 | 4.62 | 0.2113 | ±0.0017 |
| 21.5 | 5.19 | 0.1019 | ±0.0021 |
| 26.2 | 6.33 | 0.0520 | ±0.0017 |
| 35.6 | 8.61 | 0.0396 | ±0.0012 |

### Limits

As a test, six supercells were drawn from the harmonic phonons' own distribution of displacements, with zero-point motion. This is the rms force that the harmonic constants miss in them, as a share of the whole, at the first of 100, 300 and 600 K where it passes 40%. A large share need not shift an element's mean frequency much.

| T (K) | All atoms of ordering F3-43 | Na | As | Se | Zn |
| --- | --- | --- | --- | --- | --- |
| 600 | 39% | 40% | 32% | 45% | 40% |

| T (K) | All atoms of ordering F3-9 | Na | Zn | As | Se |
| --- | --- | --- | --- | --- | --- |
| 600 | 39% | 40% | 40% | 32% | 44% |

| T (K) | All atoms of ordering F3-1 | Na | Zn | As | Se |
| --- | --- | --- | --- | --- | --- |
| 600 | 39% | 41% | 41% | 32% | 45% |

The bars cover the sampling alone. Incoherent scattering, absorption, scattering by several phonons and the modes' widths are left out, as is which Q and E an instrument can reach. For Se in ordering F3-43 45% of the rms force isn't harmonic at 600 K, so that element's motion is rough from there. For Se in ordering F3-9 44% of the rms force isn't harmonic at 600 K, so that element's motion is rough from there. For Se in ordering F3-1 45% of the rms force isn't harmonic at 600 K, so that element's motion is rough from there. No separate long-range electric term is added to the phonons, so the splitting of longitudinal from transverse optical modes is missing at Γ and rough near it.

## Powder patterns and thermal motion of polymorph F3

DFT here is VASP in r²SCAN+rVV10.

The phonons here are calculated in the learned interatomic potential that was used for the structure search.

A powder pattern is how a laboratory would recognise the phase. The lines' places follow from the cell by Bragg's law, λ = 2d sin θ, and their strengths from the structure factor F = Σ f·exp(−2π² g·U·g)·exp(2πi g·r), summed over the atoms. Here g is the reciprocal vector of length 1/d, r an atom's place, U its tensor of mean square displacements, and f its scattering strength. For X-rays f starts at the atomic number and falls with sin θ/λ, and for neutrons it's a fixed length, which doesn't grow with the atomic number. Both come from standard tables for neutral, natural atoms. The wavelength is set to λ = 1.5406 Å (copper Kα₁) throughout.

Polymorph F3 is an ensemble of orderings. Patterns were simulated for ordering F3-43 (P1, 60 atoms), ordering F3-9 (P1, 60 atoms) and ordering F3-1 (Cm, 60 atoms), which stand for 58%, 19% and 18% of its weight at 300 K, each for itself and for any uncalculated orderings that are assigned to it. The drawn pattern is their sum with those weights. Each is a periodic ordering, so disorder within a crystal isn't included.

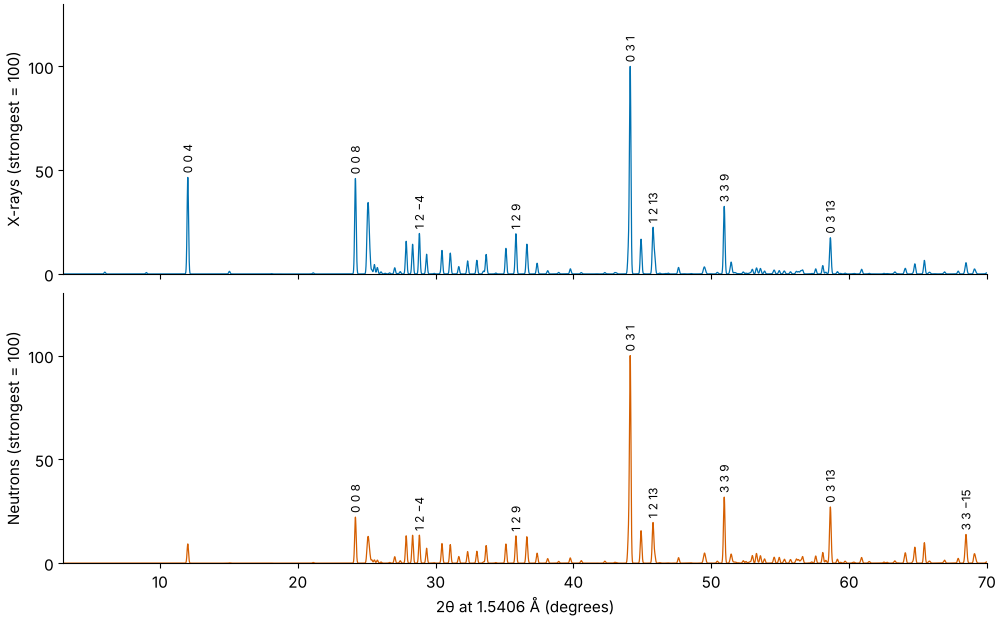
The calculated powder pattern of ordering F3-43, ordering F3-9 and ordering F3-1, added by their weights as separate crystallites, for X-rays (top) and neutrons (bottom). Lines are given a full width of 0.12°, and some strong peaks are labelled, in the conventional cell of ordering F3-43, by the reflection that adds the most at their top.

### Ordering F3-43

DFT's static cell, in P1, has a = 7.079, b = 7.079 and c = 29.227 Å, with α = 85.4°, β = 87.6° and γ = 60.0°. The thermal strain comes from the learned potential's phonons in twelve strained cells. To first order it is the elastic compliance times Σ E·γ/V, where E is a mode's energy with its zero-point part, γ its Grüneisen tensor and V the volume. At 300 K that gives 0.33%, 0.33% and 1.01% along a, b and c. The cell then has a = 7.102, b = 7.102 and c = 29.521 Å, with α = 85.4°, β = 87.7° and γ = 60.0°, which is 1.7% larger in volume. The fractional coordinates are left as DFT's.

#### Thermal motion

An atom of mass m has U = Σ E·e·e*/(m·ω²), averaged over the mesh's wave vectors and summed over the branches, where E is a mode's energy with its zero-point part and e the atom's part of its eigenvector. These come from the learned potential's harmonic phonons, on a mesh of 10×10×2. A finite mesh misses a little of the longest waves' motion. At 300 K the distinct sites have the following, in Å², with B = 8π²U for the mean.

| Element and Wyckoff letter | x | y | z | Least U | Middle | Greatest | Mean U | B |
| --- | --- | --- | --- | --- | --- | --- | --- | --- |
| Na a | 0.3328 | 0.1247 | 0.4105 | 0.0191 | 0.0240 | 0.0241 | 0.0224 | 1.77 |
| Na a | 0.0003 | 0.2082 | 0.1588 | 0.0179 | 0.0220 | 0.0221 | 0.0207 | 1.63 |
| As a | 0.3332 | 0.8517 | 0.2276 | 0.0080 | 0.0081 | 0.0149 | 0.0104 | 0.82 |
| Se a | 0.9994 | 0.4359 | 0.4756 | 0.0096 | 0.0096 | 0.0131 | 0.0108 | 0.85 |
| Se a | 0.0003 | 0.8973 | 0.0941 | 0.0098 | 0.0099 | 0.0145 | 0.0114 | 0.90 |
| Se a | 0.9997 | 0.1471 | 0.3452 | 0.0096 | 0.0097 | 0.0132 | 0.0108 | 0.85 |
| Zn a | 0.0016 | 0.9319 | 0.9883 | 0.0099 | 0.0101 | 0.0386 | 0.0195 | 1.54 |
| Zn a | 0.9998 | 0.8496 | 0.2341 | 0.0098 | 0.0099 | 0.0210 | 0.0135 | 1.07 |
| Zn a | 0.3340 | 0.9078 | 0.0607 | 0.0135 | 0.0159 | 0.0161 | 0.0151 | 1.20 |
| Zn a | 0.9995 | 0.4914 | 0.3133 | 0.0134 | 0.0135 | 0.0143 | 0.0138 | 1.09 |
| Na a | 0.0049 | 0.2904 | 0.9090 | 0.0179 | 0.0222 | 0.0233 | 0.0211 | 1.67 |
| Na a | 0.9970 | 0.3730 | 0.6621 | 0.0175 | 0.0210 | 0.0230 | 0.0205 | 1.62 |
| As a | 0.3304 | 0.0201 | 0.7260 | 0.0089 | 0.0091 | 0.0121 | 0.0100 | 0.79 |
| As a | 0.3357 | 0.9359 | 0.9760 | 0.0083 | 0.0085 | 0.0134 | 0.0101 | 0.80 |
| As a | 0.9984 | 0.0640 | 0.5928 | 0.0080 | 0.0081 | 0.0147 | 0.0103 | 0.81 |
| As a | 0.0044 | 0.9754 | 0.8464 | 0.0094 | 0.0095 | 0.0116 | 0.0102 | 0.80 |
| Zn a | 0.9990 | 0.0920 | 0.5073 | 0.0135 | 0.0135 | 0.0142 | 0.0138 | 1.09 |
| Zn a | 0.0126 | 0.9966 | 0.7552 | 0.0102 | 0.0129 | 0.0165 | 0.0132 | 1.04 |
| Zn a | 0.3322 | 0.0653 | 0.5879 | 0.0097 | 0.0098 | 0.0216 | 0.0137 | 1.08 |
| Zn a | 0.3208 | 0.9904 | 0.8130 | 0.0117 | 0.0138 | 0.0157 | 0.0137 | 1.08 |
| Na a | 0.9992 | 0.7915 | 0.4104 | 0.0191 | 0.0240 | 0.0241 | 0.0224 | 1.77 |
| Na a | 0.6669 | 0.8750 | 0.1589 | 0.0179 | 0.0220 | 0.0221 | 0.0207 | 1.63 |
| As a | 0.0000 | 0.5182 | 0.2277 | 0.0080 | 0.0081 | 0.0149 | 0.0104 | 0.82 |
| Se a | 0.6658 | 0.1022 | 0.4756 | 0.0096 | 0.0097 | 0.0131 | 0.0108 | 0.85 |
| Se a | 0.6672 | 0.5632 | 0.0942 | 0.0098 | 0.0099 | 0.0143 | 0.0113 | 0.89 |
| Se a | 0.6658 | 0.8138 | 0.3452 | 0.0096 | 0.0097 | 0.0132 | 0.0108 | 0.85 |
| Zn a | 0.6684 | 0.5979 | 0.9895 | 0.0100 | 0.0101 | 0.0357 | 0.0186 | 1.47 |
| Zn a | 0.6665 | 0.5163 | 0.2341 | 0.0098 | 0.0099 | 0.0210 | 0.0135 | 1.07 |
| Zn a | 0.0003 | 0.5753 | 0.0606 | 0.0135 | 0.0159 | 0.0161 | 0.0151 | 1.20 |
| Zn a | 0.6666 | 0.1577 | 0.3133 | 0.0134 | 0.0135 | 0.0143 | 0.0138 | 1.09 |
| Na a | 0.6690 | 0.9558 | 0.9091 | 0.0179 | 0.0222 | 0.0233 | 0.0211 | 1.67 |
| Na a | 0.6668 | 0.0419 | 0.6620 | 0.0175 | 0.0210 | 0.0230 | 0.0205 | 1.62 |
| As a | 0.9989 | 0.6886 | 0.7260 | 0.0090 | 0.0091 | 0.0121 | 0.0100 | 0.79 |
| As a | 0.0018 | 0.6018 | 0.9760 | 0.0083 | 0.0085 | 0.0134 | 0.0101 | 0.80 |
| As a | 0.6654 | 0.7299 | 0.5931 | 0.0080 | 0.0081 | 0.0150 | 0.0104 | 0.82 |
| Se a | 0.6680 | 0.6462 | 0.8432 | 0.0093 | 0.0097 | 0.0129 | 0.0106 | 0.84 |
| Zn a | 0.6657 | 0.7583 | 0.5075 | 0.0135 | 0.0135 | 0.0143 | 0.0138 | 1.09 |
| Zn a | 0.6655 | 0.6936 | 0.7486 | 0.0101 | 0.0121 | 0.0254 | 0.0159 | 1.25 |
| Zn a | 0.9988 | 0.7318 | 0.5879 | 0.0097 | 0.0098 | 0.0216 | 0.0137 | 1.08 |
| Zn a | 0.0007 | 0.6701 | 0.8130 | 0.0117 | 0.0138 | 0.0157 | 0.0137 | 1.08 |
| Na a | 0.6663 | 0.4580 | 0.4105 | 0.0192 | 0.0241 | 0.0241 | 0.0225 | 1.77 |
| Na a | 0.3329 | 0.5416 | 0.1588 | 0.0179 | 0.0219 | 0.0222 | 0.0207 | 1.63 |
| As a | 0.6665 | 0.1850 | 0.2277 | 0.0080 | 0.0081 | 0.0149 | 0.0104 | 0.82 |
| Se a | 0.3325 | 0.7692 | 0.4756 | 0.0096 | 0.0097 | 0.0132 | 0.0108 | 0.85 |
| Se a | 0.3342 | 0.2303 | 0.0941 | 0.0098 | 0.0099 | 0.0143 | 0.0113 | 0.89 |
| Se a | 0.3330 | 0.4802 | 0.3453 | 0.0096 | 0.0097 | 0.0132 | 0.0108 | 0.85 |
| Zn a | 0.3352 | 0.2646 | 0.9900 | 0.0100 | 0.0101 | 0.0357 | 0.0186 | 1.47 |
| Zn a | 0.3332 | 0.1828 | 0.2345 | 0.0098 | 0.0099 | 0.0210 | 0.0135 | 1.07 |
| Zn a | 0.6679 | 0.2414 | 0.0603 | 0.0135 | 0.0160 | 0.0160 | 0.0152 | 1.20 |
| Zn a | 0.3327 | 0.8242 | 0.3133 | 0.0134 | 0.0135 | 0.0143 | 0.0138 | 1.09 |
| Na a | 0.3337 | 0.6255 | 0.9092 | 0.0180 | 0.0216 | 0.0234 | 0.0210 | 1.66 |
| Na a | 0.3307 | 0.7095 | 0.6620 | 0.0176 | 0.0203 | 0.0231 | 0.0203 | 1.60 |
| Se a | 0.6643 | 0.3531 | 0.7305 | 0.0088 | 0.0092 | 0.0129 | 0.0103 | 0.81 |
| As a | 0.6680 | 0.2697 | 0.9756 | 0.0084 | 0.0085 | 0.0136 | 0.0102 | 0.80 |
| As a | 0.3324 | 0.3969 | 0.5931 | 0.0080 | 0.0081 | 0.0150 | 0.0104 | 0.82 |
| Se a | 0.3350 | 0.3131 | 0.8432 | 0.0093 | 0.0098 | 0.0129 | 0.0107 | 0.84 |
| Zn a | 0.3326 | 0.4252 | 0.5075 | 0.0135 | 0.0136 | 0.0143 | 0.0138 | 1.09 |
| Zn a | 0.3178 | 0.3460 | 0.7486 | 0.0101 | 0.0121 | 0.0254 | 0.0159 | 1.25 |
| Zn a | 0.6654 | 0.3990 | 0.5868 | 0.0098 | 0.0098 | 0.0200 | 0.0132 | 1.04 |
| Zn a | 0.6824 | 0.3068 | 0.8194 | 0.0110 | 0.0134 | 0.0170 | 0.0138 | 1.09 |

| T (K) | Mean U of Na | Mean U of As | Mean U of Se | Mean U of Zn |
| --- | --- | --- | --- | --- |
| 0 | 0.0056 | 0.0019 | 0.0020 | 0.0025 |
| 100 | 0.0085 | 0.0038 | 0.0041 | 0.0054 |
| 200 | 0.0146 | 0.0070 | 0.0074 | 0.0099 |
| 300 | 0.0212 | 0.0102 | 0.0109 | 0.0147 |
| 400 | 0.0279 | 0.0135 | 0.0144 | 0.0194 |
| 600 | 0.0414 | 0.0202 | 0.0215 | 0.0290 |
| 900 | 0.0619 | 0.0302 | 0.0322 | 0.0435 |

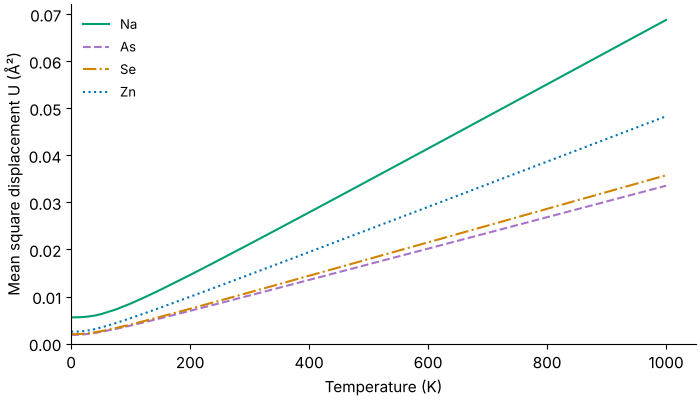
The harmonic mean square displacement along one direction in ordering F3-43, averaged over directions and over each element's atoms. What remains at 0 K is zero-point motion.

#### The strongest X-ray line, worked through

For 0 0 4, d = 7.3566 Å, so 2θ = 12.02° and sin θ/λ = 0.0680 per Å. Each element's sum is over its atoms in the calculated cell of 60, and holds their phases and thermal factors.

| Element | f (electrons) | Sum, real part | Imaginary part |
| --- | --- | --- | --- |
| Na | 10.29 | −7.570 | −9.200 |
| As | 31.73 | 3.801 | −1.612 |
| Se | 32.73 | −2.387 | 3.361 |
| Zn | 28.95 | 9.637 | 10.021 |

Adding f times each sum gives |F| = 352.1 electrons. The line's strength is |F|² times the number of equivalent reflections, 2, times the Lorentz and polarisation factor (1 + cos²2θ)/(sin²θ·cos θ) = 179.4. Neutrons have the same form without the factor 1 + cos²2θ.

#### Lines

From 2θ = 3.1° to 70°, 170 distinct reflections reach 1% of the strongest for X-rays or for neutrons. These are the 150 strongest. Reflections that overlap are listed apart.

| h k l | d (Å) | 2θ (°) | Equivalents | X-ray F (electrons) | X-ray strength (strongest = 100) | Neutron F (fm) | Neutron strength (strongest = 100) |
| --- | --- | --- | --- | --- | --- | --- | --- |
| 0 0 2 | 14.7133 | 6.00 | 2 | 23.0 | 1.7 | 1.7 | 0.1 |
| 0 0 4 | 7.3566 | 12.02 | 2 | 352.1 | 100.0 | 51.8 | 28.7 |
| 0 0 5 | 5.8853 | 15.04 | 2 | 80.3 | 3.3 | 8.7 | 0.5 |
| 0 0 8 | 3.6783 | 24.18 | 2 | 711.2 | 97.1 | 155.6 | 66.0 |
| 1 −1 0 | 3.5495 | 25.07 | 2 | 252.5 | 11.3 | 47.4 | 5.7 |
| 1 2 1 | 3.5483 | 25.08 | 2 | 250.5 | 11.2 | 46.9 | 5.6 |
| 2 1 0 | 3.5480 | 25.08 | 2 | 252.8 | 11.4 | 47.3 | 5.7 |
| −1 1 1 | 3.5405 | 25.13 | 2 | 387.2 | 26.5 | 75.3 | 14.3 |
| 2 1 1 | 3.5398 | 25.14 | 2 | 381.8 | 25.8 | 74.1 | 13.9 |
| 1 2 0 | 3.5398 | 25.14 | 2 | 383.4 | 26.0 | 74.4 | 14.0 |
| 1 −1 1 | 3.5077 | 25.37 | 2 | 110.3 | 2.1 | 31.5 | 2.5 |
| 1 2 2 | 3.5060 | 25.38 | 2 | 110.5 | 2.1 | 31.3 | 2.4 |
| 2 1 −1 | 3.5054 | 25.39 | 2 | 112.5 | 2.2 | 31.8 | 2.5 |
| 2 1 2 | 3.4819 | 25.56 | 2 | 175.8 | 5.3 | 32.3 | 2.6 |
| −1 1 2 | 3.4818 | 25.56 | 2 | 172.1 | 5.1 | 31.5 | 2.4 |
| 1 2 −1 | 3.4816 | 25.56 | 2 | 171.7 | 5.0 | 31.3 | 2.4 |
| 1 −1 3 | 3.2967 | 27.03 | 2 | 150.5 | 3.4 | 48.0 | 5.1 |
| 1 2 4 | 3.2944 | 27.04 | 2 | 151.2 | 3.5 | 48.1 | 5.1 |
| 2 1 −3 | 3.2935 | 27.05 | 2 | 150.5 | 3.4 | 47.9 | 5.0 |
| 2 1 4 | 3.2484 | 27.43 | 2 | 91.4 | 1.2 | 29.1 | 1.8 |
| 1 2 −3 | 3.2477 | 27.44 | 2 | 97.5 | 1.4 | 30.4 | 2.0 |
| −1 1 4 | 3.2470 | 27.45 | 2 | 91.1 | 1.2 | 28.9 | 1.8 |
| 1 −1 4 | 3.1490 | 28.32 | 2 | 346.6 | 16.5 | 104.2 | 21.9 |
| 1 2 5 | 3.1466 | 28.34 | 2 | 349.6 | 16.8 | 105.1 | 22.2 |
| 2 1 −4 | 3.1456 | 28.35 | 2 | 350.6 | 16.9 | 105.3 | 22.3 |
| 2 1 5 | 3.0953 | 28.82 | 2 | 408.8 | 22.1 | 105.1 | 21.5 |
| 1 2 −4 | 3.0945 | 28.83 | 2 | 410.6 | 22.3 | 105.6 | 21.7 |
| −1 1 5 | 3.0935 | 28.84 | 2 | 412.3 | 22.5 | 106.0 | 21.9 |
| 2 1 6 | 2.9324 | 30.46 | 2 | 331.7 | 12.9 | 93.2 | 15.3 |
| 1 2 −5 | 2.9315 | 30.47 | 2 | 332.7 | 13.0 | 93.5 | 15.3 |
| −1 1 6 | 2.9305 | 30.48 | 2 | 331.0 | 12.9 | 93.1 | 15.2 |
| 1 −1 6 | 2.8234 | 31.66 | 2 | 194.8 | 4.1 | 56.6 | 5.2 |
| 1 2 7 | 2.8212 | 31.69 | 2 | 196.6 | 4.2 | 57.0 | 5.3 |
| 2 1 −6 | 2.8202 | 31.70 | 2 | 200.5 | 4.3 | 58.2 | 5.5 |
| 2 1 7 | 2.7680 | 32.32 | 2 | 266.0 | 7.3 | 76.4 | 9.2 |
| 1 2 −6 | 2.7671 | 32.33 | 2 | 264.1 | 7.2 | 75.8 | 9.0 |
| −1 1 7 | 2.7660 | 32.34 | 2 | 263.0 | 7.2 | 75.6 | 9.0 |
| 0 0 11 | 2.6751 | 33.47 | 2 | 194.2 | 3.6 | 39.1 | 2.2 |
| 1 −1 7 | 2.6612 | 33.65 | 2 | 346.7 | 11.4 | 99.7 | 14.5 |
| 1 2 8 | 2.6591 | 33.68 | 2 | 344.6 | 11.2 | 99.0 | 14.3 |
| 2 1 −7 | 2.6581 | 33.69 | 2 | 340.1 | 10.9 | 97.9 | 13.9 |
| 1 −1 8 | 2.5057 | 35.81 | 2 | 530.2 | 23.3 | 130.8 | 22.2 |
| 1 2 9 | 2.5037 | 35.84 | 2 | 531.5 | 23.4 | 131.2 | 22.3 |
| 2 1 −8 | 2.5028 | 35.85 | 2 | 530.4 | 23.2 | 130.9 | 22.2 |
| 2 1 9 | 2.4552 | 36.57 | 2 | 117.7 | 1.1 | 49.1 | 3.0 |
| 1 2 −8 | 2.4543 | 36.58 | 2 | 116.5 | 1.1 | 48.8 | 3.0 |
| −1 1 9 | 2.4532 | 36.60 | 2 | 119.8 | 1.1 | 49.8 | 3.1 |
| 0 0 12 | 2.4522 | 36.62 | 2 | 619.3 | 30.3 | 170.5 | 36.3 |
| 1 −1 9 | 2.3593 | 38.11 | 2 | 159.7 | 1.8 | 55.9 | 3.6 |
| 1 2 10 | 2.3575 | 38.14 | 2 | 159.3 | 1.8 | 55.8 | 3.6 |
| 2 1 −9 | 2.3566 | 38.16 | 2 | 166.0 | 2.0 | 57.4 | 3.8 |
| 2 1 10 | 2.3122 | 38.92 | 2 | 113.4 | 0.9 | 35.8 | 1.4 |
| 0 0 13 | 2.2636 | 39.79 | 2 | 258.8 | 4.4 | 57.5 | 3.5 |
| 1 −1 10 | 2.2230 | 40.55 | 2 | 112.5 | 0.8 | 44.8 | 2.1 |
| 1 2 11 | 2.2214 | 40.58 | 2 | 113.0 | 0.8 | 45.0 | 2.1 |
| 2 1 −10 | 2.2206 | 40.59 | 2 | 111.2 | 0.8 | 44.5 | 2.1 |
| 2 1 12 | 2.0572 | 43.98 | 2 | 502.5 | 13.2 | 150.0 | 20.2 |
| 1 2 −11 | 2.0565 | 43.99 | 2 | 504.1 | 13.3 | 150.3 | 20.3 |
| −1 1 12 | 2.0555 | 44.02 | 2 | 502.7 | 13.2 | 149.8 | 20.1 |
| 0 3 1 | 2.0507 | 44.13 | 2 | 1167.6 | 71.0 | 334.4 | 100.0 |
| 3 0 0 | 2.0506 | 44.13 | 2 | 1167.4 | 71.0 | 334.3 | 99.9 |
| 3 3 1 | 2.0500 | 44.14 | 2 | 1168.1 | 71.0 | 334.6 | 100.0 |
| 1 −1 12 | 1.9816 | 45.75 | 2 | 742.6 | 26.5 | 198.0 | 32.9 |
| 1 2 13 | 1.9803 | 45.78 | 2 | 749.3 | 26.9 | 199.8 | 33.5 |
| 2 1 −12 | 1.9796 | 45.80 | 2 | 748.6 | 26.8 | 199.6 | 33.4 |
| 3 0 4 | 1.9759 | 45.89 | 2 | 258.1 | 3.2 | 48.9 | 2.0 |
| 0 3 −3 | 1.9758 | 45.89 | 2 | 259.9 | 3.2 | 49.6 | 2.1 |
| 0 3 5 | 1.9750 | 45.91 | 2 | 265.2 | 3.3 | 51.0 | 2.2 |
| 3 3 5 | 1.9750 | 45.91 | 2 | 261.0 | 3.2 | 49.7 | 2.1 |
| 3 0 −4 | 1.9747 | 45.92 | 2 | 267.0 | 3.4 | 51.7 | 2.2 |
| 3 3 −3 | 1.9746 | 45.92 | 2 | 264.7 | 3.3 | 51.1 | 2.2 |
| 2 1 14 | 1.8419 | 49.44 | 2 | 228.7 | 2.1 | 63.5 | 3.0 |
| 1 2 −13 | 1.8413 | 49.46 | 2 | 227.7 | 2.1 | 63.2 | 2.9 |
| −1 1 14 | 1.8404 | 49.48 | 2 | 228.5 | 2.1 | 63.5 | 3.0 |
| 0 0 16 | 1.8392 | 49.52 | 2 | 365.0 | 5.3 | 132.8 | 12.9 |
| 3 0 8 | 1.7920 | 50.92 | 2 | 560.0 | 11.8 | 152.3 | 16.2 |
| 0 3 −7 | 1.7917 | 50.93 | 2 | 557.3 | 11.7 | 151.6 | 16.1 |
| 3 3 9 | 1.7910 | 50.95 | 2 | 560.3 | 11.8 | 152.4 | 16.3 |
| 0 3 9 | 1.7906 | 50.96 | 2 | 557.7 | 11.7 | 151.7 | 16.1 |
| 3 3 −7 | 1.7904 | 50.97 | 2 | 554.8 | 11.6 | 150.9 | 15.9 |
| 3 0 −8 | 1.7902 | 50.97 | 2 | 554.9 | 11.6 | 150.9 | 15.9 |
| −2 2 1 | 1.7757 | 51.42 | 2 | 195.0 | 1.4 | 45.2 | 1.4 |
| 2 4 1 | 1.7752 | 51.43 | 2 | 198.7 | 1.5 | 46.2 | 1.5 |
| 4 2 1 | 1.7752 | 51.43 | 2 | 195.2 | 1.4 | 45.6 | 1.4 |
| 2 −2 0 | 1.7748 | 51.45 | 2 | 294.1 | 3.2 | 70.6 | 3.4 |
| 2 4 2 | 1.7741 | 51.47 | 2 | 300.4 | 3.3 | 72.5 | 3.6 |
| 4 2 0 | 1.7740 | 51.47 | 2 | 303.0 | 3.4 | 73.0 | 3.7 |
| 2 1 15 | 1.7475 | 52.31 | 2 | 174.9 | 1.1 | 53.2 | 1.9 |
| 1 2 −14 | 1.7470 | 52.33 | 2 | 171.8 | 1.0 | 52.4 | 1.8 |
| −1 1 15 | 1.7462 | 52.35 | 2 | 174.6 | 1.1 | 53.3 | 1.9 |
| 0 0 17 | 1.7310 | 52.85 | 2 | 209.7 | 1.5 | 55.4 | 2.0 |
| 4 2 5 | 1.7181 | 53.27 | 2 | 275.2 | 2.6 | 99.9 | 6.5 |
| 2 4 −3 | 1.7179 | 53.28 | 2 | 276.7 | 2.6 | 100.3 | 6.5 |
| −2 2 5 | 1.7179 | 53.28 | 2 | 281.2 | 2.7 | 101.8 | 6.7 |
| 2 −2 4 | 1.7101 | 53.54 | 2 | 305.9 | 3.1 | 96.5 | 6.0 |
| 2 4 6 | 1.7090 | 53.58 | 2 | 309.1 | 3.2 | 97.6 | 6.1 |
| 4 2 −4 | 1.7087 | 53.59 | 2 | 311.7 | 3.3 | 98.4 | 6.2 |
| 2 −2 5 | 1.6811 | 54.54 | 2 | 259.1 | 2.2 | 88.4 | 4.9 |
| 2 4 7 | 1.6800 | 54.58 | 2 | 255.6 | 2.1 | 87.5 | 4.8 |
| 4 2 −5 | 1.6796 | 54.60 | 2 | 257.6 | 2.1 | 88.0 | 4.8 |
| 2 1 16 | 1.6609 | 55.26 | 2 | 194.8 | 1.2 | 54.3 | 1.8 |
| 1 2 −15 | 1.6605 | 55.28 | 2 | 199.8 | 1.2 | 55.8 | 1.9 |
| −1 1 16 | 1.6597 | 55.31 | 2 | 197.6 | 1.2 | 55.3 | 1.9 |
| 4 2 7 | 1.6590 | 55.33 | 2 | 149.2 | 0.7 | 52.4 | 1.7 |
| 2 4 −5 | 1.6587 | 55.34 | 2 | 154.6 | 0.7 | 54.3 | 1.8 |
| −2 2 7 | 1.6585 | 55.35 | 2 | 158.2 | 0.8 | 55.3 | 1.9 |
| 2 −2 6 | 1.6483 | 55.72 | 2 | 209.4 | 1.3 | 72.6 | 3.2 |
| 2 4 8 | 1.6472 | 55.76 | 2 | 208.2 | 1.3 | 72.3 | 3.2 |
| 4 2 −6 | 1.6467 | 55.78 | 2 | 205.1 | 1.3 | 71.1 | 3.1 |
| 4 2 8 | 1.6242 | 56.62 | 2 | 274.6 | 2.2 | 94.3 | 5.3 |
| 2 4 −6 | 1.6238 | 56.64 | 2 | 267.9 | 2.1 | 92.4 | 5.0 |
| −2 2 8 | 1.6235 | 56.65 | 2 | 264.0 | 2.1 | 90.9 | 4.9 |
| 4 2 9 | 1.5868 | 58.08 | 2 | 411.9 | 4.7 | 122.4 | 8.5 |
| 2 4 −7 | 1.5864 | 58.10 | 2 | 410.5 | 4.7 | 121.9 | 8.4 |
| −2 2 9 | 1.5860 | 58.11 | 2 | 411.4 | 4.7 | 122.2 | 8.5 |
| 2 1 17 | 1.5815 | 58.30 | 2 | 191.1 | 1.0 | 63.1 | 2.2 |
| 1 2 −16 | 1.5811 | 58.31 | 2 | 189.4 | 1.0 | 62.7 | 2.2 |
| −1 1 17 | 1.5804 | 58.34 | 2 | 188.5 | 1.0 | 62.3 | 2.2 |
| 3 0 12 | 1.5740 | 58.60 | 2 | 482.8 | 6.4 | 158.8 | 14.1 |
| 0 3 −11 | 1.5737 | 58.61 | 2 | 479.7 | 6.3 | 158.1 | 14.0 |
| 3 3 13 | 1.5731 | 58.64 | 2 | 488.1 | 6.5 | 160.3 | 14.4 |
| 0 3 13 | 1.5726 | 58.66 | 2 | 489.6 | 6.5 | 160.9 | 14.5 |
| 3 3 −11 | 1.5725 | 58.66 | 2 | 481.5 | 6.3 | 158.8 | 14.1 |
| 3 0 −12 | 1.5722 | 58.67 | 2 | 486.2 | 6.4 | 160.1 | 14.3 |
| 4 2 10 | 1.5477 | 59.70 | 2 | 120.3 | 0.4 | 50.7 | 1.4 |
| 2 4 −8 | 1.5472 | 59.72 | 2 | 131.0 | 0.4 | 53.8 | 1.6 |
| −2 2 10 | 1.5468 | 59.74 | 2 | 128.9 | 0.4 | 53.1 | 1.5 |
| 0 3 −12 | 1.5203 | 60.88 | 2 | 196.0 | 1.0 | 51.3 | 1.4 |
| 3 3 14 | 1.5198 | 60.91 | 2 | 201.7 | 1.0 | 53.1 | 1.5 |
| 0 3 14 | 1.5192 | 60.93 | 2 | 211.7 | 1.1 | 56.4 | 1.7 |
| 3 3 −12 | 1.5192 | 60.94 | 2 | 206.6 | 1.1 | 54.8 | 1.6 |
| 3 0 −13 | 1.5189 | 60.95 | 2 | 214.0 | 1.1 | 57.2 | 1.7 |
| 2 −2 11 | 1.4529 | 64.03 | 2 | 410.6 | 3.8 | 142.1 | 9.9 |
| 2 4 13 | 1.4518 | 64.09 | 2 | 408.6 | 3.7 | 141.2 | 9.8 |
| 4 2 −11 | 1.4513 | 64.12 | 2 | 411.2 | 3.8 | 141.8 | 9.8 |
| 4 2 13 | 1.4250 | 65.44 | 2 | 611.7 | 8.0 | 189.2 | 17.0 |
| 2 4 −11 | 1.4246 | 65.47 | 2 | 610.6 | 8.0 | 188.8 | 16.9 |
| −2 2 13 | 1.4240 | 65.50 | 2 | 620.3 | 8.2 | 191.8 | 17.5 |
| 2 1 20 | 1.3793 | 67.90 | 2 | 291.0 | 1.7 | 93.7 | 4.0 |
| 1 2 −19 | 1.3790 | 67.92 | 2 | 287.9 | 1.6 | 92.7 | 3.9 |
| −1 1 20 | 1.3784 | 67.95 | 2 | 292.5 | 1.7 | 94.1 | 4.0 |
| 2 −2 13 | 1.3708 | 68.38 | 2 | 191.2 | 0.7 | 61.0 | 1.7 |
| 3 0 16 | 1.3699 | 68.43 | 2 | 312.3 | 1.9 | 128.0 | 7.3 |
| 2 4 15 | 1.3698 | 68.44 | 2 | 193.0 | 0.7 | 61.7 | 1.7 |
| 0 3 −15 | 1.3697 | 68.44 | 2 | 315.0 | 1.9 | 128.7 | 7.4 |
| 3 3 17 | 1.3693 | 68.47 | 2 | 305.8 | 1.8 | 126.0 | 7.1 |
| 4 2 −13 | 1.3693 | 68.47 | 2 | 191.2 | 0.7 | 61.2 | 1.7 |
| 0 3 17 | 1.3687 | 68.50 | 2 | 302.7 | 1.8 | 124.8 | 7.0 |
| 3 3 −15 | 1.3687 | 68.50 | 2 | 311.1 | 1.9 | 127.4 | 7.2 |
| 3 0 −16 | 1.3684 | 68.52 | 2 | 305.4 | 1.8 | 125.6 | 7.0 |

### Ordering F3-9

DFT's static cell, in P1, has a = 7.083, b = 7.085 and c = 29.110 Å, with α = 90.0°, β = 90.0° and γ = 120.0°. The thermal strain comes from the learned potential's phonons in twelve strained cells. To first order it is the elastic compliance times Σ E·γ/V, where E is a mode's energy with its zero-point part, γ its Grüneisen tensor and V the volume. At 300 K that gives 0.33%, 0.33% and 0.92% along a, b and c. The cell then has a = 7.106, b = 7.108 and c = 29.377 Å, with α = 90.0°, β = 90.0° and γ = 120.0°, which is 1.6% larger in volume. The fractional coordinates are left as DFT's.

#### Thermal motion

An atom of mass m has U = Σ E·e·e*/(m·ω²), averaged over the mesh's wave vectors and summed over the branches, where E is a mode's energy with its zero-point part and e the atom's part of its eigenvector. These come from the learned potential's harmonic phonons, on a mesh of 10×10×2. A finite mesh misses a little of the longest waves' motion. At 300 K the distinct sites have the following, in Å², with B = 8π²U for the mean.

| Element and Wyckoff letter | x | y | z | Least U | Middle | Greatest | Mean U | B |
| --- | --- | --- | --- | --- | --- | --- | --- | --- |
| Na a | 0.3319 | 0.0018 | 0.5926 | 0.0175 | 0.0220 | 0.0222 | 0.0206 | 1.63 |
| Na a | 0.0039 | 0.6697 | 0.8445 | 0.0185 | 0.0230 | 0.0243 | 0.0219 | 1.73 |
| Na a | 0.9971 | 0.6658 | 0.0912 | 0.0178 | 0.0215 | 0.0235 | 0.0209 | 1.65 |
| Na a | 0.9998 | 0.6665 | 0.3409 | 0.0179 | 0.0218 | 0.0220 | 0.0206 | 1.63 |
| Na a | 0.9988 | 0.3351 | 0.5926 | 0.0175 | 0.0220 | 0.0222 | 0.0206 | 1.63 |
| Na a | 0.6700 | 0.0035 | 0.8445 | 0.0185 | 0.0231 | 0.0243 | 0.0220 | 1.73 |
| Na a | 0.6680 | 0.9970 | 0.0912 | 0.0178 | 0.0215 | 0.0235 | 0.0209 | 1.65 |
| Na a | 0.6663 | 0.9999 | 0.3409 | 0.0179 | 0.0218 | 0.0220 | 0.0206 | 1.63 |
| Na a | 0.6658 | 0.6690 | 0.5926 | 0.0175 | 0.0219 | 0.0223 | 0.0206 | 1.63 |
| Na a | 0.3315 | 0.3311 | 0.8442 | 0.0188 | 0.0224 | 0.0242 | 0.0218 | 1.72 |
| Na a | 0.3310 | 0.3294 | 0.0913 | 0.0180 | 0.0209 | 0.0235 | 0.0208 | 1.64 |
| Na a | 0.3330 | 0.3331 | 0.3409 | 0.0179 | 0.0219 | 0.0219 | 0.0206 | 1.63 |
| Zn a | 0.0132 | 0.0119 | 0.9994 | 0.0103 | 0.0132 | 0.0157 | 0.0131 | 1.03 |
| Zn a | 0.0002 | 0.0005 | 0.7490 | 0.0137 | 0.0138 | 0.0143 | 0.0139 | 1.10 |
| Zn a | 0.3208 | 0.9996 | 0.9417 | 0.0115 | 0.0144 | 0.0151 | 0.0136 | 1.08 |
| Zn a | 0.9995 | 0.6681 | 0.6677 | 0.0097 | 0.0098 | 0.0210 | 0.0135 | 1.07 |
| Zn a | 0.9992 | 0.0010 | 0.4967 | 0.0137 | 0.0138 | 0.0140 | 0.0138 | 1.09 |
| Zn a | 0.9999 | 0.9995 | 0.2445 | 0.0137 | 0.0157 | 0.0159 | 0.0151 | 1.19 |
| Zn a | 0.3330 | 0.0005 | 0.4154 | 0.0098 | 0.0099 | 0.0208 | 0.0135 | 1.07 |
| Zn a | 0.3327 | 0.9980 | 0.1696 | 0.0099 | 0.0100 | 0.0376 | 0.0192 | 1.51 |
| Zn a | 0.6653 | 0.3161 | 0.0055 | 0.0102 | 0.0121 | 0.0224 | 0.0149 | 1.18 |
| Zn a | 0.6671 | 0.3345 | 0.7482 | 0.0137 | 0.0139 | 0.0140 | 0.0139 | 1.09 |
| Zn a | 0.0006 | 0.3197 | 0.9417 | 0.0114 | 0.0144 | 0.0151 | 0.0136 | 1.08 |
| Zn a | 0.6661 | 0.0016 | 0.6677 | 0.0097 | 0.0098 | 0.0210 | 0.0135 | 1.07 |
| Zn a | 0.6658 | 0.3344 | 0.4968 | 0.0137 | 0.0137 | 0.0140 | 0.0138 | 1.09 |
| Zn a | 0.6662 | 0.3319 | 0.2443 | 0.0138 | 0.0157 | 0.0158 | 0.0151 | 1.19 |
| Zn a | 0.9997 | 0.3338 | 0.4154 | 0.0098 | 0.0099 | 0.0208 | 0.0135 | 1.07 |
| Zn a | 0.9992 | 0.3316 | 0.1696 | 0.0099 | 0.0100 | 0.0376 | 0.0192 | 1.51 |
| Zn a | 0.3175 | 0.6641 | 0.0056 | 0.0101 | 0.0122 | 0.0224 | 0.0149 | 1.18 |
| Zn a | 0.3342 | 0.6675 | 0.7482 | 0.0137 | 0.0139 | 0.0140 | 0.0139 | 1.09 |
| Zn a | 0.6821 | 0.6811 | 0.9354 | 0.0109 | 0.0132 | 0.0181 | 0.0141 | 1.11 |
| Zn a | 0.3328 | 0.3348 | 0.6677 | 0.0097 | 0.0098 | 0.0210 | 0.0135 | 1.07 |
| Zn a | 0.3325 | 0.6677 | 0.4968 | 0.0137 | 0.0137 | 0.0140 | 0.0138 | 1.09 |
| Zn a | 0.3323 | 0.6656 | 0.2442 | 0.0138 | 0.0157 | 0.0159 | 0.0151 | 1.19 |
| Zn a | 0.6664 | 0.6671 | 0.4154 | 0.0098 | 0.0099 | 0.0208 | 0.0135 | 1.07 |
| Zn a | 0.6656 | 0.6646 | 0.1715 | 0.0100 | 0.0101 | 0.0339 | 0.0180 | 1.42 |
| As a | 0.0041 | 0.0031 | 0.9090 | 0.0094 | 0.0095 | 0.0115 | 0.0101 | 0.80 |
| As a | 0.9995 | 0.0014 | 0.6640 | 0.0081 | 0.0081 | 0.0149 | 0.0104 | 0.82 |
| As a | 0.3307 | 0.9974 | 0.0291 | 0.0089 | 0.0091 | 0.0123 | 0.0101 | 0.80 |
| As a | 0.9996 | 0.0004 | 0.4118 | 0.0081 | 0.0082 | 0.0147 | 0.0103 | 0.81 |
| As a | 0.9985 | 0.9975 | 0.1602 | 0.0082 | 0.0084 | 0.0140 | 0.0102 | 0.80 |
| As a | 0.6662 | 0.3349 | 0.6632 | 0.0080 | 0.0081 | 0.0146 | 0.0102 | 0.81 |
| As a | 0.9989 | 0.3294 | 0.0291 | 0.0089 | 0.0091 | 0.0123 | 0.0101 | 0.80 |
| As a | 0.6662 | 0.3337 | 0.4119 | 0.0081 | 0.0082 | 0.0147 | 0.0103 | 0.82 |
| As a | 0.6657 | 0.3318 | 0.1600 | 0.0083 | 0.0084 | 0.0141 | 0.0103 | 0.81 |
| As a | 0.3330 | 0.6681 | 0.6632 | 0.0080 | 0.0081 | 0.0146 | 0.0102 | 0.81 |
| As a | 0.3329 | 0.6671 | 0.4119 | 0.0081 | 0.0082 | 0.0147 | 0.0103 | 0.82 |
| As a | 0.3329 | 0.6647 | 0.1599 | 0.0083 | 0.0084 | 0.0141 | 0.0103 | 0.81 |
| Se a | 0.3355 | 0.0010 | 0.7810 | 0.0095 | 0.0097 | 0.0132 | 0.0108 | 0.85 |
| Se a | 0.9993 | 0.6680 | 0.5293 | 0.0095 | 0.0095 | 0.0131 | 0.0107 | 0.85 |
| Se a | 0.3331 | 0.9992 | 0.2784 | 0.0097 | 0.0098 | 0.0144 | 0.0113 | 0.89 |
| Se a | 0.0007 | 0.3357 | 0.7810 | 0.0095 | 0.0097 | 0.0132 | 0.0108 | 0.85 |
| Se a | 0.6660 | 0.0012 | 0.5293 | 0.0095 | 0.0095 | 0.0131 | 0.0107 | 0.85 |
| Se a | 0.6679 | 0.3340 | 0.9122 | 0.0094 | 0.0098 | 0.0128 | 0.0107 | 0.84 |
| Se a | 0.9996 | 0.3327 | 0.2784 | 0.0097 | 0.0098 | 0.0144 | 0.0113 | 0.89 |
| Se a | 0.6661 | 0.6665 | 0.7814 | 0.0096 | 0.0096 | 0.0133 | 0.0108 | 0.86 |
| Se a | 0.3325 | 0.3345 | 0.5293 | 0.0095 | 0.0096 | 0.0131 | 0.0107 | 0.85 |
| Se a | 0.3350 | 0.6668 | 0.9122 | 0.0094 | 0.0098 | 0.0128 | 0.0107 | 0.84 |
| Se a | 0.6662 | 0.6658 | 0.2785 | 0.0097 | 0.0098 | 0.0142 | 0.0113 | 0.89 |
| Se a | 0.6639 | 0.6626 | 0.0250 | 0.0088 | 0.0091 | 0.0129 | 0.0103 | 0.81 |

| T (K) | Mean U of Na | Mean U of Zn | Mean U of As | Mean U of Se |
| --- | --- | --- | --- | --- |
| 0 | 0.0055 | 0.0025 | 0.0019 | 0.0020 |
| 100 | 0.0084 | 0.0054 | 0.0038 | 0.0040 |
| 200 | 0.0145 | 0.0099 | 0.0070 | 0.0074 |
| 300 | 0.0210 | 0.0146 | 0.0102 | 0.0108 |
| 400 | 0.0277 | 0.0193 | 0.0135 | 0.0144 |
| 600 | 0.0411 | 0.0289 | 0.0202 | 0.0214 |
| 900 | 0.0614 | 0.0432 | 0.0302 | 0.0321 |

#### The strongest X-ray line, worked through

For 0 0 8, d = 3.6722 Å, so 2θ = 24.22° and sin θ/λ = 0.1362 per Å. Each element's sum is over its atoms in the calculated cell of 60, and holds their phases and thermal factors.

| Element | f (electrons) | Sum, real part | Imaginary part |
| --- | --- | --- | --- |
| Na | 9.21 | −0.850 | −11.626 |
| Zn | 26.63 | 3.896 | 5.878 |
| As | 28.91 | −2.334 | 11.376 |
| Se | 29.82 | 0.439 | 11.587 |

Adding f times each sum gives |F| = 725.0 electrons. The line's strength is |F|² times the number of equivalent reflections, 2, times the Lorentz and polarisation factor (1 + cos²2θ)/(sin²θ·cos θ) = 42.6. Neutrons have the same form without the factor 1 + cos²2θ.

#### Lines

From 2θ = 3.1° to 70°, 186 distinct reflections reach 1% of the strongest for X-rays or for neutrons. These are the 150 strongest. Reflections that overlap are listed apart.

| h k l | d (Å) | 2θ (°) | Equivalents | X-ray F (electrons) | X-ray strength (strongest = 100) | Neutron F (fm) | Neutron strength (strongest = 100) |
| --- | --- | --- | --- | --- | --- | --- | --- |
| 0 0 4 | 7.3444 | 12.04 | 2 | 345.4 | 95.3 | 49.4 | 26.1 |
| 0 0 5 | 5.8755 | 15.07 | 2 | 58.6 | 1.7 | 9.4 | 0.6 |
| 0 0 8 | 3.6722 | 24.22 | 2 | 725.0 | 100.0 | 158.6 | 68.2 |
| 1 1 0 | 3.5549 | 25.03 | 2 | 362.1 | 23.3 | 68.5 | 12.0 |
| 1 −2 0 | 3.5540 | 25.04 | 2 | 355.5 | 22.4 | 67.2 | 11.5 |
| 2 −1 0 | 3.5531 | 25.04 | 2 | 361.0 | 23.1 | 68.1 | 11.8 |
| 1 1 −1 | 3.5298 | 25.21 | 2 | 224.7 | 8.8 | 48.4 | 5.9 |
| 1 −2 1 | 3.5286 | 25.22 | 2 | 218.4 | 8.3 | 41.5 | 4.3 |
| 1 1 1 | 3.5286 | 25.22 | 2 | 215.6 | 8.1 | 41.3 | 4.3 |
| −1 2 1 | 3.5280 | 25.22 | 2 | 228.1 | 9.1 | 48.8 | 6.0 |
| −2 1 1 | 3.5277 | 25.23 | 2 | 213.9 | 8.0 | 40.9 | 4.2 |
| 2 −1 1 | 3.5272 | 25.23 | 2 | 225.7 | 8.9 | 48.4 | 5.9 |
| 1 1 −2 | 3.4563 | 25.76 | 2 | 134.8 | 3.0 | 25.8 | 1.6 |
| 1 −2 2 | 3.4550 | 25.77 | 2 | 121.3 | 2.5 | 28.5 | 2.0 |
| 1 1 2 | 3.4541 | 25.77 | 2 | 124.2 | 2.6 | 28.9 | 2.0 |
| −2 1 2 | 3.4540 | 25.77 | 2 | 121.9 | 2.5 | 28.7 | 2.0 |
| −1 2 2 | 3.4538 | 25.77 | 2 | 134.6 | 3.0 | 25.9 | 1.6 |
| 2 −1 2 | 3.4530 | 25.78 | 2 | 133.9 | 3.0 | 25.9 | 1.6 |
| 1 1 −4 | 3.2016 | 27.84 | 2 | 400.3 | 22.7 | 116.8 | 28.3 |
| 1 −2 4 | 3.2001 | 27.86 | 2 | 212.1 | 6.4 | 52.5 | 5.7 |
| −2 1 4 | 3.1993 | 27.86 | 2 | 216.3 | 6.6 | 53.7 | 6.0 |
| −1 2 4 | 3.1982 | 27.87 | 2 | 401.3 | 22.8 | 117.0 | 28.4 |
| 1 1 4 | 3.1980 | 27.88 | 2 | 217.3 | 6.7 | 53.8 | 6.0 |
| 2 −1 4 | 3.1977 | 27.88 | 2 | 404.3 | 23.1 | 117.8 | 28.8 |
| 1 1 −5 | 3.0434 | 29.32 | 2 | 222.1 | 6.3 | 61.2 | 7.1 |
| 1 −2 5 | 3.0420 | 29.34 | 2 | 275.5 | 9.6 | 73.7 | 10.2 |
| −2 1 5 | 3.0413 | 29.34 | 2 | 271.6 | 9.3 | 72.8 | 10.0 |
| −1 2 5 | 3.0400 | 29.36 | 2 | 232.6 | 6.8 | 64.0 | 7.7 |
| 1 1 5 | 3.0396 | 29.36 | 2 | 272.1 | 9.4 | 72.9 | 10.0 |
| 2 −1 5 | 3.0396 | 29.36 | 2 | 230.6 | 6.7 | 63.6 | 7.6 |
| 1 1 −6 | 2.8786 | 31.04 | 2 | 320.7 | 11.6 | 91.8 | 14.2 |
| 1 −2 6 | 2.8772 | 31.06 | 2 | 230.0 | 5.9 | 66.6 | 7.5 |
| −2 1 6 | 2.8766 | 31.06 | 2 | 232.4 | 6.1 | 67.2 | 7.6 |
| −1 2 6 | 2.8752 | 31.08 | 2 | 320.3 | 11.5 | 91.8 | 14.2 |
| 2 −1 6 | 2.8748 | 31.08 | 2 | 317.5 | 11.3 | 91.0 | 14.0 |
| 1 1 6 | 2.8747 | 31.09 | 2 | 235.8 | 6.2 | 68.1 | 7.8 |
| 1 1 −7 | 2.7144 | 32.97 | 2 | 212.8 | 4.5 | 59.6 | 5.4 |
| 1 −2 7 | 2.7132 | 32.99 | 2 | 268.6 | 7.1 | 77.4 | 9.0 |
| −2 1 7 | 2.7126 | 32.99 | 2 | 265.4 | 6.9 | 76.4 | 8.8 |
| −1 2 7 | 2.7112 | 33.01 | 2 | 208.9 | 4.3 | 58.5 | 5.2 |
| 2 −1 7 | 2.7109 | 33.02 | 2 | 205.5 | 4.2 | 57.5 | 5.0 |
| 1 1 7 | 2.7107 | 33.02 | 2 | 263.5 | 6.8 | 75.8 | 8.7 |
| 1 1 −8 | 2.5560 | 35.08 | 2 | 510.7 | 22.5 | 132.5 | 23.6 |
| −1 2 8 | 2.5529 | 35.12 | 2 | 508.8 | 22.2 | 131.7 | 23.3 |
| 2 −1 8 | 2.5527 | 35.13 | 2 | 508.4 | 22.2 | 131.9 | 23.4 |
| 0 0 12 | 2.4481 | 36.68 | 2 | 663.7 | 34.4 | 176.4 | 38.6 |
| 1 1 −9 | 2.4060 | 37.34 | 2 | 315.4 | 7.5 | 90.1 | 9.7 |
| 1 −2 9 | 2.4050 | 37.36 | 2 | 155.3 | 1.8 | 45.9 | 2.5 |
| −2 1 9 | 2.4046 | 37.37 | 2 | 157.7 | 1.9 | 46.1 | 2.6 |
| −1 2 9 | 2.4032 | 37.39 | 2 | 316.4 | 7.5 | 90.7 | 9.9 |
| 2 −1 9 | 2.4030 | 37.39 | 2 | 317.8 | 7.6 | 90.7 | 9.9 |
| 1 1 9 | 2.4027 | 37.40 | 2 | 156.4 | 1.8 | 46.1 | 2.6 |
| 1 −2 10 | 2.2652 | 39.76 | 2 | 148.9 | 1.4 | 55.4 | 3.3 |
| −2 1 10 | 2.2648 | 39.77 | 2 | 147.8 | 1.4 | 55.1 | 3.3 |
| 1 1 10 | 2.2630 | 39.80 | 2 | 148.3 | 1.4 | 55.3 | 3.3 |
| 0 3 0 | 2.0524 | 44.09 | 2 | 1167.8 | 70.8 | 334.4 | 99.9 |
| 3 0 0 | 2.0519 | 44.10 | 2 | 1167.9 | 70.7 | 334.4 | 99.9 |
| 3 −3 0 | 2.0514 | 44.11 | 2 | 1168.5 | 70.7 | 334.6 | 100.0 |
| 1 1 −12 | 2.0176 | 44.89 | 2 | 642.4 | 20.6 | 167.6 | 24.3 |
| 1 −2 12 | 2.0168 | 44.91 | 2 | 495.6 | 12.2 | 146.7 | 18.6 |
| −2 1 12 | 2.0165 | 44.91 | 2 | 491.6 | 12.0 | 145.5 | 18.3 |
| −1 2 12 | 2.0154 | 44.94 | 2 | 649.3 | 20.9 | 169.7 | 24.9 |
| 2 −1 12 | 2.0153 | 44.94 | 2 | 646.7 | 20.8 | 168.7 | 24.6 |
| 1 1 12 | 2.0149 | 44.95 | 2 | 492.9 | 12.1 | 145.7 | 18.4 |
| 0 3 −4 | 1.9773 | 45.85 | 2 | 251.1 | 3.0 | 46.2 | 1.8 |
| 3 0 −4 | 1.9768 | 45.87 | 2 | 252.2 | 3.0 | 46.3 | 1.8 |
| 0 3 4 | 1.9761 | 45.89 | 2 | 265.6 | 3.3 | 50.0 | 2.1 |
| 3 −3 4 | 1.9758 | 45.89 | 2 | 257.6 | 3.1 | 48.0 | 1.9 |
| −3 3 4 | 1.9757 | 45.89 | 2 | 259.8 | 3.2 | 48.3 | 1.9 |
| 3 0 4 | 1.9756 | 45.90 | 2 | 264.4 | 3.3 | 49.9 | 2.1 |
| 1 1 −13 | 1.9083 | 47.61 | 2 | 280.1 | 3.4 | 70.4 | 3.9 |
| 1 −2 13 | 1.9076 | 47.63 | 2 | 231.8 | 2.3 | 63.3 | 3.1 |
| −2 1 13 | 1.9074 | 47.64 | 2 | 239.1 | 2.5 | 65.6 | 3.4 |
| −1 2 13 | 1.9063 | 47.67 | 2 | 286.7 | 3.6 | 71.7 | 4.0 |
| 2 −1 13 | 1.9063 | 47.67 | 2 | 291.2 | 3.7 | 73.3 | 4.2 |
| 1 1 13 | 1.9059 | 47.68 | 2 | 237.3 | 2.4 | 65.4 | 3.3 |
| 0 0 16 | 1.8361 | 49.61 | 2 | 429.0 | 7.3 | 144.9 | 15.3 |
| 0 3 −8 | 1.7925 | 50.90 | 2 | 571.0 | 12.2 | 155.1 | 16.8 |
| 3 0 −8 | 1.7922 | 50.91 | 2 | 570.9 | 12.2 | 155.2 | 16.8 |
| 3 −3 8 | 1.7910 | 50.95 | 2 | 568.2 | 12.1 | 154.4 | 16.7 |
| −3 3 8 | 1.7909 | 50.95 | 2 | 568.0 | 12.1 | 154.4 | 16.7 |
| 0 3 8 | 1.7906 | 50.96 | 2 | 564.9 | 11.9 | 153.6 | 16.5 |
| 3 0 8 | 1.7903 | 50.97 | 2 | 565.1 | 11.9 | 153.6 | 16.5 |
| 2 2 0 | 1.7775 | 51.36 | 2 | 275.3 | 2.8 | 64.3 | 2.9 |
| 2 −4 0 | 1.7770 | 51.38 | 2 | 286.3 | 3.0 | 67.1 | 3.1 |
| 4 −2 0 | 1.7766 | 51.39 | 2 | 277.5 | 2.8 | 65.3 | 2.9 |
| 2 −4 4 | 1.7275 | 52.96 | 2 | 314.3 | 3.4 | 111.5 | 8.2 |
| 2 2 4 | 1.7270 | 52.98 | 2 | 315.9 | 3.4 | 111.8 | 8.2 |
| −4 2 4 | 1.7270 | 52.98 | 2 | 310.0 | 3.3 | 110.1 | 7.9 |
| 2 2 −5 | 1.7020 | 53.82 | 2 | 212.1 | 1.5 | 69.3 | 3.1 |
| 2 −4 5 | 1.7013 | 53.84 | 2 | 171.5 | 1.0 | 57.6 | 2.1 |
| −4 2 5 | 1.7008 | 53.86 | 2 | 174.5 | 1.0 | 58.5 | 2.2 |
| 2 2 5 | 1.7007 | 53.87 | 2 | 187.7 | 1.2 | 62.9 | 2.5 |
| −2 4 5 | 1.7006 | 53.87 | 2 | 206.7 | 1.4 | 67.8 | 2.9 |
| 4 −2 5 | 1.7002 | 53.88 | 2 | 212.4 | 1.5 | 69.4 | 3.1 |
| 2 2 −6 | 1.6715 | 54.88 | 2 | 174.7 | 1.0 | 61.4 | 2.3 |
| 2 −4 6 | 1.6708 | 54.91 | 2 | 245.2 | 1.9 | 85.4 | 4.5 |
| −4 2 6 | 1.6704 | 54.92 | 2 | 248.8 | 1.9 | 86.6 | 4.6 |
| 2 2 6 | 1.6700 | 54.94 | 2 | 244.5 | 1.9 | 85.3 | 4.5 |
| −2 4 6 | 1.6700 | 54.94 | 2 | 184.2 | 1.1 | 64.4 | 2.6 |
| 4 −2 6 | 1.6697 | 54.95 | 2 | 180.2 | 1.0 | 63.3 | 2.5 |
| 2 2 −7 | 1.6375 | 56.12 | 2 | 214.1 | 1.4 | 74.2 | 3.3 |
| 2 −4 7 | 1.6368 | 56.15 | 2 | 165.2 | 0.8 | 55.4 | 1.8 |
| −4 2 7 | 1.6364 | 56.16 | 2 | 170.6 | 0.9 | 57.2 | 2.0 |
| −2 4 7 | 1.6359 | 56.18 | 2 | 205.7 | 1.3 | 71.2 | 3.0 |
| 4 −2 7 | 1.6356 | 56.19 | 2 | 210.8 | 1.3 | 72.9 | 3.2 |
| 1 1 −16 | 1.6323 | 56.32 | 2 | 165.2 | 0.8 | 59.5 | 2.1 |
| 1 −2 16 | 1.6318 | 56.34 | 2 | 240.5 | 1.7 | 77.1 | 3.5 |
| −2 1 16 | 1.6316 | 56.34 | 2 | 239.2 | 1.7 | 76.8 | 3.5 |
| −1 2 16 | 1.6308 | 56.37 | 2 | 172.6 | 0.9 | 61.5 | 2.2 |
| 2 −1 16 | 1.6307 | 56.38 | 2 | 172.1 | 0.9 | 61.6 | 2.3 |
| 1 1 16 | 1.6304 | 56.39 | 2 | 239.5 | 1.7 | 76.8 | 3.5 |
| 2 −4 8 | 1.6000 | 57.56 | 2 | 396.2 | 4.4 | 123.7 | 8.8 |
| −4 2 8 | 1.5997 | 57.57 | 2 | 396.6 | 4.5 | 123.4 | 8.7 |
| 2 2 8 | 1.5990 | 57.60 | 2 | 391.8 | 4.3 | 121.9 | 8.5 |
| 0 3 −12 | 1.5738 | 58.61 | 2 | 514.5 | 7.2 | 163.4 | 14.9 |
| 3 0 −12 | 1.5735 | 58.62 | 2 | 516.3 | 7.2 | 163.8 | 15.0 |
| 3 −3 12 | 1.5724 | 58.67 | 2 | 518.6 | 7.3 | 164.7 | 15.1 |
| −3 3 12 | 1.5723 | 58.67 | 2 | 522.3 | 7.4 | 165.6 | 15.3 |
| 0 3 12 | 1.5719 | 58.69 | 2 | 525.8 | 7.5 | 166.7 | 15.5 |
| 3 0 12 | 1.5717 | 58.70 | 2 | 523.8 | 7.4 | 166.3 | 15.4 |
| 2 −4 9 | 1.5612 | 59.13 | 2 | 247.3 | 1.6 | 83.9 | 3.9 |
| −4 2 9 | 1.5608 | 59.14 | 2 | 245.2 | 1.6 | 84.0 | 3.9 |
| 2 2 9 | 1.5601 | 59.17 | 2 | 248.4 | 1.6 | 85.0 | 4.0 |
| 2 2 −12 | 1.4393 | 64.71 | 2 | 402.9 | 3.5 | 138.1 | 9.2 |
| 2 −4 12 | 1.4386 | 64.75 | 2 | 527.7 | 6.1 | 159.2 | 12.2 |
| −4 2 12 | 1.4383 | 64.76 | 2 | 531.8 | 6.2 | 161.2 | 12.5 |
| −2 4 12 | 1.4376 | 64.80 | 2 | 398.6 | 3.5 | 136.5 | 9.0 |
| 4 −2 12 | 1.4374 | 64.81 | 2 | 405.3 | 3.6 | 138.8 | 9.3 |
| 2 2 12 | 1.4374 | 64.81 | 2 | 537.3 | 6.3 | 162.7 | 12.7 |
| 2 2 −13 | 1.3980 | 66.87 | 2 | 194.3 | 0.8 | 61.0 | 1.7 |
| 2 −4 13 | 1.3974 | 66.91 | 2 | 234.8 | 1.1 | 69.1 | 2.2 |
| −4 2 13 | 1.3971 | 66.92 | 2 | 227.5 | 1.1 | 66.0 | 2.0 |
| −2 4 13 | 1.3963 | 66.96 | 2 | 203.8 | 0.8 | 64.9 | 1.9 |
| 2 2 13 | 1.3961 | 66.97 | 2 | 245.5 | 1.2 | 71.5 | 2.3 |
| 0 3 −16 | 1.3693 | 68.47 | 2 | 368.5 | 2.6 | 141.0 | 8.9 |
| 3 0 −16 | 1.3691 | 68.48 | 2 | 367.2 | 2.6 | 140.6 | 8.8 |
| 3 −3 16 | 1.3682 | 68.53 | 2 | 362.7 | 2.5 | 139.1 | 8.6 |
| −3 3 16 | 1.3681 | 68.53 | 2 | 360.5 | 2.5 | 138.2 | 8.5 |
| 0 3 16 | 1.3676 | 68.56 | 2 | 354.6 | 2.4 | 136.3 | 8.3 |
| 3 0 16 | 1.3675 | 68.57 | 2 | 355.7 | 2.4 | 136.7 | 8.3 |
| 1 1 −20 | 1.3582 | 69.10 | 2 | 412.5 | 3.2 | 148.1 | 9.7 |
| 1 −2 20 | 1.3579 | 69.12 | 2 | 353.4 | 2.4 | 108.4 | 5.2 |
| −2 1 20 | 1.3578 | 69.13 | 2 | 350.0 | 2.3 | 107.1 | 5.0 |
| 2 −1 20 | 1.3571 | 69.16 | 2 | 411.2 | 3.2 | 147.7 | 9.6 |
| −1 2 20 | 1.3571 | 69.16 | 2 | 414.8 | 3.3 | 148.7 | 9.7 |
| 1 1 20 | 1.3569 | 69.18 | 2 | 353.1 | 2.4 | 108.1 | 5.1 |
| 1 4 0 | 1.3437 | 69.96 | 2 | 239.8 | 1.1 | 64.8 | 1.8 |
| 4 1 0 | 1.3434 | 69.97 | 2 | 236.0 | 1.0 | 64.0 | 1.8 |
| 5 −1 0 | 1.3432 | 69.99 | 2 | 233.8 | 1.0 | 62.8 | 1.7 |

### Ordering F3-1

DFT's static cell, in Cm, has a = 7.080, b = 4.088 and c = 29.140 Å, with α = 90.0°, β = 90.0° and γ = 90.0°. The thermal strain comes from the learned potential's phonons in twelve strained cells. To first order it is the elastic compliance times Σ E·γ/V, where E is a mode's energy with its zero-point part, γ its Grüneisen tensor and V the volume. At 300 K that gives 0.33%, 0.33% and 0.93% along a, b and c. The cell then has a = 7.103, b = 4.101 and c = 29.410 Å, with α = 90.0°, β = 90.0° and γ = 90.0°, which is 1.6% larger in volume. The fractional coordinates are left as DFT's.

#### Thermal motion

An atom of mass m has U = Σ E·e·e*/(m·ω²), averaged over the mesh's wave vectors and summed over the branches, where E is a mode's energy with its zero-point part and e the atom's part of its eigenvector. These come from the learned potential's harmonic phonons, on a mesh of 20×20×2. A finite mesh misses a little of the longest waves' motion. At 300 K the distinct sites have the following, in Å², with B = 8π²U for the mean.

| Element and Wyckoff letter | x | y | z | Least U | Middle | Greatest | Mean U | B |
| --- | --- | --- | --- | --- | --- | --- | --- | --- |
| Na a | 0.6672 | 0.0000 | 0.4079 | 0.0176 | 0.0221 | 0.0221 | 0.0206 | 1.63 |
| Na a | 0.3348 | 0.0000 | 0.1568 | 0.0193 | 0.0235 | 0.0236 | 0.0221 | 1.75 |
| Na a | 0.3369 | 0.9978 | 0.9085 | 0.0175 | 0.0217 | 0.0217 | 0.0203 | 1.60 |
| Na a | 0.3338 | 0.9980 | 0.6592 | 0.0178 | 0.0219 | 0.0219 | 0.0205 | 1.62 |
| Zn a | 0.0031 | 0.9986 | 0.9881 | 0.0099 | 0.0100 | 0.0367 | 0.0189 | 1.49 |
| Zn a | 0.5012 | 0.5002 | 0.2525 | 0.0138 | 0.0138 | 0.0140 | 0.0139 | 1.10 |
| Zn a | 0.1687 | 0.4994 | 0.0578 | 0.0135 | 0.0158 | 0.0158 | 0.0151 | 1.19 |
| Zn a | 0.3341 | 0.0004 | 0.3327 | 0.0098 | 0.0098 | 0.0209 | 0.0135 | 1.07 |
| Zn a | 0.0006 | 0.9992 | 0.5037 | 0.0137 | 0.0137 | 0.0140 | 0.0138 | 1.09 |
| Zn a | 0.5013 | 0.4982 | 0.7557 | 0.0135 | 0.0158 | 0.0158 | 0.0150 | 1.19 |
| Zn a | 0.6670 | 0.9984 | 0.5847 | 0.0098 | 0.0099 | 0.0208 | 0.0135 | 1.07 |
| Zn a | 0.1694 | 0.4979 | 0.8297 | 0.0099 | 0.0100 | 0.0361 | 0.0187 | 1.47 |
| As a | 0.0008 | 0.0004 | 0.3373 | 0.0081 | 0.0081 | 0.0147 | 0.0103 | 0.81 |
| As a | 0.1698 | 0.4986 | 0.9731 | 0.0083 | 0.0083 | 0.0132 | 0.0099 | 0.79 |
| As a | 0.0003 | 0.9984 | 0.5885 | 0.0081 | 0.0082 | 0.0147 | 0.0103 | 0.82 |
| As a | 0.0027 | 0.9980 | 0.8399 | 0.0083 | 0.0083 | 0.0138 | 0.0101 | 0.80 |
| Se a | 0.1679 | 0.5002 | 0.2198 | 0.0096 | 0.0096 | 0.0132 | 0.0108 | 0.85 |
| Se a | 0.3339 | 0.9993 | 0.4711 | 0.0095 | 0.0095 | 0.0132 | 0.0107 | 0.85 |
| Se a | 0.0020 | 0.9996 | 0.0908 | 0.0099 | 0.0100 | 0.0141 | 0.0114 | 0.90 |
| Se a | 0.6679 | 0.9981 | 0.7217 | 0.0098 | 0.0098 | 0.0141 | 0.0112 | 0.89 |

| T (K) | Mean U of Na | Mean U of Zn | Mean U of As | Mean U of Se |
| --- | --- | --- | --- | --- |
| 0 | 0.0055 | 0.0026 | 0.0018 | 0.0020 |
| 100 | 0.0084 | 0.0056 | 0.0038 | 0.0041 |
| 200 | 0.0144 | 0.0104 | 0.0069 | 0.0075 |
| 300 | 0.0209 | 0.0153 | 0.0102 | 0.0110 |
| 400 | 0.0275 | 0.0203 | 0.0135 | 0.0146 |
| 600 | 0.0409 | 0.0303 | 0.0201 | 0.0218 |
| 900 | 0.0611 | 0.0453 | 0.0300 | 0.0326 |

#### The strongest X-ray line, worked through

For 3 1 0, d = 2.0506 Å, so 2θ = 44.13° and sin θ/λ = 0.2438 per Å. Each element's sum is over its atoms in the calculated cell of 60, and holds their phases and thermal factors.

| Element | f (electrons) | Sum, real part | Imaginary part |
| --- | --- | --- | --- |
| Na | 7.71 | 10.803 | 0.062 |
| Zn | 22.70 | 22.647 | 0.122 |
| As | 24.60 | 11.543 | 0.092 |
| Se | 25.23 | 11.463 | 0.028 |

Adding f times each sum gives |F| = 1170.6 electrons. The line's strength is |F|² times the number of equivalent reflections, 4, times the Lorentz and polarisation factor (1 + cos²2θ)/(sin²θ·cos θ) = 11.6. Neutrons have the same form without the factor 1 + cos²2θ.

#### Lines

From 2θ = 3.1° to 70°, 110 distinct reflections reach 1% of the strongest for X-rays or for neutrons. Reflections that overlap are listed apart.

| h k l | d (Å) | 2θ (°) | Equivalents | X-ray F (electrons) | X-ray strength (strongest = 100) | Neutron F (fm) | Neutron strength (strongest = 100) |
| --- | --- | --- | --- | --- | --- | --- | --- |
| 0 0 2 | 14.7050 | 6.01 | 2 | 28.2 | 1.8 | 0.7 | 0.0 |
| 0 0 3 | 9.8033 | 9.01 | 2 | 38.0 | 1.5 | 2.0 | 0.0 |
| 0 0 4 | 7.3525 | 12.03 | 2 | 332.2 | 62.3 | 47.0 | 11.8 |
| 0 0 5 | 5.8820 | 15.05 | 2 | 54.9 | 1.1 | 5.8 | 0.1 |
| 0 0 8 | 3.6763 | 24.19 | 2 | 742.9 | 74.2 | 162.4 | 35.8 |
| 1 1 0 | 3.5517 | 25.05 | 4 | 360.6 | 32.5 | 68.7 | 12.0 |
| 2 0 0 | 3.5516 | 25.05 | 2 | 358.9 | 16.1 | 68.4 | 5.9 |
| 1 1 1 | 3.5261 | 25.24 | 4 | 216.5 | 11.5 | 39.2 | 3.8 |
| 1 1 −1 | 3.5261 | 25.24 | 4 | 225.5 | 12.5 | 48.8 | 6.0 |
| 2 0 −1 | 3.5260 | 25.24 | 2 | 220.9 | 6.0 | 39.9 | 2.0 |
| 2 0 1 | 3.5260 | 25.24 | 2 | 224.7 | 6.2 | 48.7 | 3.0 |
| 1 1 2 | 3.4525 | 25.78 | 4 | 117.8 | 3.3 | 29.4 | 2.1 |
| 1 1 −2 | 3.4525 | 25.78 | 4 | 136.1 | 4.4 | 25.9 | 1.6 |
| 2 0 −2 | 3.4524 | 25.78 | 2 | 116.2 | 1.6 | 29.3 | 1.0 |
| 2 0 2 | 3.4524 | 25.78 | 2 | 137.0 | 2.2 | 26.1 | 0.8 |
| 1 1 3 | 3.3393 | 26.67 | 4 | 81.8 | 1.5 | 16.8 | 0.6 |
| 1 1 4 | 3.1982 | 27.87 | 4 | 190.3 | 7.2 | 48.7 | 4.9 |
| 1 1 −4 | 3.1981 | 27.87 | 4 | 389.4 | 30.2 | 114.3 | 27.0 |
| 2 0 −4 | 3.1981 | 27.87 | 2 | 188.9 | 3.6 | 48.5 | 2.4 |
| 2 0 4 | 3.1981 | 27.88 | 2 | 389.8 | 15.1 | 114.4 | 13.5 |
| 1 1 5 | 3.0405 | 29.35 | 4 | 304.0 | 16.5 | 79.6 | 11.9 |
| 1 1 −5 | 3.0404 | 29.35 | 4 | 213.8 | 8.2 | 58.7 | 6.5 |
| 2 0 −5 | 3.0404 | 29.35 | 2 | 306.8 | 8.4 | 80.4 | 6.1 |
| 2 0 5 | 3.0404 | 29.35 | 2 | 211.7 | 4.0 | 58.0 | 3.1 |
| 1 1 6 | 2.8761 | 31.07 | 4 | 206.0 | 6.7 | 60.9 | 6.2 |
| 1 1 −6 | 2.8761 | 31.07 | 4 | 349.2 | 19.3 | 100.5 | 17.0 |
| 2 0 −6 | 2.8760 | 31.07 | 2 | 202.0 | 3.2 | 59.8 | 3.0 |
| 2 0 6 | 2.8760 | 31.07 | 2 | 348.7 | 9.6 | 100.4 | 8.5 |
| 1 1 7 | 2.7124 | 33.00 | 4 | 296.6 | 12.2 | 84.3 | 10.7 |
| 1 1 −7 | 2.7124 | 33.00 | 4 | 188.7 | 4.9 | 52.3 | 4.1 |
| 2 0 −7 | 2.7124 | 33.00 | 2 | 296.5 | 6.1 | 84.2 | 5.3 |
| 2 0 7 | 2.7123 | 33.00 | 2 | 195.0 | 2.6 | 54.1 | 2.2 |
| 0 0 11 | 2.6736 | 33.49 | 2 | 162.8 | 1.8 | 31.5 | 0.7 |
| 1 1 −8 | 2.5543 | 35.10 | 4 | 503.9 | 30.8 | 131.1 | 23.1 |
| 2 0 8 | 2.5543 | 35.10 | 2 | 505.1 | 15.5 | 131.4 | 11.6 |
| 0 0 12 | 2.4508 | 36.64 | 2 | 639.0 | 22.5 | 171.5 | 18.3 |
| 1 1 9 | 2.4048 | 37.36 | 4 | 125.3 | 1.7 | 37.0 | 1.6 |
| 1 1 −9 | 2.4048 | 37.36 | 4 | 333.6 | 11.8 | 94.7 | 10.7 |
| 2 0 9 | 2.4048 | 37.37 | 2 | 329.4 | 5.7 | 93.7 | 5.3 |
| 1 1 10 | 2.2652 | 39.76 | 4 | 168.4 | 2.6 | 61.8 | 4.1 |
| 2 0 −10 | 2.2652 | 39.76 | 2 | 168.4 | 1.3 | 61.8 | 2.0 |
| 0 0 13 | 2.2623 | 39.81 | 2 | 185.7 | 1.6 | 39.1 | 0.8 |
| 1 1 −11 | 2.1361 | 42.28 | 4 | 142.2 | 1.6 | 47.4 | 2.2 |
| 2 0 11 | 2.1360 | 42.28 | 2 | 136.5 | 0.7 | 46.2 | 1.0 |
| 0 0 14 | 2.1007 | 43.02 | 2 | 190.3 | 1.4 | 41.8 | 0.8 |
| 3 1 0 | 2.0506 | 44.13 | 4 | 1170.6 | 100.0 | 335.2 | 100.0 |
| 0 2 0 | 2.0505 | 44.13 | 2 | 1170.9 | 50.0 | 335.3 | 50.0 |
| 1 1 12 | 2.0172 | 44.90 | 4 | 469.9 | 15.5 | 141.4 | 17.3 |
| 2 0 −12 | 2.0172 | 44.90 | 2 | 472.6 | 7.8 | 142.1 | 8.7 |
| 1 1 −12 | 2.0172 | 44.90 | 4 | 617.6 | 26.8 | 161.3 | 22.5 |
| 2 0 12 | 2.0172 | 44.90 | 2 | 621.1 | 13.5 | 162.3 | 11.4 |
| 3 1 −4 | 1.9752 | 45.91 | 4 | 248.3 | 4.1 | 45.9 | 1.7 |
| 3 1 4 | 1.9752 | 45.91 | 4 | 251.3 | 4.2 | 46.4 | 1.8 |
| 0 2 4 | 1.9751 | 45.91 | 4 | 250.0 | 4.2 | 46.1 | 1.8 |
| 0 0 15 | 1.9607 | 46.27 | 2 | 194.6 | 1.2 | 45.7 | 0.9 |
| 1 1 13 | 1.9081 | 47.62 | 4 | 253.2 | 3.9 | 66.9 | 3.5 |
| 2 0 −13 | 1.9081 | 47.62 | 2 | 250.0 | 1.9 | 65.8 | 1.7 |
| 1 1 −13 | 1.9081 | 47.62 | 4 | 271.4 | 4.5 | 67.5 | 3.6 |
| 2 0 13 | 1.9081 | 47.62 | 2 | 265.8 | 2.2 | 65.9 | 1.7 |
| 0 0 16 | 1.8381 | 49.55 | 2 | 433.9 | 5.3 | 149.5 | 8.2 |
| 1 1 14 | 1.8081 | 50.43 | 4 | 145.5 | 1.1 | 42.8 | 1.3 |
| 1 1 −14 | 1.8081 | 50.43 | 4 | 124.3 | 0.8 | 41.6 | 1.2 |
| 3 1 −8 | 1.7909 | 50.95 | 4 | 582.2 | 17.9 | 158.2 | 17.5 |
| 3 1 8 | 1.7909 | 50.95 | 4 | 582.2 | 17.9 | 158.3 | 17.5 |
| 0 2 8 | 1.7908 | 50.95 | 4 | 582.5 | 17.9 | 158.3 | 17.5 |
| 2 2 0 | 1.7759 | 51.41 | 4 | 281.8 | 4.1 | 66.6 | 3.0 |
| 4 0 0 | 1.7758 | 51.41 | 2 | 284.4 | 2.1 | 67.1 | 1.5 |
| 2 2 1 | 1.7726 | 51.51 | 4 | 174.5 | 1.6 | 47.1 | 1.5 |
| 2 2 −1 | 1.7726 | 51.51 | 4 | 173.1 | 1.5 | 38.9 | 1.0 |
| 2 2 4 | 1.7262 | 53.00 | 4 | 305.4 | 4.5 | 108.9 | 7.7 |
| 2 2 −4 | 1.7262 | 53.00 | 4 | 143.6 | 1.0 | 45.8 | 1.4 |
| 4 0 −4 | 1.7262 | 53.01 | 2 | 304.3 | 2.2 | 108.6 | 3.8 |
| 1 1 15 | 1.7165 | 53.33 | 4 | 200.4 | 1.9 | 55.4 | 2.0 |
| 1 1 −15 | 1.7165 | 53.33 | 4 | 167.6 | 1.3 | 43.0 | 1.2 |
| 2 2 5 | 1.7001 | 53.88 | 4 | 159.7 | 1.2 | 53.3 | 1.8 |
| 2 2 −5 | 1.7001 | 53.89 | 4 | 236.7 | 2.6 | 75.7 | 3.6 |
| 4 0 5 | 1.7000 | 53.89 | 2 | 232.5 | 1.3 | 74.3 | 1.8 |
| 2 2 6 | 1.6697 | 54.95 | 4 | 267.7 | 3.2 | 93.8 | 5.4 |
| 2 2 −6 | 1.6697 | 54.95 | 4 | 158.3 | 1.1 | 56.6 | 2.0 |
| 4 0 −6 | 1.6696 | 54.95 | 2 | 268.8 | 1.6 | 94.1 | 2.7 |
| 4 0 6 | 1.6696 | 54.95 | 2 | 164.6 | 0.6 | 58.7 | 1.1 |
| 2 2 7 | 1.6358 | 56.19 | 4 | 159.1 | 1.1 | 52.7 | 1.7 |
| 2 2 −7 | 1.6358 | 56.19 | 4 | 230.9 | 2.2 | 78.9 | 3.7 |
| 4 0 7 | 1.6357 | 56.19 | 2 | 230.8 | 1.1 | 79.0 | 1.9 |
| 1 1 16 | 1.6325 | 56.31 | 4 | 185.4 | 1.4 | 59.3 | 2.1 |
| 2 0 −16 | 1.6325 | 56.31 | 2 | 186.7 | 0.7 | 59.6 | 1.1 |
| 1 1 −16 | 1.6325 | 56.31 | 4 | 140.4 | 0.8 | 50.8 | 1.5 |
| 2 2 8 | 1.5991 | 57.60 | 4 | 394.2 | 6.2 | 123.2 | 8.7 |
| 4 0 −8 | 1.5990 | 57.60 | 2 | 392.2 | 3.1 | 122.7 | 4.3 |
| 3 1 −12 | 1.5727 | 58.65 | 4 | 499.3 | 9.5 | 160.3 | 14.3 |
| 3 1 12 | 1.5727 | 58.65 | 4 | 505.3 | 9.8 | 161.8 | 14.6 |
| 0 2 12 | 1.5727 | 58.66 | 4 | 502.5 | 9.7 | 161.2 | 14.5 |
| 2 2 9 | 1.5603 | 59.16 | 4 | 256.7 | 2.5 | 87.1 | 4.2 |
| 4 0 −9 | 1.5603 | 59.17 | 2 | 263.1 | 1.3 | 88.9 | 2.2 |
| 1 1 17 | 1.5553 | 59.38 | 4 | 130.7 | 0.6 | 45.3 | 1.1 |
| 2 2 −10 | 1.5202 | 60.89 | 4 | 133.7 | 0.6 | 58.1 | 1.8 |
| 1 1 18 | 1.4844 | 62.52 | 4 | 165.4 | 0.9 | 54.4 | 1.5 |
| 2 2 12 | 1.4380 | 64.78 | 4 | 515.2 | 8.2 | 155.8 | 11.7 |
| 2 2 −12 | 1.4380 | 64.78 | 4 | 386.5 | 4.6 | 134.3 | 8.7 |
| 4 0 −12 | 1.4380 | 64.78 | 2 | 509.2 | 4.0 | 153.9 | 5.7 |
| 4 0 12 | 1.4380 | 64.78 | 2 | 381.8 | 2.2 | 132.9 | 4.2 |
| 2 2 13 | 1.3969 | 66.93 | 4 | 217.5 | 1.4 | 62.7 | 1.8 |
| 2 2 −13 | 1.3969 | 66.93 | 4 | 207.7 | 1.2 | 63.5 | 1.8 |
| 3 1 −16 | 1.3687 | 68.50 | 4 | 366.8 | 3.7 | 143.2 | 9.1 |
| 3 1 16 | 1.3687 | 68.50 | 4 | 361.8 | 3.6 | 141.7 | 8.9 |
| 0 2 16 | 1.3687 | 68.50 | 4 | 364.8 | 3.6 | 142.6 | 9.0 |
| 1 1 20 | 1.3587 | 69.08 | 4 | 329.5 | 2.9 | 102.8 | 4.6 |
| 2 0 −20 | 1.3587 | 69.08 | 2 | 329.3 | 1.5 | 102.8 | 2.3 |
| 1 1 −20 | 1.3587 | 69.08 | 4 | 401.1 | 4.3 | 145.5 | 9.3 |
| 2 0 20 | 1.3586 | 69.08 | 2 | 404.7 | 2.2 | 146.7 | 4.7 |

### Limits

As a test, six supercells were drawn from the harmonic phonons' own distribution of displacements, with zero-point motion. This is the rms force that the harmonic constants miss in them, as a share of the whole, at the first of 100, 300 and 600 K where it passes 40%. A large share need not shift an element's mean frequency much.

| T (K) | All atoms of ordering F3-43 | Na | As | Se | Zn |
| --- | --- | --- | --- | --- | --- |
| 600 | 39% | 40% | 32% | 45% | 40% |

| T (K) | All atoms of ordering F3-9 | Na | Zn | As | Se |
| --- | --- | --- | --- | --- | --- |
| 600 | 39% | 40% | 40% | 32% | 44% |

| T (K) | All atoms of ordering F3-1 | Na | Zn | As | Se |
| --- | --- | --- | --- | --- | --- |
| 600 | 39% | 41% | 41% | 32% | 45% |

Texture, absorption, anomalous scattering and diffuse scattering are left out. Each ordering is periodic, so lines that come only from its order would be weaker, broader or absent in a disordered sample. For Se in ordering F3-43 45% of the rms force isn't harmonic at 600 K, so that element's motion is rough from there. For Se in ordering F3-9 44% of the rms force isn't harmonic at 600 K, so that element's motion is rough from there. For Se in ordering F3-1 45% of the rms force isn't harmonic at 600 K, so that element's motion is rough from there. No separate long-range electric term is added to the phonons, so the splitting of longitudinal from transverse optical modes is missing at Γ and rough near it.

## Local structure and the atoms' vibrations of polymorph F3

The phonons here are calculated in the learned interatomic potential that was used for the structure search.

Total scattering and X-ray absorption fine structure see distances between atoms, blurred by vibration. Neighbours tend to move together, so the blur is less than their separate motions would give. For two atoms joined by the unit vector d, the mean square relative displacement is σ² = d·U₁·d + d·U₂·d − 2⟨(d·u₁)(d·u₂)⟩, where U is an atom's own mean square displacement and the last term is summed over all the phonons with their phases.

Polymorph F3 is an ensemble of orderings. This covers ordering F3-43 (P1, 60 atoms), ordering F3-9 (P1, 60 atoms) and ordering F3-1 (Cm, 60 atoms), which stand for 58%, 19% and 18% of its weight at 300 K, each for itself and for any uncalculated orderings that are assigned to it.

### Ordering F3-43

The phonons are the learned potential's, from a supercell of 420 atoms and a mesh of 10×10×2 wave vectors. Distances are those of its static structure, with no thermal expansion.

#### Near contacts

Each row is a set of contacts that symmetry makes equal, in the first shell of its two elements. Two elements are listed if their shortest distance is within 1.25 times the larger of their nearest-neighbour distances. A shell ends at the widest gap in their distances that begins within 1.35 times the shortest. σ² is in Å². The last column is the share of the two atoms' separate motion at 300 K that their moving together removes.

| Pair | Length (Å) | In the primitive cell | σ² at 20 K | σ² at 100 K | σ² at 200 K | σ² at 300 K | σ² at 450 K | σ² at 600 K | Correlation |
| --- | --- | --- | --- | --- | --- | --- | --- | --- | --- |
| Na–Zn | 3.215 | 1 | 0.0069 | 0.0098 | 0.0163 | 0.0236 | 0.0347 | 0.0459 | 33% |
| Na–Zn | 3.215 | 1 | 0.0069 | 0.0098 | 0.0163 | 0.0235 | 0.0347 | 0.0459 | 33% |
| Na–Zn | 3.221 | 1 | 0.0070 | 0.0099 | 0.0165 | 0.0238 | 0.0351 | 0.0464 | 33% |
| Na–Zn | 3.221 | 1 | 0.0070 | 0.0099 | 0.0165 | 0.0238 | 0.0351 | 0.0464 | 33% |
| Na–Zn | 3.237 | 1 | 0.0070 | 0.0099 | 0.0165 | 0.0238 | 0.0351 | 0.0465 | 32% |
| Na–Zn | 3.237 | 1 | 0.0070 | 0.0099 | 0.0165 | 0.0238 | 0.0351 | 0.0465 | 32% |
| Na–Zn | 3.237 | 1 | 0.0071 | 0.0101 | 0.0171 | 0.0246 | 0.0363 | 0.0481 | 32% |
| Na–Zn | 3.237 | 1 | 0.0071 | 0.0101 | 0.0171 | 0.0246 | 0.0363 | 0.0481 | 32% |
| Na–Zn | 3.237 | 1 | 0.0070 | 0.0099 | 0.0165 | 0.0239 | 0.0351 | 0.0466 | 32% |
| Na–Zn | 3.237 | 1 | 0.0070 | 0.0099 | 0.0166 | 0.0239 | 0.0352 | 0.0466 | 32% |
| Na–Zn | 3.238 | 1 | 0.0070 | 0.0099 | 0.0166 | 0.0239 | 0.0352 | 0.0466 | 32% |
| Na–Zn | 3.238 | 1 | 0.0070 | 0.0099 | 0.0166 | 0.0239 | 0.0352 | 0.0466 | 32% |
| Na–Zn | 3.238 | 1 | 0.0070 | 0.0099 | 0.0165 | 0.0239 | 0.0351 | 0.0466 | 32% |
| Na–Zn | 3.238 | 1 | 0.0070 | 0.0099 | 0.0166 | 0.0239 | 0.0352 | 0.0466 | 32% |
| Na–Zn | 3.238 | 1 | 0.0070 | 0.0099 | 0.0166 | 0.0239 | 0.0352 | 0.0466 | 32% |
| Na–Zn | 3.240 | 1 | 0.0069 | 0.0097 | 0.0162 | 0.0233 | 0.0343 | 0.0454 | 30% |
| Na–Zn | 3.240 | 1 | 0.0069 | 0.0097 | 0.0162 | 0.0233 | 0.0343 | 0.0455 | 30% |
| Na–Zn | 3.257 | 1 | 0.0070 | 0.0099 | 0.0167 | 0.0240 | 0.0354 | 0.0469 | 30% |
| Na–Zn | 3.307 | 1 | 0.0076 | 0.0120 | 0.0209 | 0.0303 | 0.0448 | 0.0595 | 31% |
| Na–Zn | 3.322 | 1 | 0.0078 | 0.0124 | 0.0215 | 0.0313 | 0.0463 | 0.0614 | 31% |
| Na–Zn | 3.322 | 1 | 0.0078 | 0.0124 | 0.0215 | 0.0313 | 0.0463 | 0.0615 | 31% |
| Na–Zn | 3.340 | 1 | 0.0076 | 0.0121 | 0.0209 | 0.0304 | 0.0449 | 0.0596 | 28% |
| Na–Zn | 3.340 | 1 | 0.0076 | 0.0121 | 0.0209 | 0.0304 | 0.0449 | 0.0596 | 28% |
| Na–Zn | 3.352 | 1 | 0.0077 | 0.0123 | 0.0213 | 0.0310 | 0.0458 | 0.0608 | 28% |
| Na–Zn | 3.352 | 1 | 0.0077 | 0.0123 | 0.0213 | 0.0310 | 0.0458 | 0.0608 | 28% |
| Na–Zn | 3.357 | 1 | 0.0077 | 0.0123 | 0.0215 | 0.0312 | 0.0462 | 0.0613 | 28% |
| Na–Zn | 3.357 | 1 | 0.0077 | 0.0124 | 0.0215 | 0.0312 | 0.0462 | 0.0613 | 28% |
| Na–Zn | 3.404 | 1 | 0.0074 | 0.0111 | 0.0191 | 0.0276 | 0.0408 | 0.0541 | 26% |
| Na–Zn | 3.404 | 1 | 0.0074 | 0.0112 | 0.0191 | 0.0277 | 0.0408 | 0.0541 | 26% |
| Na–Zn | 3.496 | 1 | 0.0076 | 0.0116 | 0.0200 | 0.0290 | 0.0428 | 0.0568 | 25% |
| Na–Zn | 3.496 | 1 | 0.0076 | 0.0116 | 0.0200 | 0.0290 | 0.0428 | 0.0568 | 25% |
| Na–Zn | 3.508 | 1 | 0.0076 | 0.0116 | 0.0201 | 0.0291 | 0.0430 | 0.0571 | 24% |
| Na–Zn | 3.508 | 1 | 0.0076 | 0.0117 | 0.0201 | 0.0291 | 0.0431 | 0.0571 | 24% |
| Na–Zn | 3.513 | 1 | 0.0072 | 0.0106 | 0.0180 | 0.0261 | 0.0385 | 0.0510 | 24% |
| Na–Zn | 3.513 | 1 | 0.0072 | 0.0106 | 0.0180 | 0.0261 | 0.0385 | 0.0510 | 24% |
| Na–Zn | 3.526 | 1 | 0.0072 | 0.0107 | 0.0182 | 0.0263 | 0.0388 | 0.0514 | 22% |
| Na–Zn | 3.602 | 1 | 0.0073 | 0.0109 | 0.0185 | 0.0267 | 0.0394 | 0.0523 | 23% |
| Na–Zn | 3.619 | 1 | 0.0073 | 0.0108 | 0.0183 | 0.0266 | 0.0392 | 0.0519 | 21% |
| Na–Zn | 3.619 | 1 | 0.0073 | 0.0108 | 0.0184 | 0.0266 | 0.0392 | 0.0520 | 21% |
| Na–Zn | 3.621 | 1 | 0.0075 | 0.0112 | 0.0192 | 0.0278 | 0.0411 | 0.0545 | 20% |
| Na–Zn | 3.622 | 1 | 0.0075 | 0.0112 | 0.0192 | 0.0278 | 0.0410 | 0.0544 | 20% |
| Na–Zn | 3.636 | 1 | 0.0073 | 0.0108 | 0.0184 | 0.0267 | 0.0394 | 0.0522 | 21% |
| Na–Zn | 3.636 | 1 | 0.0073 | 0.0108 | 0.0184 | 0.0267 | 0.0394 | 0.0522 | 21% |
| Na–Zn | 3.688 | 1 | 0.0074 | 0.0109 | 0.0185 | 0.0269 | 0.0396 | 0.0525 | 23% |
| Na–Zn | 3.688 | 1 | 0.0074 | 0.0109 | 0.0186 | 0.0269 | 0.0397 | 0.0526 | 24% |
| Na–Zn | 3.688 | 1 | 0.0074 | 0.0109 | 0.0186 | 0.0269 | 0.0397 | 0.0526 | 24% |
| Na–Zn | 3.691 | 1 | 0.0074 | 0.0109 | 0.0186 | 0.0269 | 0.0397 | 0.0527 | 23% |
| Na–Zn | 3.691 | 1 | 0.0074 | 0.0109 | 0.0186 | 0.0269 | 0.0397 | 0.0526 | 23% |
| Na–Zn | 3.692 | 1 | 0.0074 | 0.0109 | 0.0186 | 0.0269 | 0.0397 | 0.0527 | 23% |
| Na–Zn | 3.692 | 1 | 0.0074 | 0.0109 | 0.0186 | 0.0269 | 0.0397 | 0.0526 | 23% |
| Na–Zn | 3.693 | 1 | 0.0074 | 0.0109 | 0.0186 | 0.0270 | 0.0398 | 0.0528 | 23% |
| Na–Zn | 3.693 | 1 | 0.0074 | 0.0109 | 0.0186 | 0.0270 | 0.0398 | 0.0527 | 23% |
| Na–Zn | 3.693 | 1 | 0.0074 | 0.0109 | 0.0186 | 0.0269 | 0.0397 | 0.0527 | 24% |
| Na–Zn | 3.693 | 1 | 0.0074 | 0.0109 | 0.0186 | 0.0270 | 0.0398 | 0.0528 | 23% |
| Na–Zn | 3.693 | 1 | 0.0074 | 0.0109 | 0.0186 | 0.0270 | 0.0398 | 0.0528 | 23% |
| Na–Zn | 3.693 | 1 | 0.0074 | 0.0109 | 0.0186 | 0.0269 | 0.0397 | 0.0526 | 24% |
| Na–Zn | 3.693 | 1 | 0.0074 | 0.0110 | 0.0187 | 0.0270 | 0.0399 | 0.0529 | 23% |
| Na–Zn | 3.694 | 1 | 0.0074 | 0.0109 | 0.0186 | 0.0270 | 0.0398 | 0.0528 | 23% |
| Na–Zn | 3.694 | 1 | 0.0074 | 0.0109 | 0.0186 | 0.0270 | 0.0398 | 0.0528 | 23% |
| Na–Zn | 3.694 | 1 | 0.0074 | 0.0109 | 0.0186 | 0.0270 | 0.0398 | 0.0528 | 23% |
| Na–Zn | 3.694 | 1 | 0.0074 | 0.0109 | 0.0186 | 0.0270 | 0.0398 | 0.0528 | 23% |
| Na–Zn | 3.707 | 1 | 0.0072 | 0.0106 | 0.0180 | 0.0261 | 0.0385 | 0.0510 | 23% |
| Na–Zn | 3.707 | 1 | 0.0072 | 0.0106 | 0.0180 | 0.0261 | 0.0385 | 0.0510 | 23% |
| Na–Zn | 3.707 | 1 | 0.0072 | 0.0106 | 0.0181 | 0.0261 | 0.0385 | 0.0511 | 23% |
| Na–Zn | 3.707 | 1 | 0.0072 | 0.0106 | 0.0180 | 0.0261 | 0.0385 | 0.0510 | 23% |
| Na–Zn | 3.710 | 1 | 0.0072 | 0.0107 | 0.0181 | 0.0262 | 0.0386 | 0.0512 | 23% |
| Na–Zn | 3.710 | 1 | 0.0072 | 0.0107 | 0.0181 | 0.0262 | 0.0386 | 0.0512 | 23% |
| Na–Zn | 3.711 | 1 | 0.0072 | 0.0106 | 0.0180 | 0.0261 | 0.0385 | 0.0510 | 23% |
| Na–Zn | 3.711 | 1 | 0.0072 | 0.0106 | 0.0181 | 0.0261 | 0.0385 | 0.0511 | 23% |
| Na–Zn | 3.715 | 1 | 0.0072 | 0.0107 | 0.0181 | 0.0262 | 0.0386 | 0.0512 | 23% |
| Na–Zn | 3.719 | 1 | 0.0075 | 0.0111 | 0.0189 | 0.0274 | 0.0405 | 0.0537 | 20% |
| Na–Zn | 3.719 | 1 | 0.0075 | 0.0111 | 0.0189 | 0.0274 | 0.0405 | 0.0537 | 20% |
| Na–As | 2.979 | 1 | 0.0060 | 0.0078 | 0.0125 | 0.0178 | 0.0260 | 0.0344 | 41% |
| Na–As | 3.004 | 1 | 0.0061 | 0.0080 | 0.0129 | 0.0185 | 0.0271 | 0.0358 | 38% |
| Na–As | 3.004 | 1 | 0.0061 | 0.0080 | 0.0129 | 0.0184 | 0.0270 | 0.0358 | 38% |
| Na–As | 3.007 | 1 | 0.0061 | 0.0080 | 0.0129 | 0.0184 | 0.0270 | 0.0357 | 38% |
| Na–As | 3.007 | 1 | 0.0061 | 0.0080 | 0.0129 | 0.0184 | 0.0270 | 0.0357 | 38% |
| Na–As | 3.015 | 1 | 0.0061 | 0.0081 | 0.0132 | 0.0189 | 0.0277 | 0.0366 | 37% |
| Na–As | 3.015 | 1 | 0.0061 | 0.0081 | 0.0132 | 0.0189 | 0.0277 | 0.0366 | 37% |
| Na–As | 3.039 | 1 | 0.0062 | 0.0083 | 0.0136 | 0.0194 | 0.0285 | 0.0377 | 33% |
| Na–As | 3.039 | 1 | 0.0062 | 0.0083 | 0.0136 | 0.0194 | 0.0285 | 0.0378 | 33% |
| Na–As | 3.070 | 1 | 0.0064 | 0.0088 | 0.0146 | 0.0210 | 0.0308 | 0.0408 | 29% |
| Na–As | 3.070 | 1 | 0.0066 | 0.0092 | 0.0154 | 0.0221 | 0.0326 | 0.0431 | 30% |
| Na–As | 3.070 | 1 | 0.0064 | 0.0088 | 0.0146 | 0.0210 | 0.0309 | 0.0408 | 29% |
| Na–As | 3.070 | 1 | 0.0066 | 0.0092 | 0.0154 | 0.0221 | 0.0326 | 0.0431 | 30% |
| Na–As | 3.071 | 1 | 0.0067 | 0.0093 | 0.0155 | 0.0223 | 0.0329 | 0.0436 | 30% |
| Na–As | 3.071 | 1 | 0.0067 | 0.0093 | 0.0155 | 0.0223 | 0.0329 | 0.0435 | 30% |
| Na–As | 3.078 | 1 | 0.0064 | 0.0090 | 0.0149 | 0.0214 | 0.0315 | 0.0417 | 29% |
| Na–As | 3.085 | 1 | 0.0067 | 0.0095 | 0.0159 | 0.0230 | 0.0338 | 0.0448 | 29% |
| Na–As | 3.085 | 1 | 0.0067 | 0.0095 | 0.0159 | 0.0230 | 0.0338 | 0.0448 | 29% |
| Na–As | 3.104 | 1 | 0.0068 | 0.0096 | 0.0161 | 0.0232 | 0.0342 | 0.0453 | 29% |
| Na–As | 3.109 | 1 | 0.0065 | 0.0091 | 0.0152 | 0.0219 | 0.0322 | 0.0426 | 27% |
| Na–As | 3.109 | 1 | 0.0065 | 0.0091 | 0.0152 | 0.0218 | 0.0321 | 0.0426 | 27% |
| Na–As | 3.118 | 1 | 0.0067 | 0.0095 | 0.0159 | 0.0229 | 0.0337 | 0.0447 | 27% |
| Na–As | 3.118 | 1 | 0.0067 | 0.0095 | 0.0159 | 0.0229 | 0.0337 | 0.0447 | 27% |
| Na–As | 3.118 | 1 | 0.0067 | 0.0095 | 0.0159 | 0.0229 | 0.0337 | 0.0447 | 27% |
| Na–As | 3.118 | 1 | 0.0067 | 0.0095 | 0.0159 | 0.0229 | 0.0337 | 0.0446 | 27% |
| Na–As | 3.119 | 1 | 0.0067 | 0.0095 | 0.0159 | 0.0229 | 0.0337 | 0.0447 | 27% |
| Na–As | 3.119 | 1 | 0.0067 | 0.0095 | 0.0159 | 0.0230 | 0.0338 | 0.0448 | 27% |
| Na–As | 3.119 | 1 | 0.0067 | 0.0095 | 0.0159 | 0.0230 | 0.0338 | 0.0448 | 26% |
| Na–As | 3.119 | 1 | 0.0067 | 0.0095 | 0.0159 | 0.0229 | 0.0338 | 0.0447 | 27% |
| Na–As | 3.120 | 1 | 0.0066 | 0.0093 | 0.0155 | 0.0223 | 0.0329 | 0.0435 | 26% |
| Na–As | 3.120 | 1 | 0.0067 | 0.0095 | 0.0160 | 0.0230 | 0.0339 | 0.0449 | 27% |
| Na–As | 3.120 | 1 | 0.0066 | 0.0093 | 0.0155 | 0.0223 | 0.0328 | 0.0435 | 26% |
| Na–As | 3.123 | 1 | 0.0070 | 0.0099 | 0.0168 | 0.0242 | 0.0357 | 0.0473 | 26% |
| Na–As | 3.123 | 1 | 0.0066 | 0.0094 | 0.0156 | 0.0225 | 0.0332 | 0.0439 | 26% |
| Na–As | 3.123 | 1 | 0.0070 | 0.0100 | 0.0168 | 0.0242 | 0.0357 | 0.0473 | 27% |
| Na–As | 3.123 | 1 | 0.0066 | 0.0094 | 0.0156 | 0.0225 | 0.0332 | 0.0439 | 26% |
| Na–Se | 3.022 | 1 | 0.0066 | 0.0090 | 0.0149 | 0.0214 | 0.0315 | 0.0417 | 33% |
| Na–Se | 3.022 | 1 | 0.0066 | 0.0090 | 0.0149 | 0.0214 | 0.0315 | 0.0417 | 33% |
| Na–Se | 3.022 | 1 | 0.0066 | 0.0090 | 0.0149 | 0.0214 | 0.0315 | 0.0417 | 33% |
| Na–Se | 3.022 | 1 | 0.0066 | 0.0090 | 0.0149 | 0.0214 | 0.0315 | 0.0417 | 33% |
| Na–Se | 3.023 | 1 | 0.0066 | 0.0090 | 0.0149 | 0.0215 | 0.0316 | 0.0419 | 33% |
| Na–Se | 3.023 | 1 | 0.0066 | 0.0090 | 0.0149 | 0.0215 | 0.0316 | 0.0418 | 33% |
| Na–Se | 3.024 | 1 | 0.0066 | 0.0090 | 0.0149 | 0.0215 | 0.0316 | 0.0419 | 33% |
| Na–Se | 3.024 | 1 | 0.0066 | 0.0090 | 0.0150 | 0.0215 | 0.0316 | 0.0419 | 33% |
| Na–Se | 3.025 | 1 | 0.0066 | 0.0091 | 0.0150 | 0.0216 | 0.0318 | 0.0421 | 33% |
| Na–Se | 3.038 | 1 | 0.0068 | 0.0095 | 0.0158 | 0.0228 | 0.0335 | 0.0444 | 31% |
| Na–Se | 3.038 | 1 | 0.0068 | 0.0095 | 0.0158 | 0.0228 | 0.0335 | 0.0444 | 31% |
| Na–Se | 3.039 | 1 | 0.0068 | 0.0095 | 0.0159 | 0.0229 | 0.0337 | 0.0446 | 31% |
| Na–Se | 3.039 | 1 | 0.0068 | 0.0095 | 0.0158 | 0.0228 | 0.0336 | 0.0446 | 31% |
| Na–Se | 3.040 | 1 | 0.0069 | 0.0095 | 0.0159 | 0.0229 | 0.0337 | 0.0447 | 31% |
| Na–Se | 3.040 | 1 | 0.0068 | 0.0094 | 0.0157 | 0.0227 | 0.0334 | 0.0442 | 30% |
| Na–Se | 3.040 | 1 | 0.0069 | 0.0095 | 0.0159 | 0.0229 | 0.0337 | 0.0446 | 31% |
| Na–Se | 3.040 | 1 | 0.0068 | 0.0094 | 0.0157 | 0.0227 | 0.0334 | 0.0442 | 30% |
| Na–Se | 3.040 | 1 | 0.0069 | 0.0095 | 0.0159 | 0.0229 | 0.0338 | 0.0447 | 31% |
| Na–Se | 3.041 | 1 | 0.0069 | 0.0095 | 0.0159 | 0.0230 | 0.0339 | 0.0448 | 31% |
| Na–Se | 3.041 | 1 | 0.0069 | 0.0095 | 0.0159 | 0.0230 | 0.0339 | 0.0449 | 31% |
| Na–Se | 3.045 | 1 | 0.0069 | 0.0096 | 0.0160 | 0.0231 | 0.0340 | 0.0451 | 30% |
| Na–Se | 3.045 | 1 | 0.0069 | 0.0096 | 0.0160 | 0.0231 | 0.0341 | 0.0452 | 30% |
| Na–Se | 3.045 | 1 | 0.0069 | 0.0096 | 0.0160 | 0.0231 | 0.0340 | 0.0451 | 30% |
| Na–Se | 3.045 | 1 | 0.0069 | 0.0096 | 0.0160 | 0.0231 | 0.0340 | 0.0451 | 30% |
| Na–Se | 3.045 | 1 | 0.0069 | 0.0096 | 0.0160 | 0.0231 | 0.0341 | 0.0451 | 30% |
| Na–Se | 3.045 | 1 | 0.0069 | 0.0096 | 0.0160 | 0.0231 | 0.0340 | 0.0451 | 30% |
| Na–Se | 3.045 | 1 | 0.0069 | 0.0096 | 0.0160 | 0.0231 | 0.0341 | 0.0452 | 30% |
| Na–Se | 3.045 | 1 | 0.0069 | 0.0096 | 0.0160 | 0.0231 | 0.0341 | 0.0452 | 30% |
| Na–Se | 3.046 | 1 | 0.0069 | 0.0096 | 0.0161 | 0.0232 | 0.0341 | 0.0452 | 30% |
| Na–Se | 3.055 | 1 | 0.0068 | 0.0095 | 0.0159 | 0.0230 | 0.0338 | 0.0448 | 28% |
| Na–Se | 3.055 | 1 | 0.0068 | 0.0095 | 0.0159 | 0.0230 | 0.0338 | 0.0448 | 28% |
| Na–Se | 3.065 | 1 | 0.0069 | 0.0097 | 0.0163 | 0.0236 | 0.0347 | 0.0460 | 28% |
| Na–Se | 3.065 | 1 | 0.0069 | 0.0097 | 0.0163 | 0.0236 | 0.0348 | 0.0460 | 28% |
| Na–Se | 3.092 | 1 | 0.0070 | 0.0101 | 0.0170 | 0.0246 | 0.0362 | 0.0480 | 25% |
| Na–Se | 3.092 | 1 | 0.0070 | 0.0101 | 0.0170 | 0.0246 | 0.0362 | 0.0480 | 25% |
| Na–Se | 3.116 | 1 | 0.0071 | 0.0102 | 0.0173 | 0.0250 | 0.0369 | 0.0489 | 22% |
| Zn–Zn | 2.825 | 1 | 0.0038 | 0.0056 | 0.0096 | 0.0139 | 0.0205 | 0.0271 | 46% |
| Zn–Zn | 2.825 | 1 | 0.0038 | 0.0056 | 0.0096 | 0.0139 | 0.0205 | 0.0271 | 46% |
| Zn–Zn | 3.009 | 1 | 0.0041 | 0.0066 | 0.0116 | 0.0168 | 0.0249 | 0.0331 | 39% |
| Zn–Zn | 3.024 | 1 | 0.0042 | 0.0070 | 0.0124 | 0.0181 | 0.0267 | 0.0355 | 41% |
| Zn–Zn | 3.024 | 1 | 0.0042 | 0.0070 | 0.0124 | 0.0181 | 0.0267 | 0.0355 | 41% |
| Zn–Zn | 3.039 | 1 | 0.0043 | 0.0071 | 0.0125 | 0.0182 | 0.0270 | 0.0358 | 41% |
| Zn–Zn | 3.039 | 1 | 0.0043 | 0.0071 | 0.0125 | 0.0182 | 0.0270 | 0.0358 | 41% |
| Zn–Zn | 3.141 | 1 | 0.0047 | 0.0086 | 0.0155 | 0.0227 | 0.0337 | 0.0448 | 37% |
| Zn–Zn | 3.141 | 1 | 0.0047 | 0.0086 | 0.0154 | 0.0227 | 0.0337 | 0.0447 | 37% |
| Zn–Zn | 3.146 | 1 | 0.0047 | 0.0086 | 0.0155 | 0.0228 | 0.0338 | 0.0449 | 37% |
| Zn–Zn | 3.146 | 1 | 0.0047 | 0.0086 | 0.0155 | 0.0228 | 0.0338 | 0.0449 | 37% |
| Zn–Zn | 3.147 | 1 | 0.0047 | 0.0086 | 0.0155 | 0.0228 | 0.0338 | 0.0449 | 37% |
| Zn–Zn | 3.147 | 1 | 0.0047 | 0.0086 | 0.0155 | 0.0228 | 0.0338 | 0.0449 | 37% |
| Zn–Zn | 3.168 | 1 | 0.0048 | 0.0089 | 0.0161 | 0.0236 | 0.0351 | 0.0466 | 37% |
| Zn–Zn | 3.172 | 1 | 0.0048 | 0.0089 | 0.0161 | 0.0237 | 0.0352 | 0.0468 | 37% |
| Zn–Zn | 3.172 | 1 | 0.0048 | 0.0089 | 0.0161 | 0.0237 | 0.0352 | 0.0468 | 37% |
| Zn–Zn | 3.265 | 1 | 0.0045 | 0.0076 | 0.0135 | 0.0198 | 0.0293 | 0.0389 | 36% |
| Zn–Zn | 3.265 | 1 | 0.0045 | 0.0076 | 0.0135 | 0.0198 | 0.0293 | 0.0389 | 36% |
| Zn–Zn | 3.313 | 1 | 0.0045 | 0.0077 | 0.0137 | 0.0200 | 0.0297 | 0.0394 | 30% |
| Zn–Zn | 3.313 | 1 | 0.0045 | 0.0077 | 0.0137 | 0.0200 | 0.0297 | 0.0394 | 30% |
| Zn–Zn | 3.318 | 1 | 0.0045 | 0.0077 | 0.0137 | 0.0200 | 0.0297 | 0.0395 | 30% |
| Zn–Zn | 3.324 | 1 | 0.0045 | 0.0077 | 0.0138 | 0.0202 | 0.0300 | 0.0398 | 31% |
| Zn–Zn | 3.324 | 1 | 0.0045 | 0.0077 | 0.0138 | 0.0202 | 0.0300 | 0.0398 | 31% |
| Zn–Zn | 3.324 | 1 | 0.0045 | 0.0077 | 0.0138 | 0.0202 | 0.0300 | 0.0398 | 31% |
| Zn–Zn | 3.325 | 1 | 0.0045 | 0.0078 | 0.0138 | 0.0202 | 0.0300 | 0.0398 | 31% |
| Zn–Zn | 3.325 | 1 | 0.0045 | 0.0077 | 0.0138 | 0.0202 | 0.0299 | 0.0398 | 31% |
| Zn–Zn | 3.325 | 1 | 0.0045 | 0.0077 | 0.0138 | 0.0202 | 0.0300 | 0.0398 | 31% |
| Zn–Zn | 3.325 | 1 | 0.0045 | 0.0078 | 0.0138 | 0.0202 | 0.0300 | 0.0398 | 31% |
| Zn–Zn | 3.325 | 1 | 0.0045 | 0.0077 | 0.0138 | 0.0202 | 0.0299 | 0.0398 | 31% |
| Zn–Zn | 3.325 | 1 | 0.0045 | 0.0077 | 0.0138 | 0.0202 | 0.0300 | 0.0398 | 31% |
| Zn–Zn | 3.332 | 1 | 0.0045 | 0.0078 | 0.0139 | 0.0204 | 0.0302 | 0.0401 | 31% |
| Zn–Zn | 3.332 | 1 | 0.0045 | 0.0078 | 0.0139 | 0.0204 | 0.0302 | 0.0401 | 31% |
| Zn–Zn | 3.332 | 1 | 0.0045 | 0.0078 | 0.0139 | 0.0204 | 0.0302 | 0.0401 | 31% |
| Zn–Zn | 3.333 | 1 | 0.0045 | 0.0078 | 0.0139 | 0.0204 | 0.0302 | 0.0401 | 31% |
| Zn–Zn | 3.337 | 1 | 0.0045 | 0.0078 | 0.0139 | 0.0204 | 0.0302 | 0.0401 | 31% |
| Zn–Zn | 3.337 | 1 | 0.0045 | 0.0078 | 0.0139 | 0.0204 | 0.0303 | 0.0402 | 31% |
| Zn–As | 2.374 | 1 | 0.0019 | 0.0021 | 0.0028 | 0.0038 | 0.0054 | 0.0071 | 79% |
| Zn–As | 2.374 | 1 | 0.0019 | 0.0021 | 0.0029 | 0.0038 | 0.0054 | 0.0071 | 79% |
| Zn–As | 2.375 | 1 | 0.0019 | 0.0021 | 0.0029 | 0.0038 | 0.0055 | 0.0071 | 79% |
| Zn–As | 2.375 | 1 | 0.0019 | 0.0021 | 0.0029 | 0.0038 | 0.0054 | 0.0071 | 78% |
| Zn–As | 2.375 | 1 | 0.0019 | 0.0021 | 0.0029 | 0.0038 | 0.0054 | 0.0071 | 78% |
| Zn–As | 2.376 | 1 | 0.0019 | 0.0021 | 0.0029 | 0.0039 | 0.0055 | 0.0072 | 79% |
| Zn–As | 2.376 | 1 | 0.0019 | 0.0021 | 0.0029 | 0.0039 | 0.0055 | 0.0072 | 79% |
| Zn–As | 2.376 | 1 | 0.0019 | 0.0021 | 0.0029 | 0.0039 | 0.0055 | 0.0072 | 78% |
| Zn–As | 2.376 | 1 | 0.0019 | 0.0021 | 0.0029 | 0.0039 | 0.0055 | 0.0072 | 79% |
| Zn–As | 2.376 | 1 | 0.0019 | 0.0021 | 0.0029 | 0.0039 | 0.0055 | 0.0072 | 79% |
| Zn–As | 2.376 | 1 | 0.0019 | 0.0021 | 0.0029 | 0.0038 | 0.0055 | 0.0071 | 79% |
| Zn–As | 2.376 | 1 | 0.0019 | 0.0021 | 0.0029 | 0.0039 | 0.0055 | 0.0072 | 78% |
| Zn–As | 2.376 | 1 | 0.0019 | 0.0021 | 0.0029 | 0.0039 | 0.0055 | 0.0072 | 79% |
| Zn–As | 2.376 | 1 | 0.0019 | 0.0021 | 0.0029 | 0.0039 | 0.0055 | 0.0072 | 79% |
| Zn–As | 2.376 | 1 | 0.0019 | 0.0021 | 0.0029 | 0.0038 | 0.0055 | 0.0071 | 79% |
| Zn–As | 2.376 | 1 | 0.0019 | 0.0021 | 0.0029 | 0.0039 | 0.0055 | 0.0072 | 78% |
| Zn–As | 2.377 | 1 | 0.0019 | 0.0021 | 0.0029 | 0.0039 | 0.0055 | 0.0072 | 78% |
| Zn–As | 2.377 | 1 | 0.0019 | 0.0021 | 0.0029 | 0.0039 | 0.0055 | 0.0072 | 78% |
| Zn–As | 2.401 | 1 | 0.0020 | 0.0023 | 0.0032 | 0.0044 | 0.0063 | 0.0082 | 77% |
| Zn–As | 2.401 | 1 | 0.0020 | 0.0023 | 0.0032 | 0.0044 | 0.0063 | 0.0082 | 77% |
| Zn–As | 2.401 | 1 | 0.0020 | 0.0023 | 0.0032 | 0.0044 | 0.0063 | 0.0082 | 77% |
| Zn–As | 2.402 | 1 | 0.0021 | 0.0023 | 0.0033 | 0.0044 | 0.0064 | 0.0083 | 77% |
| Zn–As | 2.402 | 1 | 0.0021 | 0.0023 | 0.0033 | 0.0044 | 0.0063 | 0.0083 | 77% |
| Zn–As | 2.402 | 1 | 0.0021 | 0.0023 | 0.0033 | 0.0044 | 0.0063 | 0.0083 | 77% |
| Zn–As | 2.402 | 1 | 0.0021 | 0.0023 | 0.0033 | 0.0044 | 0.0063 | 0.0083 | 77% |
| Zn–As | 2.402 | 1 | 0.0021 | 0.0023 | 0.0033 | 0.0044 | 0.0064 | 0.0083 | 77% |
| Zn–As | 2.402 | 1 | 0.0021 | 0.0023 | 0.0033 | 0.0044 | 0.0064 | 0.0083 | 77% |
| Zn–As | 2.418 | 1 | 0.0021 | 0.0024 | 0.0034 | 0.0046 | 0.0066 | 0.0087 | 78% |
| Zn–As | 2.418 | 1 | 0.0021 | 0.0024 | 0.0034 | 0.0046 | 0.0066 | 0.0087 | 78% |
| Zn–As | 2.420 | 1 | 0.0021 | 0.0024 | 0.0034 | 0.0047 | 0.0067 | 0.0088 | 78% |
| Zn–As | 2.420 | 1 | 0.0021 | 0.0024 | 0.0034 | 0.0047 | 0.0067 | 0.0088 | 78% |
| Zn–As | 2.425 | 1 | 0.0022 | 0.0024 | 0.0034 | 0.0046 | 0.0066 | 0.0086 | 78% |
| Zn–As | 2.459 | 1 | 0.0023 | 0.0026 | 0.0038 | 0.0053 | 0.0076 | 0.0100 | 74% |
| Zn–As | 2.459 | 1 | 0.0023 | 0.0026 | 0.0038 | 0.0053 | 0.0076 | 0.0100 | 74% |
| Zn–As | 2.464 | 1 | 0.0023 | 0.0027 | 0.0039 | 0.0054 | 0.0078 | 0.0102 | 75% |
| Zn–As | 2.464 | 1 | 0.0023 | 0.0027 | 0.0039 | 0.0054 | 0.0078 | 0.0102 | 75% |
| Zn–As | 2.474 | 1 | 0.0024 | 0.0028 | 0.0041 | 0.0057 | 0.0082 | 0.0108 | 79% |
| Zn–As | 2.474 | 1 | 0.0024 | 0.0028 | 0.0041 | 0.0057 | 0.0082 | 0.0108 | 79% |
| Zn–As | 2.476 | 1 | 0.0025 | 0.0028 | 0.0041 | 0.0057 | 0.0083 | 0.0109 | 79% |
| Zn–As | 2.506 | 1 | 0.0027 | 0.0031 | 0.0047 | 0.0066 | 0.0096 | 0.0127 | 77% |
| Zn–As | 2.509 | 1 | 0.0027 | 0.0032 | 0.0048 | 0.0067 | 0.0098 | 0.0129 | 77% |
| Zn–As | 2.509 | 1 | 0.0027 | 0.0032 | 0.0048 | 0.0067 | 0.0098 | 0.0129 | 77% |
| Zn–As | 2.511 | 1 | 0.0027 | 0.0032 | 0.0048 | 0.0068 | 0.0099 | 0.0130 | 77% |
| Zn–As | 2.511 | 1 | 0.0027 | 0.0032 | 0.0048 | 0.0068 | 0.0099 | 0.0130 | 77% |
| Zn–As | 2.511 | 1 | 0.0027 | 0.0032 | 0.0048 | 0.0068 | 0.0098 | 0.0130 | 77% |
| Zn–As | 2.549 | 1 | 0.0028 | 0.0035 | 0.0054 | 0.0077 | 0.0112 | 0.0148 | 70% |
| Zn–As | 2.549 | 1 | 0.0028 | 0.0035 | 0.0054 | 0.0077 | 0.0112 | 0.0148 | 70% |
| Zn–As | 2.669 | 1 | 0.0037 | 0.0054 | 0.0093 | 0.0135 | 0.0199 | 0.0264 | 52% |
| Zn–Se | 2.511 | 1 | 0.0027 | 0.0034 | 0.0052 | 0.0074 | 0.0108 | 0.0142 | 68% |
| Zn–Se | 2.511 | 1 | 0.0027 | 0.0034 | 0.0052 | 0.0074 | 0.0108 | 0.0142 | 68% |
| Zn–Se | 2.515 | 1 | 0.0027 | 0.0035 | 0.0054 | 0.0077 | 0.0112 | 0.0148 | 65% |
| Zn–Se | 2.515 | 1 | 0.0027 | 0.0035 | 0.0054 | 0.0077 | 0.0112 | 0.0148 | 65% |
| Zn–Se | 2.542 | 1 | 0.0029 | 0.0037 | 0.0058 | 0.0083 | 0.0121 | 0.0160 | 65% |
| Zn–Se | 2.542 | 1 | 0.0029 | 0.0037 | 0.0058 | 0.0082 | 0.0121 | 0.0159 | 65% |
| Zn–Se | 2.542 | 1 | 0.0029 | 0.0037 | 0.0058 | 0.0082 | 0.0120 | 0.0159 | 65% |
| Zn–Se | 2.542 | 1 | 0.0029 | 0.0037 | 0.0058 | 0.0082 | 0.0121 | 0.0159 | 65% |
| Zn–Se | 2.542 | 1 | 0.0029 | 0.0037 | 0.0058 | 0.0083 | 0.0121 | 0.0160 | 65% |
| Zn–Se | 2.542 | 1 | 0.0029 | 0.0037 | 0.0058 | 0.0082 | 0.0120 | 0.0159 | 65% |
| Zn–Se | 2.542 | 1 | 0.0029 | 0.0037 | 0.0058 | 0.0082 | 0.0121 | 0.0159 | 65% |
| Zn–Se | 2.542 | 1 | 0.0029 | 0.0037 | 0.0058 | 0.0083 | 0.0121 | 0.0160 | 65% |
| Zn–Se | 2.542 | 1 | 0.0029 | 0.0037 | 0.0058 | 0.0082 | 0.0120 | 0.0159 | 65% |
| Zn–Se | 2.543 | 1 | 0.0029 | 0.0037 | 0.0058 | 0.0083 | 0.0121 | 0.0160 | 65% |
| Zn–Se | 2.543 | 1 | 0.0029 | 0.0037 | 0.0058 | 0.0083 | 0.0121 | 0.0160 | 65% |
| Zn–Se | 2.543 | 1 | 0.0029 | 0.0037 | 0.0058 | 0.0083 | 0.0121 | 0.0160 | 65% |
| Zn–Se | 2.544 | 1 | 0.0029 | 0.0037 | 0.0058 | 0.0083 | 0.0121 | 0.0161 | 65% |
| Zn–Se | 2.544 | 1 | 0.0029 | 0.0037 | 0.0059 | 0.0083 | 0.0122 | 0.0161 | 65% |
| Zn–Se | 2.544 | 1 | 0.0029 | 0.0037 | 0.0058 | 0.0083 | 0.0121 | 0.0160 | 65% |
| Zn–Se | 2.544 | 1 | 0.0029 | 0.0037 | 0.0059 | 0.0083 | 0.0122 | 0.0161 | 65% |
| Zn–Se | 2.544 | 1 | 0.0029 | 0.0037 | 0.0059 | 0.0083 | 0.0122 | 0.0161 | 65% |
| Zn–Se | 2.544 | 1 | 0.0029 | 0.0037 | 0.0058 | 0.0083 | 0.0122 | 0.0161 | 65% |
| Zn–Se | 2.559 | 1 | 0.0031 | 0.0041 | 0.0067 | 0.0095 | 0.0140 | 0.0185 | 63% |
| Zn–Se | 2.559 | 1 | 0.0031 | 0.0041 | 0.0067 | 0.0095 | 0.0140 | 0.0185 | 63% |
| Zn–Se | 2.560 | 1 | 0.0031 | 0.0041 | 0.0067 | 0.0096 | 0.0141 | 0.0186 | 63% |
| Zn–Se | 2.564 | 1 | 0.0031 | 0.0042 | 0.0068 | 0.0098 | 0.0143 | 0.0190 | 63% |
| Zn–Se | 2.564 | 1 | 0.0031 | 0.0042 | 0.0068 | 0.0098 | 0.0144 | 0.0190 | 63% |
| Zn–Se | 2.564 | 1 | 0.0031 | 0.0042 | 0.0068 | 0.0098 | 0.0144 | 0.0190 | 63% |
| Zn–Se | 2.564 | 1 | 0.0031 | 0.0042 | 0.0068 | 0.0098 | 0.0144 | 0.0190 | 63% |
| Zn–Se | 2.565 | 1 | 0.0031 | 0.0041 | 0.0066 | 0.0095 | 0.0139 | 0.0184 | 61% |
| Zn–Se | 2.565 | 1 | 0.0031 | 0.0042 | 0.0068 | 0.0098 | 0.0144 | 0.0190 | 62% |
| Zn–Se | 2.565 | 1 | 0.0031 | 0.0041 | 0.0066 | 0.0095 | 0.0139 | 0.0184 | 61% |
| Zn–Se | 2.565 | 1 | 0.0031 | 0.0042 | 0.0068 | 0.0098 | 0.0144 | 0.0191 | 62% |
| Zn–Se | 2.570 | 1 | 0.0030 | 0.0040 | 0.0066 | 0.0094 | 0.0138 | 0.0182 | 59% |
| Zn–Se | 2.572 | 1 | 0.0031 | 0.0042 | 0.0069 | 0.0098 | 0.0145 | 0.0191 | 60% |
| Zn–Se | 2.572 | 1 | 0.0031 | 0.0042 | 0.0069 | 0.0098 | 0.0145 | 0.0191 | 60% |
| Zn–Se | 2.604 | 1 | 0.0034 | 0.0048 | 0.0080 | 0.0116 | 0.0170 | 0.0226 | 61% |
| Zn–Se | 2.768 | 1 | 0.0052 | 0.0099 | 0.0183 | 0.0269 | 0.0401 | 0.0533 | 29% |
| Zn–Se | 2.768 | 1 | 0.0052 | 0.0099 | 0.0183 | 0.0269 | 0.0401 | 0.0533 | 29% |
| Zn–Se | 3.045 | 1 | 0.0073 | 0.0180 | 0.0344 | 0.0511 | 0.0763 | 0.1016 | −2% |
| Zn–Se | 3.045 | 1 | 0.0073 | 0.0180 | 0.0344 | 0.0512 | 0.0764 | 0.1017 | −2% |
| Zn–Se | 3.085 | 1 | 0.0076 | 0.0192 | 0.0367 | 0.0546 | 0.0815 | 0.1086 | −3% |

Where a shell is narrow, a measurement sees its thermal σ² and the static variance of its lengths added together. By kind, and split at any gap of over 0.2 Å, these are:

| Pair | Contacts in the primitive cell | Mean length (Å) | Static variance (Å²) | Thermal σ² at 20 K (Å²) | At 300 K | Range of lengths (Å) | Range of σ² at 300 K |
| --- | --- | --- | --- | --- | --- | --- | --- |
| Na–Zn | 72 | 3.504 | 0.0387 | 0.0073 | 0.0267 | 3.215 to 3.719 | 0.0233 to 0.0313 |
| Na–As | 36 | 3.081 | 0.0020 | 0.0065 | 0.0216 | 2.979 to 3.123 | 0.0178 to 0.0242 |
| Na–Se | 36 | 3.044 | 0.0004 | 0.0068 | 0.0228 | 3.022 to 3.116 | 0.0214 to 0.0250 |
| Zn–Zn | 36 | 3.210 | 0.0207 | 0.0045 | 0.0202 | 2.825 to 3.337 | 0.0139 to 0.0237 |
| Zn–As | 48 | 2.429 | 0.0040 | 0.0022 | 0.0050 | 2.374 to 2.669 | 0.0038 to 0.0135 |
| Zn–Se from 2.51 Å | 39 | 2.561 | 0.0026 | 0.0031 | 0.0097 | 2.511 to 2.768 | 0.0074 to 0.0269 |
| Zn–Se from 3.04 Å | 3 | 3.058 | 0.0004 | 0.0074 | 0.0523 | 3.045 to 3.085 | 0.0511 to 0.0546 |

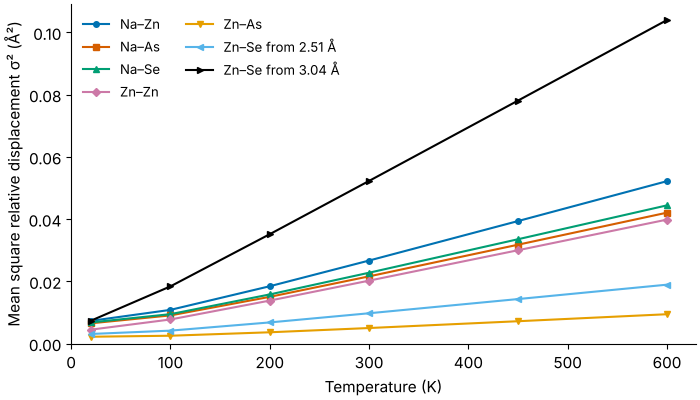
The mean σ² of each kind of near contact in ordering F3-43. A stiff bond has a small value that rises slowly.

#### Pair distribution

Every pair within 13.5 Å adds a Gaussian of variance σ² at its distance. With ρᵢⱼ(r) the pairs of two elements per Å and per atom, each counted from both of its atoms, ρ the atoms per Å³ and w an element's weight, G(r) = Σ wᵢ·wⱼ·ρᵢⱼ(r)/(⟨w⟩²·r) − 4πr·ρ. Here ρ = 1/21.321. For X-rays w is taken as the atomic number, and for neutrons it is the natural element's scattering length in pymatgen's table. At 300 K, in 1/Å²:

| r (Å) | X-rays | neutrons |
| --- | --- | --- |
| 1.20 | −0.71 | −0.71 |
| 1.30 | −0.77 | −0.77 |
| 1.40 | −0.83 | −0.83 |
| 1.50 | −0.88 | −0.88 |
| 1.60 | −0.94 | −0.94 |
| 1.70 | −1.00 | −1.00 |
| 1.80 | −1.06 | −1.06 |
| 1.90 | −1.12 | −1.12 |
| 2.00 | −1.18 | −1.18 |
| 2.10 | −1.24 | −1.24 |
| 2.20 | −1.24 | −1.25 |
| 2.30 | 0.29 | 0.01 |
| 2.40 | 3.57 | 2.81 |
| 2.50 | 3.09 | 2.64 |
| 2.60 | 1.44 | 1.26 |
| 2.70 | −0.50 | −0.52 |
| 2.80 | −0.99 | −0.88 |
| 2.90 | −0.65 | −0.36 |
| 3.00 | −0.18 | 0.28 |
| 3.10 | 0.06 | 0.50 |
| 3.20 | −0.06 | 0.21 |
| 3.30 | −0.42 | −0.33 |
| 3.40 | −0.91 | −0.88 |
| 3.50 | −1.35 | −1.27 |
| 3.60 | −1.58 | −1.45 |
| 3.70 | −1.64 | −1.49 |
| 3.80 | −1.41 | −1.31 |
| 3.90 | −0.26 | −0.25 |
| 4.00 | 2.56 | 2.43 |
| 4.10 | 4.78 | 4.56 |
| 4.20 | 3.07 | 2.93 |
| 4.30 | 0.08 | 0.05 |
| 4.40 | −1.14 | −1.14 |
| 4.50 | −0.94 | −0.97 |
| 4.60 | 0.00 | −0.19 |
| 4.70 | 1.27 | 0.86 |
| 4.80 | 1.87 | 1.41 |
| 4.90 | 1.26 | 1.02 |
| 5.00 | 0.29 | 0.36 |
| 5.10 | −0.31 | −0.06 |
| 5.20 | −0.75 | −0.48 |
| 5.30 | −1.27 | −1.08 |
| 5.40 | −1.77 | −1.63 |
| 5.50 | −1.97 | −1.87 |
| 5.60 | −1.69 | −1.60 |
| 5.70 | −1.02 | −0.93 |
| 5.80 | −0.54 | −0.45 |
| 5.90 | −0.67 | −0.60 |
| 6.00 | −0.86 | −0.86 |
| 6.10 | −0.21 | −0.38 |
| 6.20 | 1.20 | 0.85 |
| 6.30 | 1.87 | 1.55 |
| 6.40 | 1.07 | 1.08 |
| 6.50 | 0.10 | 0.46 |
| 6.60 | −0.28 | 0.21 |
| 6.70 | −0.48 | −0.04 |
| 6.80 | −0.69 | −0.35 |
| 6.90 | −0.32 | −0.10 |
| 7.00 | 1.05 | 1.18 |
| 7.10 | 2.21 | 2.27 |
| 7.20 | 1.61 | 1.65 |
| 7.30 | 0.22 | 0.22 |
| 7.40 | −0.60 | −0.68 |
| 7.50 | −1.04 | −1.17 |
| 7.60 | −1.46 | −1.56 |
| 7.70 | −1.82 | −1.85 |
| 7.80 | −1.99 | −2.03 |
| 7.90 | −1.86 | −1.97 |
| 8.00 | −1.13 | −1.31 |

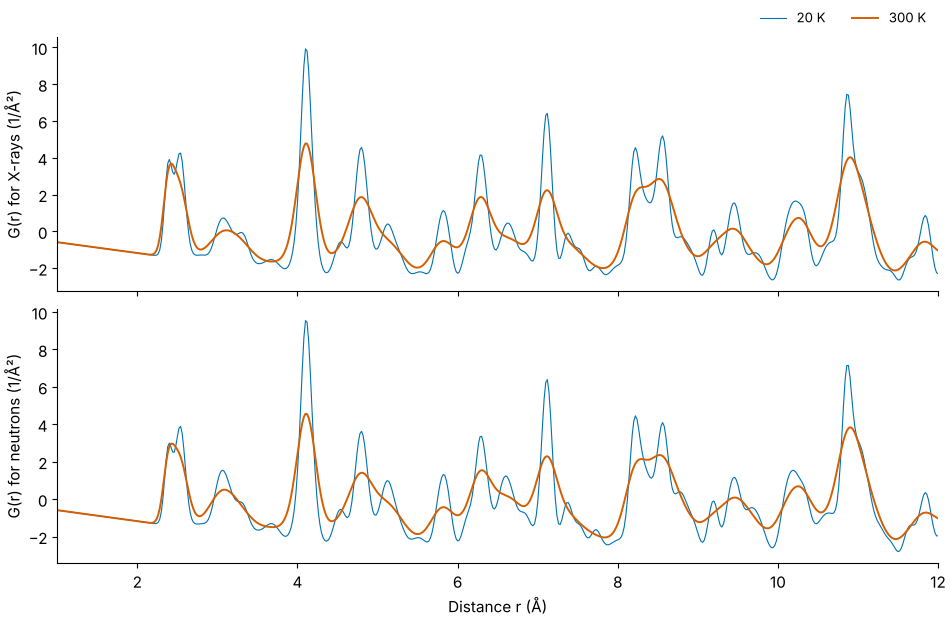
The reduced pair distribution function of ordering F3-43 at 20 and 300 K, weighted for X-rays and for neutrons. The peaks' widths come from harmonic vibration alone, with no instrument's blur.

#### Kinetic energies and isotopes

An atom's kinetic energy K is half of its share of every mode's energy, and its mean force constant is its mass times its mean square angular frequency. K exceeds the classical 3kT/2 by an amount that, when hot, goes as the force constant over the mass, so among one element's sites the stiffest draws the heavy isotopes most. Modes too soft to count elsewhere are given their classical energy here. For a nominal isotope one unit heavier than the element's mean mass m, whether or not it has one, ln β = (K/kT − 3/2)/(m + 1), to first order in the mass. For the first site below at 300 K that is (40.199/25.852 − 1.5)/(22.99 + 1) = 2.29×10⁻³. Between two phases at equilibrium the difference of their 1000 ln β is the vibrational part of the fractionation, per thousand. In the heaviest elements the nucleus's size matters more.

| Element | Atoms | Nearest neighbour (Å) | K at 20 K (meV) | K at 300 K | K at 600 K | Force constant (N/m) | 1000 ln β at 300 K | At 600 K |
| --- | --- | --- | --- | --- | --- | --- | --- | --- |
| Na | 1 | 3.038 | 12.628 | 40.199 | 78.271 | 26 | 2.29 | 0.58 |
| Na | 1 | 3.022 | 13.300 | 40.349 | 78.347 | 29 | 2.53 | 0.64 |
| Na | 1 | 3.004 | 13.228 | 40.335 | 78.340 | 29 | 2.51 | 0.63 |
| Na | 1 | 3.015 | 13.381 | 40.370 | 78.358 | 29 | 2.57 | 0.65 |
| Na | 1 | 3.038 | 12.628 | 40.199 | 78.271 | 26 | 2.29 | 0.58 |
| Na | 1 | 3.022 | 13.301 | 40.349 | 78.347 | 29 | 2.53 | 0.64 |
| Na | 1 | 3.004 | 13.229 | 40.335 | 78.340 | 29 | 2.51 | 0.63 |
| Na | 1 | 3.015 | 13.380 | 40.370 | 78.358 | 29 | 2.57 | 0.65 |
| Na | 1 | 3.040 | 12.610 | 40.195 | 78.269 | 26 | 2.28 | 0.57 |
| Na | 1 | 3.022 | 13.300 | 40.349 | 78.347 | 29 | 2.53 | 0.64 |
| Na | 1 | 2.979 | 13.322 | 40.358 | 78.352 | 29 | 2.55 | 0.64 |
| Na | 1 | 3.007 | 13.494 | 40.398 | 78.372 | 30 | 2.61 | 0.66 |
| Zn | 1 | 2.401 | 13.411 | 40.841 | 78.604 | 109 | 1.20 | 0.31 |
| Zn | 1 | 2.376 | 14.361 | 41.068 | 78.721 | 121 | 1.33 | 0.34 |
| Zn | 1 | 2.474 | 12.040 | 40.244 | 78.296 | 77 | 0.85 | 0.22 |
| Zn | 1 | 2.511 | 12.199 | 40.247 | 78.297 | 77 | 0.86 | 0.22 |
| Zn | 1 | 2.506 | 12.204 | 40.250 | 78.298 | 77 | 0.86 | 0.22 |
| Zn | 1 | 2.459 | 12.854 | 40.467 | 78.410 | 89 | 0.98 | 0.25 |
| Zn | 1 | 2.375 | 14.366 | 41.076 | 78.725 | 122 | 1.34 | 0.34 |
| Zn | 1 | 2.464 | 12.506 | 40.352 | 78.351 | 83 | 0.92 | 0.23 |
| Zn | 1 | 2.402 | 13.412 | 40.830 | 78.598 | 109 | 1.20 | 0.30 |
| Zn | 1 | 2.376 | 14.361 | 41.068 | 78.721 | 121 | 1.33 | 0.34 |
| Zn | 1 | 2.474 | 12.040 | 40.244 | 78.296 | 77 | 0.85 | 0.22 |
| Zn | 1 | 2.511 | 12.199 | 40.248 | 78.297 | 77 | 0.86 | 0.22 |
| Zn | 1 | 2.509 | 12.183 | 40.244 | 78.295 | 77 | 0.85 | 0.22 |
| Zn | 1 | 2.418 | 12.748 | 40.546 | 78.451 | 93 | 1.03 | 0.26 |
| Zn | 1 | 2.375 | 14.366 | 41.076 | 78.725 | 122 | 1.34 | 0.34 |
| Zn | 1 | 2.464 | 12.506 | 40.352 | 78.351 | 83 | 0.92 | 0.23 |
| Zn | 1 | 2.402 | 13.411 | 40.830 | 78.598 | 109 | 1.20 | 0.30 |
| Zn | 1 | 2.376 | 14.361 | 41.068 | 78.721 | 121 | 1.33 | 0.34 |
| Zn | 1 | 2.476 | 12.017 | 40.238 | 78.293 | 77 | 0.85 | 0.21 |
| Zn | 1 | 2.511 | 12.199 | 40.247 | 78.297 | 77 | 0.86 | 0.22 |
| Zn | 1 | 2.509 | 12.184 | 40.244 | 78.295 | 77 | 0.85 | 0.22 |
| Zn | 1 | 2.418 | 12.748 | 40.546 | 78.451 | 93 | 1.03 | 0.26 |
| Zn | 1 | 2.374 | 14.414 | 41.082 | 78.728 | 122 | 1.34 | 0.34 |
| Zn | 1 | 2.425 | 12.722 | 40.437 | 78.395 | 87 | 0.97 | 0.24 |
| As | 1 | 2.376 | 16.303 | 41.539 | 78.961 | 168 | 1.41 | 0.36 |
| As | 1 | 2.418 | 15.655 | 41.235 | 78.802 | 149 | 1.25 | 0.32 |
| As | 1 | 2.401 | 16.274 | 41.476 | 78.927 | 164 | 1.37 | 0.35 |
| As | 1 | 2.375 | 16.363 | 41.557 | 78.970 | 169 | 1.42 | 0.36 |
| As | 1 | 2.425 | 15.088 | 41.047 | 78.705 | 137 | 1.16 | 0.29 |
| As | 1 | 2.376 | 16.304 | 41.539 | 78.961 | 168 | 1.41 | 0.36 |
| As | 1 | 2.418 | 15.654 | 41.235 | 78.802 | 149 | 1.25 | 0.32 |
| As | 1 | 2.401 | 16.274 | 41.476 | 78.927 | 164 | 1.37 | 0.35 |
| As | 1 | 2.374 | 16.326 | 41.552 | 78.967 | 169 | 1.41 | 0.36 |
| As | 1 | 2.376 | 16.306 | 41.540 | 78.961 | 168 | 1.41 | 0.36 |
| As | 1 | 2.401 | 16.234 | 41.466 | 78.921 | 163 | 1.37 | 0.35 |
| As | 1 | 2.374 | 16.326 | 41.552 | 78.967 | 169 | 1.41 | 0.36 |
| Se | 1 | 2.543 | 12.188 | 40.194 | 78.270 | 90 | 0.69 | 0.17 |
| Se | 1 | 2.559 | 11.944 | 40.142 | 78.243 | 86 | 0.66 | 0.17 |
| Se | 1 | 2.542 | 12.192 | 40.196 | 78.271 | 90 | 0.69 | 0.17 |
| Se | 1 | 2.543 | 12.188 | 40.194 | 78.269 | 90 | 0.69 | 0.17 |
| Se | 1 | 2.564 | 11.909 | 40.130 | 78.237 | 85 | 0.65 | 0.16 |
| Se | 1 | 2.542 | 12.194 | 40.197 | 78.271 | 90 | 0.69 | 0.17 |
| Se | 1 | 2.511 | 12.290 | 40.222 | 78.284 | 91 | 0.70 | 0.18 |
| Se | 1 | 2.543 | 12.188 | 40.195 | 78.270 | 90 | 0.69 | 0.17 |
| Se | 1 | 2.564 | 11.909 | 40.130 | 78.237 | 85 | 0.65 | 0.16 |
| Se | 1 | 2.542 | 12.193 | 40.197 | 78.271 | 90 | 0.69 | 0.17 |
| Se | 1 | 2.515 | 12.865 | 40.362 | 78.355 | 100 | 0.77 | 0.19 |
| Se | 1 | 2.511 | 12.289 | 40.222 | 78.283 | 91 | 0.70 | 0.18 |

### Ordering F3-9

The phonons are the learned potential's, from a supercell of 420 atoms and a mesh of 10×10×2 wave vectors. Distances are those of its static structure, with no thermal expansion.

#### Near contacts

Each row is a set of contacts that symmetry makes equal, in the first shell of its two elements. Two elements are listed if their shortest distance is within 1.25 times the larger of their nearest-neighbour distances. A shell ends at the widest gap in their distances that begins within 1.35 times the shortest. σ² is in Å². The last column is the share of the two atoms' separate motion at 300 K that their moving together removes.

| Pair | Length (Å) | In the primitive cell | σ² at 20 K | σ² at 100 K | σ² at 200 K | σ² at 300 K | σ² at 450 K | σ² at 600 K | Correlation |
| --- | --- | --- | --- | --- | --- | --- | --- | --- | --- |
| Na–Zn | 3.241 | 2 | 0.0070 | 0.0099 | 0.0166 | 0.0239 | 0.0352 | 0.0467 | 32% |
| Na–Zn | 3.242 | 4 | 0.0070 | 0.0099 | 0.0166 | 0.0239 | 0.0352 | 0.0466 | 32% |
| Na–Zn | 3.242 | 2 | 0.0070 | 0.0099 | 0.0166 | 0.0239 | 0.0352 | 0.0467 | 32% |
| Na–Zn | 3.243 | 1 | 0.0070 | 0.0099 | 0.0166 | 0.0239 | 0.0352 | 0.0466 | 32% |
| Na–Zn | 3.245 | 2 | 0.0070 | 0.0099 | 0.0167 | 0.0240 | 0.0354 | 0.0469 | 31% |
| Na–Zn | 3.245 | 2 | 0.0070 | 0.0099 | 0.0167 | 0.0240 | 0.0354 | 0.0469 | 31% |
| Na–Zn | 3.246 | 2 | 0.0070 | 0.0099 | 0.0167 | 0.0241 | 0.0354 | 0.0469 | 31% |
| Na–Zn | 3.246 | 2 | 0.0070 | 0.0099 | 0.0167 | 0.0241 | 0.0354 | 0.0469 | 31% |
| Na–Zn | 3.246 | 1 | 0.0070 | 0.0100 | 0.0167 | 0.0241 | 0.0355 | 0.0470 | 31% |
| Na–Zn | 3.303 | 2 | 0.0075 | 0.0118 | 0.0204 | 0.0297 | 0.0438 | 0.0582 | 32% |
| Na–Zn | 3.310 | 2 | 0.0076 | 0.0119 | 0.0206 | 0.0300 | 0.0443 | 0.0588 | 32% |
| Na–Zn | 3.324 | 2 | 0.0077 | 0.0122 | 0.0212 | 0.0308 | 0.0455 | 0.0604 | 31% |
| Na–Zn | 3.339 | 2 | 0.0075 | 0.0117 | 0.0202 | 0.0294 | 0.0434 | 0.0576 | 28% |
| Na–Zn | 3.355 | 1 | 0.0076 | 0.0120 | 0.0207 | 0.0301 | 0.0445 | 0.0590 | 28% |
| Na–Zn | 3.387 | 2 | 0.0072 | 0.0108 | 0.0183 | 0.0265 | 0.0391 | 0.0518 | 26% |
| Na–Zn | 3.477 | 2 | 0.0075 | 0.0113 | 0.0193 | 0.0281 | 0.0414 | 0.0549 | 25% |
| Na–Zn | 3.489 | 2 | 0.0075 | 0.0113 | 0.0194 | 0.0281 | 0.0415 | 0.0551 | 25% |
| Na–Zn | 3.499 | 1 | 0.0072 | 0.0106 | 0.0180 | 0.0260 | 0.0383 | 0.0508 | 23% |
| Na–Zn | 3.540 | 2 | 0.0074 | 0.0109 | 0.0185 | 0.0268 | 0.0396 | 0.0525 | 24% |
| Na–Zn | 3.592 | 2 | 0.0074 | 0.0111 | 0.0189 | 0.0274 | 0.0404 | 0.0536 | 21% |
| Na–Zn | 3.636 | 1 | 0.0074 | 0.0107 | 0.0182 | 0.0263 | 0.0388 | 0.0515 | 25% |
| Na–Zn | 3.642 | 1 | 0.0076 | 0.0113 | 0.0194 | 0.0281 | 0.0415 | 0.0551 | 23% |
| Na–Zn | 3.645 | 2 | 0.0074 | 0.0110 | 0.0187 | 0.0271 | 0.0400 | 0.0530 | 22% |
| Na–Zn | 3.650 | 2 | 0.0075 | 0.0110 | 0.0188 | 0.0272 | 0.0401 | 0.0532 | 25% |
| Na–Zn | 3.661 | 2 | 0.0071 | 0.0104 | 0.0175 | 0.0253 | 0.0373 | 0.0494 | 24% |
| Na–Zn | 3.661 | 2 | 0.0072 | 0.0104 | 0.0176 | 0.0254 | 0.0375 | 0.0497 | 24% |
| Na–Zn | 3.661 | 2 | 0.0072 | 0.0104 | 0.0176 | 0.0254 | 0.0375 | 0.0497 | 24% |
| Na–Zn | 3.662 | 2 | 0.0072 | 0.0104 | 0.0176 | 0.0254 | 0.0375 | 0.0497 | 24% |
| Na–Zn | 3.662 | 1 | 0.0071 | 0.0104 | 0.0175 | 0.0253 | 0.0373 | 0.0495 | 24% |
| Na–Zn | 3.664 | 2 | 0.0074 | 0.0110 | 0.0188 | 0.0273 | 0.0402 | 0.0534 | 21% |
| Na–Zn | 3.667 | 2 | 0.0072 | 0.0105 | 0.0178 | 0.0257 | 0.0379 | 0.0502 | 24% |
| Na–Zn | 3.677 | 2 | 0.0073 | 0.0107 | 0.0181 | 0.0262 | 0.0386 | 0.0511 | 24% |
| Na–Zn | 3.678 | 1 | 0.0072 | 0.0105 | 0.0177 | 0.0256 | 0.0378 | 0.0500 | 25% |
| Na–Zn | 3.681 | 2 | 0.0072 | 0.0105 | 0.0177 | 0.0256 | 0.0378 | 0.0501 | 25% |
| Na–Zn | 3.681 | 2 | 0.0072 | 0.0105 | 0.0178 | 0.0257 | 0.0379 | 0.0502 | 25% |
| Na–Zn | 3.683 | 2 | 0.0073 | 0.0107 | 0.0182 | 0.0263 | 0.0388 | 0.0514 | 24% |
| Na–Zn | 3.684 | 2 | 0.0072 | 0.0105 | 0.0178 | 0.0257 | 0.0379 | 0.0503 | 25% |
| Na–Zn | 3.685 | 2 | 0.0072 | 0.0105 | 0.0178 | 0.0257 | 0.0379 | 0.0503 | 25% |
| Na–Zn | 3.760 | 2 | 0.0077 | 0.0115 | 0.0197 | 0.0286 | 0.0423 | 0.0561 | 19% |
| Na–As | 2.978 | 2 | 0.0060 | 0.0077 | 0.0124 | 0.0177 | 0.0260 | 0.0343 | 41% |
| Na–As | 2.984 | 2 | 0.0060 | 0.0079 | 0.0127 | 0.0181 | 0.0265 | 0.0350 | 40% |
| Na–As | 3.006 | 1 | 0.0061 | 0.0080 | 0.0130 | 0.0185 | 0.0271 | 0.0359 | 39% |
| Na–As | 3.007 | 2 | 0.0061 | 0.0081 | 0.0130 | 0.0186 | 0.0273 | 0.0361 | 37% |
| Na–As | 3.030 | 2 | 0.0062 | 0.0082 | 0.0134 | 0.0191 | 0.0280 | 0.0371 | 36% |
| Na–As | 3.102 | 2 | 0.0065 | 0.0092 | 0.0153 | 0.0220 | 0.0323 | 0.0428 | 27% |
| Na–As | 3.103 | 1 | 0.0068 | 0.0098 | 0.0164 | 0.0237 | 0.0349 | 0.0463 | 28% |
| Na–As | 3.113 | 2 | 0.0065 | 0.0093 | 0.0156 | 0.0225 | 0.0331 | 0.0438 | 26% |
| Na–As | 3.115 | 2 | 0.0066 | 0.0094 | 0.0157 | 0.0227 | 0.0334 | 0.0442 | 26% |
| Na–As | 3.124 | 2 | 0.0070 | 0.0101 | 0.0171 | 0.0248 | 0.0365 | 0.0484 | 26% |
| Na–As | 3.145 | 2 | 0.0068 | 0.0097 | 0.0162 | 0.0234 | 0.0345 | 0.0457 | 24% |
| Na–As | 3.146 | 2 | 0.0068 | 0.0097 | 0.0163 | 0.0235 | 0.0346 | 0.0458 | 24% |
| Na–As | 3.147 | 2 | 0.0068 | 0.0097 | 0.0163 | 0.0235 | 0.0346 | 0.0459 | 24% |
| Na–As | 3.154 | 2 | 0.0068 | 0.0098 | 0.0165 | 0.0238 | 0.0350 | 0.0464 | 24% |
| Na–As | 3.155 | 2 | 0.0068 | 0.0098 | 0.0165 | 0.0238 | 0.0350 | 0.0464 | 24% |
| Na–As | 3.155 | 1 | 0.0068 | 0.0098 | 0.0165 | 0.0238 | 0.0350 | 0.0464 | 24% |
| Na–As | 3.155 | 2 | 0.0068 | 0.0098 | 0.0165 | 0.0238 | 0.0351 | 0.0465 | 24% |
| Na–As | 3.156 | 2 | 0.0068 | 0.0098 | 0.0165 | 0.0239 | 0.0352 | 0.0466 | 24% |
| Na–As | 3.157 | 2 | 0.0068 | 0.0099 | 0.0167 | 0.0241 | 0.0355 | 0.0470 | 23% |
| Na–As | 3.158 | 1 | 0.0068 | 0.0099 | 0.0167 | 0.0241 | 0.0355 | 0.0470 | 24% |
| Na–Se | 2.992 | 2 | 0.0064 | 0.0086 | 0.0140 | 0.0201 | 0.0296 | 0.0391 | 37% |
| Na–Se | 2.992 | 1 | 0.0064 | 0.0086 | 0.0140 | 0.0201 | 0.0296 | 0.0391 | 37% |
| Na–Se | 2.993 | 2 | 0.0064 | 0.0086 | 0.0141 | 0.0202 | 0.0296 | 0.0392 | 37% |
| Na–Se | 2.993 | 2 | 0.0064 | 0.0086 | 0.0141 | 0.0202 | 0.0297 | 0.0393 | 37% |
| Na–Se | 2.994 | 2 | 0.0064 | 0.0086 | 0.0141 | 0.0203 | 0.0298 | 0.0394 | 37% |
| Na–Se | 2.998 | 2 | 0.0067 | 0.0090 | 0.0149 | 0.0214 | 0.0314 | 0.0416 | 36% |
| Na–Se | 2.999 | 2 | 0.0067 | 0.0090 | 0.0150 | 0.0215 | 0.0317 | 0.0420 | 36% |
| Na–Se | 3.003 | 2 | 0.0064 | 0.0086 | 0.0141 | 0.0203 | 0.0298 | 0.0394 | 35% |
| Na–Se | 3.003 | 2 | 0.0064 | 0.0086 | 0.0141 | 0.0203 | 0.0298 | 0.0395 | 35% |
| Na–Se | 3.003 | 2 | 0.0064 | 0.0086 | 0.0141 | 0.0203 | 0.0298 | 0.0394 | 35% |
| Na–Se | 3.004 | 2 | 0.0065 | 0.0087 | 0.0143 | 0.0205 | 0.0302 | 0.0399 | 35% |
| Na–Se | 3.005 | 1 | 0.0065 | 0.0087 | 0.0143 | 0.0205 | 0.0302 | 0.0400 | 35% |
| Na–Se | 3.008 | 2 | 0.0064 | 0.0086 | 0.0141 | 0.0203 | 0.0298 | 0.0394 | 34% |
| Na–Se | 3.014 | 2 | 0.0068 | 0.0093 | 0.0155 | 0.0223 | 0.0328 | 0.0435 | 34% |
| Na–Se | 3.018 | 1 | 0.0065 | 0.0088 | 0.0145 | 0.0208 | 0.0307 | 0.0406 | 33% |
| Na–Se | 3.051 | 2 | 0.0069 | 0.0097 | 0.0163 | 0.0236 | 0.0347 | 0.0460 | 29% |
| Na–Se | 3.071 | 1 | 0.0069 | 0.0099 | 0.0166 | 0.0240 | 0.0354 | 0.0469 | 27% |
| Na–Se | 3.084 | 2 | 0.0071 | 0.0101 | 0.0172 | 0.0248 | 0.0366 | 0.0485 | 26% |
| Na–Se | 3.101 | 2 | 0.0071 | 0.0102 | 0.0173 | 0.0251 | 0.0370 | 0.0490 | 24% |
| Na–Se | 3.114 | 2 | 0.0072 | 0.0105 | 0.0178 | 0.0258 | 0.0380 | 0.0504 | 23% |
| Zn–Zn | 2.823 | 2 | 0.0037 | 0.0055 | 0.0094 | 0.0136 | 0.0201 | 0.0267 | 47% |
| Zn–Zn | 3.010 | 1 | 0.0041 | 0.0066 | 0.0115 | 0.0167 | 0.0248 | 0.0329 | 40% |
| Zn–Zn | 3.014 | 2 | 0.0042 | 0.0068 | 0.0118 | 0.0173 | 0.0256 | 0.0339 | 41% |
| Zn–Zn | 3.028 | 2 | 0.0042 | 0.0068 | 0.0119 | 0.0174 | 0.0258 | 0.0342 | 41% |
| Zn–Zn | 3.183 | 2 | 0.0047 | 0.0088 | 0.0158 | 0.0232 | 0.0345 | 0.0459 | 34% |
| Zn–Zn | 3.190 | 1 | 0.0048 | 0.0088 | 0.0159 | 0.0233 | 0.0346 | 0.0459 | 35% |
| Zn–Zn | 3.213 | 2 | 0.0049 | 0.0092 | 0.0167 | 0.0245 | 0.0365 | 0.0485 | 34% |
| Zn–Zn | 3.215 | 2 | 0.0049 | 0.0092 | 0.0167 | 0.0246 | 0.0365 | 0.0485 | 34% |
| Zn–Zn | 3.219 | 2 | 0.0049 | 0.0092 | 0.0167 | 0.0246 | 0.0366 | 0.0486 | 35% |
| Zn–Zn | 3.257 | 2 | 0.0044 | 0.0073 | 0.0130 | 0.0189 | 0.0281 | 0.0373 | 37% |
| Zn–Zn | 3.335 | 2 | 0.0045 | 0.0077 | 0.0138 | 0.0202 | 0.0299 | 0.0397 | 31% |
| Zn–Zn | 3.336 | 2 | 0.0045 | 0.0077 | 0.0138 | 0.0202 | 0.0299 | 0.0397 | 31% |
| Zn–Zn | 3.338 | 2 | 0.0045 | 0.0077 | 0.0138 | 0.0202 | 0.0299 | 0.0397 | 31% |
| Zn–Zn | 3.341 | 1 | 0.0045 | 0.0077 | 0.0138 | 0.0202 | 0.0299 | 0.0397 | 31% |
| Zn–Zn | 3.341 | 2 | 0.0045 | 0.0077 | 0.0138 | 0.0202 | 0.0299 | 0.0397 | 31% |
| Zn–Zn | 3.342 | 4 | 0.0045 | 0.0077 | 0.0138 | 0.0202 | 0.0299 | 0.0398 | 31% |
| Zn–Zn | 3.343 | 2 | 0.0045 | 0.0077 | 0.0138 | 0.0202 | 0.0299 | 0.0397 | 31% |
| Zn–Zn | 3.349 | 2 | 0.0045 | 0.0077 | 0.0138 | 0.0202 | 0.0299 | 0.0398 | 31% |
| Zn–Zn | 3.351 | 1 | 0.0045 | 0.0077 | 0.0138 | 0.0202 | 0.0300 | 0.0398 | 31% |
| Zn–As | 2.374 | 2 | 0.0019 | 0.0021 | 0.0028 | 0.0038 | 0.0054 | 0.0071 | 79% |
| Zn–As | 2.374 | 4 | 0.0019 | 0.0021 | 0.0028 | 0.0038 | 0.0054 | 0.0071 | 79% |
| Zn–As | 2.374 | 2 | 0.0019 | 0.0021 | 0.0028 | 0.0038 | 0.0054 | 0.0071 | 79% |
| Zn–As | 2.374 | 2 | 0.0019 | 0.0021 | 0.0028 | 0.0038 | 0.0054 | 0.0071 | 79% |
| Zn–As | 2.374 | 1 | 0.0019 | 0.0021 | 0.0028 | 0.0038 | 0.0054 | 0.0071 | 79% |
| Zn–As | 2.374 | 1 | 0.0019 | 0.0021 | 0.0028 | 0.0038 | 0.0054 | 0.0071 | 79% |
| Zn–As | 2.374 | 2 | 0.0019 | 0.0021 | 0.0028 | 0.0038 | 0.0054 | 0.0071 | 79% |
| Zn–As | 2.375 | 4 | 0.0019 | 0.0021 | 0.0028 | 0.0038 | 0.0054 | 0.0071 | 79% |
| Zn–As | 2.390 | 4 | 0.0020 | 0.0022 | 0.0031 | 0.0042 | 0.0059 | 0.0078 | 78% |
| Zn–As | 2.391 | 2 | 0.0020 | 0.0022 | 0.0031 | 0.0042 | 0.0060 | 0.0078 | 78% |
| Zn–As | 2.391 | 2 | 0.0020 | 0.0022 | 0.0031 | 0.0042 | 0.0060 | 0.0079 | 78% |
| Zn–As | 2.392 | 1 | 0.0020 | 0.0022 | 0.0031 | 0.0042 | 0.0060 | 0.0079 | 78% |
| Zn–As | 2.420 | 1 | 0.0021 | 0.0024 | 0.0033 | 0.0045 | 0.0064 | 0.0084 | 79% |
| Zn–As | 2.425 | 2 | 0.0022 | 0.0024 | 0.0034 | 0.0047 | 0.0067 | 0.0088 | 77% |
| Zn–As | 2.427 | 2 | 0.0022 | 0.0024 | 0.0035 | 0.0048 | 0.0068 | 0.0090 | 77% |
| Zn–As | 2.458 | 2 | 0.0023 | 0.0026 | 0.0038 | 0.0052 | 0.0075 | 0.0099 | 76% |
| Zn–As | 2.467 | 2 | 0.0023 | 0.0027 | 0.0039 | 0.0054 | 0.0078 | 0.0103 | 74% |
| Zn–As | 2.469 | 1 | 0.0024 | 0.0027 | 0.0040 | 0.0055 | 0.0080 | 0.0105 | 80% |
| Zn–As | 2.470 | 2 | 0.0024 | 0.0028 | 0.0040 | 0.0056 | 0.0081 | 0.0106 | 80% |
| Zn–As | 2.491 | 1 | 0.0026 | 0.0030 | 0.0044 | 0.0062 | 0.0090 | 0.0119 | 79% |
| Zn–As | 2.491 | 1 | 0.0026 | 0.0030 | 0.0044 | 0.0062 | 0.0090 | 0.0118 | 78% |
| Zn–As | 2.491 | 2 | 0.0026 | 0.0030 | 0.0044 | 0.0062 | 0.0090 | 0.0118 | 78% |
| Zn–As | 2.491 | 2 | 0.0026 | 0.0030 | 0.0044 | 0.0062 | 0.0090 | 0.0118 | 78% |
| Zn–As | 2.560 | 2 | 0.0029 | 0.0036 | 0.0058 | 0.0082 | 0.0119 | 0.0158 | 69% |
| Zn–As | 2.647 | 1 | 0.0034 | 0.0049 | 0.0082 | 0.0118 | 0.0174 | 0.0231 | 56% |
| Zn–Se | 2.506 | 2 | 0.0027 | 0.0033 | 0.0051 | 0.0072 | 0.0105 | 0.0139 | 68% |
| Zn–Se | 2.525 | 2 | 0.0028 | 0.0035 | 0.0056 | 0.0079 | 0.0116 | 0.0153 | 64% |
| Zn–Se | 2.550 | 2 | 0.0030 | 0.0038 | 0.0061 | 0.0086 | 0.0126 | 0.0167 | 64% |
| Zn–Se | 2.551 | 4 | 0.0030 | 0.0038 | 0.0061 | 0.0087 | 0.0127 | 0.0167 | 64% |
| Zn–Se | 2.552 | 1 | 0.0030 | 0.0038 | 0.0061 | 0.0087 | 0.0128 | 0.0169 | 63% |
| Zn–Se | 2.552 | 2 | 0.0030 | 0.0038 | 0.0061 | 0.0087 | 0.0127 | 0.0168 | 63% |
| Zn–Se | 2.552 | 2 | 0.0030 | 0.0038 | 0.0061 | 0.0087 | 0.0127 | 0.0168 | 63% |
| Zn–Se | 2.552 | 2 | 0.0030 | 0.0038 | 0.0061 | 0.0087 | 0.0127 | 0.0168 | 63% |
| Zn–Se | 2.553 | 2 | 0.0030 | 0.0038 | 0.0061 | 0.0087 | 0.0128 | 0.0169 | 63% |
| Zn–Se | 2.557 | 2 | 0.0030 | 0.0039 | 0.0063 | 0.0089 | 0.0131 | 0.0173 | 63% |
| Zn–Se | 2.557 | 1 | 0.0030 | 0.0039 | 0.0063 | 0.0089 | 0.0131 | 0.0173 | 63% |
| Zn–Se | 2.558 | 2 | 0.0030 | 0.0039 | 0.0064 | 0.0091 | 0.0134 | 0.0177 | 62% |
| Zn–Se | 2.565 | 2 | 0.0031 | 0.0041 | 0.0066 | 0.0095 | 0.0139 | 0.0184 | 61% |
| Zn–Se | 2.567 | 2 | 0.0031 | 0.0042 | 0.0068 | 0.0098 | 0.0144 | 0.0190 | 62% |
| Zn–Se | 2.568 | 4 | 0.0031 | 0.0042 | 0.0069 | 0.0098 | 0.0145 | 0.0191 | 62% |
| Zn–Se | 2.572 | 1 | 0.0032 | 0.0043 | 0.0070 | 0.0101 | 0.0148 | 0.0196 | 61% |
| Zn–Se | 2.573 | 2 | 0.0032 | 0.0043 | 0.0070 | 0.0101 | 0.0148 | 0.0196 | 61% |
| Zn–Se | 2.582 | 1 | 0.0031 | 0.0042 | 0.0069 | 0.0099 | 0.0145 | 0.0192 | 57% |
| Zn–Se | 2.623 | 1 | 0.0036 | 0.0052 | 0.0089 | 0.0129 | 0.0190 | 0.0252 | 58% |
| Zn–Se | 2.729 | 2 | 0.0046 | 0.0081 | 0.0146 | 0.0214 | 0.0318 | 0.0423 | 39% |
| Zn–Se | 3.117 | 1 | 0.0071 | 0.0171 | 0.0325 | 0.0483 | 0.0722 | 0.0961 | 0% |
| Zn–Se | 3.164 | 2 | 0.0074 | 0.0185 | 0.0353 | 0.0525 | 0.0784 | 0.1044 | −1% |

Where a shell is narrow, a measurement sees its thermal σ² and the static variance of its lengths added together. By kind, and split at any gap of over 0.2 Å, these are:

| Pair | Contacts in the primitive cell | Mean length (Å) | Static variance (Å²) | Thermal σ² at 20 K (Å²) | At 300 K | Range of lengths (Å) | Range of σ² at 300 K |
| --- | --- | --- | --- | --- | --- | --- | --- |
| Na–Zn | 72 | 3.495 | 0.0353 | 0.0073 | 0.0263 | 3.241 to 3.760 | 0.0239 to 0.0308 |
| Na–As | 36 | 3.104 | 0.0040 | 0.0066 | 0.0222 | 2.978 to 3.158 | 0.0177 to 0.0248 |
| Na–Se | 36 | 3.022 | 0.0015 | 0.0066 | 0.0216 | 2.992 to 3.114 | 0.0201 to 0.0258 |
| Zn–Zn | 36 | 3.229 | 0.0219 | 0.0045 | 0.0203 | 2.823 to 3.351 | 0.0136 to 0.0246 |
| Zn–As | 48 | 2.424 | 0.0038 | 0.0022 | 0.0049 | 2.374 to 2.647 | 0.0038 to 0.0118 |
| Zn–Se from 2.51 Å | 39 | 2.565 | 0.0018 | 0.0031 | 0.0097 | 2.506 to 2.729 | 0.0072 to 0.0214 |
| Zn–Se from 3.12 Å | 3 | 3.148 | 0.0005 | 0.0073 | 0.0511 | 3.117 to 3.164 | 0.0483 to 0.0525 |

#### Pair distribution

Every pair within 13.5 Å adds a Gaussian of variance σ² at its distance. With ρᵢⱼ(r) the pairs of two elements per Å and per atom, each counted from both of its atoms, ρ the atoms per Å³ and w an element's weight, G(r) = Σ wᵢ·wⱼ·ρᵢⱼ(r)/(⟨w⟩²·r) − 4πr·ρ. Here ρ = 1/21.345. For X-rays w is taken as the atomic number, and for neutrons it is the natural element's scattering length in pymatgen's table. At 300 K, in 1/Å²:

| r (Å) | X-rays | neutrons |
| --- | --- | --- |
| 1.20 | −0.71 | −0.71 |
| 1.30 | −0.77 | −0.77 |
| 1.40 | −0.82 | −0.82 |
| 1.50 | −0.88 | −0.88 |
| 1.60 | −0.94 | −0.94 |
| 1.70 | −1.00 | −1.00 |
| 1.80 | −1.06 | −1.06 |
| 1.90 | −1.12 | −1.12 |
| 2.00 | −1.18 | −1.18 |
| 2.10 | −1.24 | −1.24 |
| 2.20 | −1.23 | −1.24 |
| 2.30 | 0.38 | 0.08 |
| 2.40 | 3.56 | 2.80 |
| 2.50 | 2.91 | 2.48 |
| 2.60 | 1.43 | 1.27 |
| 2.70 | −0.40 | −0.41 |
| 2.80 | −0.96 | −0.84 |
| 2.90 | −0.70 | −0.38 |
| 3.00 | −0.30 | 0.16 |
| 3.10 | −0.09 | 0.34 |
| 3.20 | −0.10 | 0.15 |
| 3.30 | −0.34 | −0.25 |
| 3.40 | −0.78 | −0.75 |
| 3.50 | −1.25 | −1.17 |
| 3.60 | −1.54 | −1.40 |
| 3.70 | −1.64 | −1.50 |
| 3.80 | −1.47 | −1.38 |
| 3.90 | −0.36 | −0.36 |
| 4.00 | 2.47 | 2.34 |
| 4.10 | 4.81 | 4.59 |
| 4.20 | 3.19 | 3.05 |
| 4.30 | 0.17 | 0.13 |
| 4.40 | −1.12 | −1.12 |
| 4.50 | −0.94 | −0.98 |
| 4.60 | −0.01 | −0.20 |
| 4.70 | 1.23 | 0.84 |
| 4.80 | 1.81 | 1.35 |
| 4.90 | 1.16 | 0.92 |
| 5.00 | 0.16 | 0.22 |
| 5.10 | −0.42 | −0.17 |
| 5.20 | −0.74 | −0.47 |
| 5.30 | −1.15 | −0.96 |
| 5.40 | −1.60 | −1.47 |
| 5.50 | −1.79 | −1.69 |
| 5.60 | −1.51 | −1.42 |
| 5.70 | −0.88 | −0.78 |
| 5.80 | −0.47 | −0.37 |
| 5.90 | −0.68 | −0.61 |
| 6.00 | −0.94 | −0.95 |
| 6.10 | −0.40 | −0.54 |
| 6.20 | 0.94 | 0.61 |
| 6.30 | 1.67 | 1.36 |
| 6.40 | 1.03 | 1.03 |
| 6.50 | 0.14 | 0.47 |
| 6.60 | −0.24 | 0.23 |
| 6.70 | −0.40 | 0.02 |
| 6.80 | −0.58 | −0.25 |
| 6.90 | −0.31 | −0.05 |
| 7.00 | 0.95 | 1.13 |
| 7.10 | 2.12 | 2.21 |
| 7.20 | 1.58 | 1.62 |
| 7.30 | 0.20 | 0.18 |
| 7.40 | −0.60 | −0.71 |
| 7.50 | −1.00 | −1.16 |
| 7.60 | −1.38 | −1.51 |
| 7.70 | −1.71 | −1.75 |
| 7.80 | −1.85 | −1.88 |
| 7.90 | −1.70 | −1.79 |
| 8.00 | −1.04 | −1.18 |

#### Kinetic energies and isotopes

An atom's kinetic energy K is half of its share of every mode's energy, and its mean force constant is its mass times its mean square angular frequency. K exceeds the classical 3kT/2 by an amount that, when hot, goes as the force constant over the mass, so among one element's sites the stiffest draws the heavy isotopes most. Modes too soft to count elsewhere are given their classical energy here. For a nominal isotope one unit heavier than the element's mean mass m, whether or not it has one, ln β = (K/kT − 3/2)/(m + 1), to first order in the mass. For the first site below at 300 K that is (40.364/25.852 − 1.5)/(22.99 + 1) = 2.56×10⁻³. Between two phases at equilibrium the difference of their 1000 ln β is the vibrational part of the fractionation, per thousand. In the heaviest elements the nucleus's size matters more.

| Element | Atoms | Nearest neighbour (Å) | K at 20 K (meV) | K at 300 K | K at 600 K | Force constant (N/m) | 1000 ln β at 300 K | At 600 K |
| --- | --- | --- | --- | --- | --- | --- | --- | --- |
| Na | 2 | 3.003 | 13.353 | 40.364 | 78.355 | 29 | 2.56 | 0.64 |
| Na | 2 | 2.999 | 12.862 | 40.254 | 78.299 | 27 | 2.38 | 0.60 |
| Na | 2 | 2.984 | 13.421 | 40.382 | 78.364 | 30 | 2.59 | 0.65 |
| Na | 2 | 2.992 | 13.404 | 40.374 | 78.360 | 29 | 2.57 | 0.65 |
| Na | 1 | 3.003 | 13.357 | 40.365 | 78.355 | 29 | 2.56 | 0.64 |
| Na | 1 | 2.998 | 12.941 | 40.272 | 78.308 | 27 | 2.41 | 0.61 |
| Na | 1 | 2.978 | 13.523 | 40.407 | 78.377 | 30 | 2.63 | 0.66 |
| Na | 1 | 2.992 | 13.402 | 40.374 | 78.360 | 29 | 2.57 | 0.65 |
| Zn | 1 | 2.467 | 12.865 | 40.456 | 78.404 | 88 | 0.98 | 0.25 |
| Zn | 1 | 2.491 | 12.060 | 40.221 | 78.284 | 76 | 0.84 | 0.21 |
| Zn | 2 | 2.458 | 12.552 | 40.365 | 78.357 | 83 | 0.92 | 0.23 |
| Zn | 2 | 2.374 | 14.414 | 41.089 | 78.732 | 123 | 1.35 | 0.34 |
| Zn | 1 | 2.491 | 12.140 | 40.241 | 78.294 | 77 | 0.85 | 0.21 |
| Zn | 1 | 2.469 | 11.986 | 40.233 | 78.290 | 76 | 0.85 | 0.21 |
| Zn | 2 | 2.374 | 14.401 | 41.084 | 78.729 | 122 | 1.34 | 0.34 |
| Zn | 2 | 2.390 | 13.569 | 40.906 | 78.638 | 113 | 1.24 | 0.32 |
| Zn | 2 | 2.425 | 12.812 | 40.531 | 78.443 | 92 | 1.02 | 0.26 |
| Zn | 2 | 2.491 | 12.166 | 40.247 | 78.297 | 77 | 0.86 | 0.22 |
| Zn | 2 | 2.491 | 12.138 | 40.240 | 78.293 | 77 | 0.85 | 0.21 |
| Zn | 2 | 2.470 | 11.963 | 40.227 | 78.287 | 76 | 0.84 | 0.21 |
| Zn | 1 | 2.420 | 12.702 | 40.445 | 78.399 | 88 | 0.97 | 0.25 |
| Zn | 1 | 2.374 | 14.413 | 41.089 | 78.732 | 123 | 1.35 | 0.34 |
| Zn | 1 | 2.374 | 14.402 | 41.085 | 78.730 | 122 | 1.34 | 0.34 |
| Zn | 1 | 2.391 | 13.582 | 40.894 | 78.631 | 112 | 1.23 | 0.31 |
| As | 1 | 2.420 | 15.226 | 41.090 | 78.727 | 140 | 1.18 | 0.30 |
| As | 1 | 2.374 | 16.407 | 41.576 | 78.980 | 170 | 1.43 | 0.36 |
| As | 2 | 2.425 | 15.611 | 41.211 | 78.789 | 147 | 1.24 | 0.31 |
| As | 1 | 2.374 | 16.391 | 41.570 | 78.976 | 170 | 1.42 | 0.36 |
| As | 1 | 2.391 | 16.382 | 41.530 | 78.955 | 167 | 1.40 | 0.36 |
| As | 2 | 2.374 | 16.427 | 41.578 | 78.981 | 170 | 1.43 | 0.36 |
| As | 2 | 2.374 | 16.391 | 41.570 | 78.976 | 170 | 1.42 | 0.36 |
| As | 2 | 2.390 | 16.348 | 41.524 | 78.952 | 167 | 1.40 | 0.36 |
| Se | 2 | 2.551 | 12.153 | 40.182 | 78.263 | 89 | 0.68 | 0.17 |
| Se | 2 | 2.552 | 12.148 | 40.181 | 78.263 | 89 | 0.68 | 0.17 |
| Se | 2 | 2.567 | 11.926 | 40.132 | 78.238 | 86 | 0.66 | 0.16 |
| Se | 2 | 2.506 | 12.383 | 40.244 | 78.295 | 93 | 0.71 | 0.18 |
| Se | 1 | 2.550 | 12.108 | 40.171 | 78.258 | 88 | 0.67 | 0.17 |
| Se | 1 | 2.552 | 12.148 | 40.181 | 78.263 | 89 | 0.68 | 0.17 |
| Se | 1 | 2.572 | 11.883 | 40.120 | 78.232 | 85 | 0.65 | 0.16 |
| Se | 1 | 2.525 | 12.780 | 40.333 | 78.340 | 98 | 0.75 | 0.19 |

### Ordering F3-1

The phonons are the learned potential's, from a supercell of 420 atoms and a mesh of 20×20×2 wave vectors. Distances are those of its static structure, with no thermal expansion.

#### Near contacts

Each row is a set of contacts that symmetry makes equal, in the first shell of its two elements. Two elements are listed if their shortest distance is within 1.25 times the larger of their nearest-neighbour distances. A shell ends at the widest gap in their distances that begins within 1.35 times the shortest. σ² is in Å². The last column is the share of the two atoms' separate motion at 300 K that their moving together removes.

| Pair | Length (Å) | In the primitive cell | σ² at 20 K | σ² at 100 K | σ² at 200 K | σ² at 300 K | σ² at 450 K | σ² at 600 K | Correlation |
| --- | --- | --- | --- | --- | --- | --- | --- | --- | --- |
| Na–Zn | 3.243 | 3 | 0.0070 | 0.0099 | 0.0166 | 0.0239 | 0.0353 | 0.0467 | 32% |
| Na–Zn | 3.245 | 3 | 0.0070 | 0.0099 | 0.0167 | 0.0240 | 0.0354 | 0.0469 | 31% |
| Na–Zn | 3.322 | 3 | 0.0075 | 0.0119 | 0.0206 | 0.0299 | 0.0442 | 0.0586 | 30% |
| Na–Zn | 3.325 | 3 | 0.0075 | 0.0120 | 0.0207 | 0.0301 | 0.0445 | 0.0590 | 30% |
| Na–Zn | 3.662 | 3 | 0.0072 | 0.0104 | 0.0176 | 0.0254 | 0.0374 | 0.0496 | 24% |
| Na–Zn | 3.667 | 3 | 0.0074 | 0.0108 | 0.0183 | 0.0265 | 0.0391 | 0.0518 | 24% |
| Na–Zn | 3.682 | 3 | 0.0072 | 0.0105 | 0.0178 | 0.0257 | 0.0379 | 0.0503 | 24% |
| Na–Zn | 3.741 | 3 | 0.0075 | 0.0112 | 0.0190 | 0.0276 | 0.0408 | 0.0540 | 22% |
| Na–As | 3.033 | 3 | 0.0063 | 0.0086 | 0.0141 | 0.0202 | 0.0297 | 0.0393 | 33% |
| Na–As | 3.104 | 3 | 0.0066 | 0.0093 | 0.0156 | 0.0224 | 0.0330 | 0.0437 | 26% |
| Na–As | 3.151 | 3 | 0.0068 | 0.0098 | 0.0164 | 0.0237 | 0.0349 | 0.0462 | 24% |
| Na–As | 3.153 | 3 | 0.0068 | 0.0098 | 0.0164 | 0.0237 | 0.0350 | 0.0463 | 24% |
| Na–Se | 2.993 | 3 | 0.0064 | 0.0086 | 0.0141 | 0.0202 | 0.0297 | 0.0393 | 36% |
| Na–Se | 3.004 | 3 | 0.0065 | 0.0086 | 0.0142 | 0.0204 | 0.0300 | 0.0397 | 35% |
| Na–Se | 3.007 | 3 | 0.0067 | 0.0090 | 0.0150 | 0.0215 | 0.0317 | 0.0419 | 35% |
| Na–Se | 3.063 | 3 | 0.0070 | 0.0099 | 0.0167 | 0.0241 | 0.0355 | 0.0470 | 28% |
| Zn–As | 2.374 | 3 | 0.0019 | 0.0021 | 0.0028 | 0.0038 | 0.0054 | 0.0071 | 79% |
| Zn–As | 2.374 | 3 | 0.0019 | 0.0021 | 0.0028 | 0.0038 | 0.0054 | 0.0071 | 79% |
| Zn–As | 2.392 | 3 | 0.0020 | 0.0022 | 0.0031 | 0.0042 | 0.0060 | 0.0079 | 78% |
| Zn–As | 2.410 | 3 | 0.0021 | 0.0024 | 0.0034 | 0.0046 | 0.0066 | 0.0086 | 76% |
| Zn–As | 2.469 | 1 | 0.0024 | 0.0027 | 0.0040 | 0.0056 | 0.0080 | 0.0106 | 80% |
| Zn–As | 2.484 | 1 | 0.0025 | 0.0029 | 0.0042 | 0.0059 | 0.0085 | 0.0112 | 78% |
| Zn–As | 2.491 | 1 | 0.0026 | 0.0030 | 0.0044 | 0.0062 | 0.0090 | 0.0118 | 78% |
| Zn–As | 2.491 | 1 | 0.0026 | 0.0030 | 0.0044 | 0.0062 | 0.0090 | 0.0118 | 78% |
| Zn–Se | 2.552 | 3 | 0.0030 | 0.0038 | 0.0061 | 0.0087 | 0.0127 | 0.0168 | 63% |
| Zn–Se | 2.553 | 3 | 0.0030 | 0.0038 | 0.0061 | 0.0087 | 0.0128 | 0.0169 | 63% |
| Zn–Se | 2.555 | 3 | 0.0030 | 0.0040 | 0.0065 | 0.0094 | 0.0137 | 0.0182 | 64% |
| Zn–Se | 2.568 | 3 | 0.0031 | 0.0042 | 0.0069 | 0.0099 | 0.0145 | 0.0192 | 62% |
| Zn–Se | 2.999 | 1 | 0.0073 | 0.0183 | 0.0349 | 0.0519 | 0.0775 | 0.1032 | −2% |
| Zn–Se | 3.136 | 1 | 0.0073 | 0.0180 | 0.0344 | 0.0512 | 0.0765 | 0.1018 | −2% |

Where a shell is narrow, a measurement sees its thermal σ² and the static variance of its lengths added together. By kind, and split at any gap of over 0.2 Å, these are:

| Pair | Contacts in the primitive cell | Mean length (Å) | Static variance (Å²) | Thermal σ² at 20 K (Å²) | At 300 K | Range of lengths (Å) | Range of σ² at 300 K |
| --- | --- | --- | --- | --- | --- | --- | --- |
| Na–Zn from 3.24 Å | 12 | 3.284 | 0.0016 | 0.0073 | 0.0270 | 3.243 to 3.325 | 0.0239 to 0.0301 |
| Na–Zn from 3.66 Å | 12 | 3.688 | 0.0010 | 0.0073 | 0.0263 | 3.662 to 3.741 | 0.0254 to 0.0276 |
| Na–As | 12 | 3.110 | 0.0024 | 0.0066 | 0.0225 | 3.033 to 3.153 | 0.0202 to 0.0237 |
| Na–Se | 12 | 3.017 | 0.0007 | 0.0066 | 0.0215 | 2.993 to 3.063 | 0.0202 to 0.0241 |
| Zn–As | 16 | 2.412 | 0.0019 | 0.0021 | 0.0046 | 2.374 to 2.491 | 0.0038 to 0.0062 |
| Zn–Se from 2.55 Å | 12 | 2.557 | 0.0000 | 0.0030 | 0.0092 | 2.552 to 2.568 | 0.0087 to 0.0099 |
| Zn–Se from 3.00 Å | 2 | 3.067 | 0.0047 | 0.0073 | 0.0515 | 2.999 to 3.136 | 0.0512 to 0.0519 |

#### Pair distribution

Every pair within 13.5 Å adds a Gaussian of variance σ² at its distance. With ρᵢⱼ(r) the pairs of two elements per Å and per atom, each counted from both of its atoms, ρ the atoms per Å³ and w an element's weight, G(r) = Σ wᵢ·wⱼ·ρᵢⱼ(r)/(⟨w⟩²·r) − 4πr·ρ. Here ρ = 1/21.375. For X-rays w is taken as the atomic number, and for neutrons it is the natural element's scattering length in pymatgen's table. At 300 K, in 1/Å²:

| r (Å) | X-rays | neutrons |
| --- | --- | --- |
| 1.20 | −0.71 | −0.71 |
| 1.30 | −0.76 | −0.76 |
| 1.40 | −0.82 | −0.82 |
| 1.50 | −0.88 | −0.88 |
| 1.60 | −0.94 | −0.94 |
| 1.70 | −1.00 | −1.00 |
| 1.80 | −1.06 | −1.06 |
| 1.90 | −1.12 | −1.12 |
| 2.00 | −1.18 | −1.18 |
| 2.10 | −1.23 | −1.23 |
| 2.20 | −1.22 | −1.24 |
| 2.30 | 0.51 | 0.19 |
| 2.40 | 3.80 | 2.99 |
| 2.50 | 2.71 | 2.30 |
| 2.60 | 1.19 | 1.06 |
| 2.70 | −0.62 | −0.60 |
| 2.80 | −1.14 | −0.99 |
| 2.90 | −0.78 | −0.44 |
| 3.00 | −0.23 | 0.25 |
| 3.10 | 0.13 | 0.56 |
| 3.20 | 0.13 | 0.37 |
| 3.30 | −0.22 | −0.14 |
| 3.40 | −0.79 | −0.76 |
| 3.50 | −1.31 | −1.25 |
| 3.60 | −1.60 | −1.49 |
| 3.70 | −1.68 | −1.54 |
| 3.80 | −1.50 | −1.40 |
| 3.90 | −0.42 | −0.41 |
| 4.00 | 2.49 | 2.35 |
| 4.10 | 4.99 | 4.73 |
| 4.20 | 3.31 | 3.16 |
| 4.30 | 0.17 | 0.16 |
| 4.40 | −1.18 | −1.15 |
| 4.50 | −1.01 | −1.05 |
| 4.60 | −0.05 | −0.27 |
| 4.70 | 1.22 | 0.77 |
| 4.80 | 1.70 | 1.22 |
| 4.90 | 0.97 | 0.75 |
| 5.00 | 0.09 | 0.19 |
| 5.10 | −0.27 | 0.00 |
| 5.20 | −0.52 | −0.27 |
| 5.30 | −1.03 | −0.86 |
| 5.40 | −1.59 | −1.47 |
| 5.50 | −1.83 | −1.73 |
| 5.60 | −1.56 | −1.47 |
| 5.70 | −0.90 | −0.81 |
| 5.80 | −0.41 | −0.32 |
| 5.90 | −0.59 | −0.52 |
| 6.00 | −0.95 | −0.94 |
| 6.10 | −0.51 | −0.64 |
| 6.20 | 0.88 | 0.57 |
| 6.30 | 1.74 | 1.44 |
| 6.40 | 1.09 | 1.11 |
| 6.50 | 0.18 | 0.52 |
| 6.60 | −0.17 | 0.27 |
| 6.70 | −0.36 | 0.02 |
| 6.80 | −0.64 | −0.34 |
| 6.90 | −0.46 | −0.21 |
| 7.00 | 0.79 | 0.97 |
| 7.10 | 2.02 | 2.14 |
| 7.20 | 1.58 | 1.67 |
| 7.30 | 0.26 | 0.28 |
| 7.40 | −0.53 | −0.64 |
| 7.50 | −0.95 | −1.14 |
| 7.60 | −1.31 | −1.47 |
| 7.70 | −1.53 | −1.62 |
| 7.80 | −1.63 | −1.71 |
| 7.90 | −1.60 | −1.72 |
| 8.00 | −1.12 | −1.25 |

#### Kinetic energies and isotopes

An atom's kinetic energy K is half of its share of every mode's energy, and its mean force constant is its mass times its mean square angular frequency. K exceeds the classical 3kT/2 by an amount that, when hot, goes as the force constant over the mass, so among one element's sites the stiffest draws the heavy isotopes most. Modes too soft to count elsewhere are given their classical energy here. For a nominal isotope one unit heavier than the element's mean mass m, whether or not it has one, ln β = (K/kT − 3/2)/(m + 1), to first order in the mass. For the first site below at 300 K that is (40.360/25.852 − 1.5)/(22.99 + 1) = 2.55×10⁻³. Between two phases at equilibrium the difference of their 1000 ln β is the vibrational part of the fractionation, per thousand. In the heaviest elements the nucleus's size matters more.

| Element | Atoms | Nearest neighbour (Å) | K at 20 K (meV) | K at 300 K | K at 600 K | Force constant (N/m) | 1000 ln β at 300 K | At 600 K |
| --- | --- | --- | --- | --- | --- | --- | --- | --- |
| Na | 1 | 3.004 | 13.338 | 40.360 | 78.353 | 29 | 2.55 | 0.64 |
| Na | 1 | 3.007 | 12.747 | 40.224 | 78.284 | 27 | 2.33 | 0.59 |
| Na | 1 | 3.033 | 13.703 | 40.443 | 78.395 | 31 | 2.69 | 0.68 |
| Na | 1 | 2.993 | 13.403 | 40.374 | 78.360 | 29 | 2.57 | 0.65 |
| Zn | 1 | 2.410 | 13.288 | 40.779 | 78.572 | 106 | 1.17 | 0.30 |
| Zn | 1 | 2.491 | 12.134 | 40.240 | 78.293 | 77 | 0.85 | 0.21 |
| Zn | 1 | 2.484 | 12.103 | 40.254 | 78.301 | 77 | 0.86 | 0.22 |
| Zn | 1 | 2.374 | 14.417 | 41.090 | 78.732 | 123 | 1.35 | 0.34 |
| Zn | 1 | 2.491 | 12.141 | 40.241 | 78.294 | 77 | 0.85 | 0.21 |
| Zn | 1 | 2.469 | 11.979 | 40.231 | 78.289 | 76 | 0.85 | 0.21 |
| Zn | 1 | 2.374 | 14.407 | 41.087 | 78.731 | 122 | 1.35 | 0.34 |
| Zn | 1 | 2.392 | 13.557 | 40.896 | 78.632 | 112 | 1.23 | 0.31 |
| As | 1 | 2.374 | 16.418 | 41.577 | 78.980 | 170 | 1.43 | 0.36 |
| As | 1 | 2.410 | 16.208 | 41.437 | 78.906 | 161 | 1.35 | 0.34 |
| As | 1 | 2.374 | 16.396 | 41.572 | 78.977 | 170 | 1.42 | 0.36 |
| As | 1 | 2.392 | 16.361 | 41.524 | 78.952 | 167 | 1.40 | 0.36 |
| Se | 1 | 2.553 | 12.148 | 40.180 | 78.262 | 89 | 0.68 | 0.17 |
| Se | 1 | 2.552 | 12.150 | 40.182 | 78.263 | 89 | 0.68 | 0.17 |
| Se | 1 | 2.555 | 11.958 | 40.146 | 78.245 | 86 | 0.66 | 0.17 |
| Se | 1 | 2.568 | 11.916 | 40.130 | 78.237 | 85 | 0.65 | 0.16 |

### Limits

As a test, six supercells were drawn from the harmonic phonons' own distribution of displacements, with zero-point motion. This is the rms force that the harmonic constants miss in them, as a share of the whole, at the first of 100, 300 and 600 K where it passes 40%. A large share need not shift an element's mean frequency much.

| T (K) | All atoms of ordering F3-43 | Na | As | Se | Zn |
| --- | --- | --- | --- | --- | --- |
| 600 | 39% | 40% | 32% | 45% | 40% |

| T (K) | All atoms of ordering F3-9 | Na | Zn | As | Se |
| --- | --- | --- | --- | --- | --- |
| 600 | 39% | 40% | 40% | 32% | 44% |

| T (K) | All atoms of ordering F3-1 | Na | Zn | As | Se |
| --- | --- | --- | --- | --- | --- |
| 600 | 39% | 41% | 41% | 32% | 45% |

The motion is harmonic, so the peaks are symmetric. These values have no error bar of their own. For Se in ordering F3-43 45% of the rms force isn't harmonic at 600 K, so that element's motion is rough from there. For Se in ordering F3-9 44% of the rms force isn't harmonic at 600 K, so that element's motion is rough from there. For Se in ordering F3-1 45% of the rms force isn't harmonic at 600 K, so that element's motion is rough from there. No separate long-range electric term is added to the phonons, so the splitting of longitudinal from transverse optical modes is missing at Γ and rough near it.

## Optical properties of NaZn2AsSe in polymorph F3

Values are weighted means over 3 orderings of this polymorph, ordering F3-43 (P1) (58%), ordering F3-9 (P1) (19%) and ordering F3-1 (Cm) (18%), which together stand for 96% of its weight at 300 K. Each one's share includes the orderings that it stands for, which have no DFT of their own.

### Ordering F3-43 (P1)

#### Set-up

The cell has 60 atoms, and these vectors in Å, which fix the axes x, y and z and all fractional coordinates: a₁ = (7.0791, 0.0019, 0.0073); a₂ = (3.5357, 6.1327, 0.0042); a₃ = (2.3244, 0.0290, 29.1347). The ground state is that of r²SCAN+rVV10 in VASP, at 600 eV on a 4×4×1 mesh, with 624 valence electrons.

```
       N       E                     dE             d eps       ncg     rms          rms(c)
DAV:   1    -0.625896806976E+03   -0.62590E+03   -0.15731E+01 10605   0.215E+01    0.414E+00
DAV:   2    -0.625460590746E+03    0.43622E+00   -0.26917E+00 10320   0.204E+01    0.152E+00
DAV:   3    -0.625469318294E+03   -0.87275E-02   -0.64378E-01 11520   0.111E+01    0.676E-01
DAV:   4    -0.625462675235E+03    0.66431E-02   -0.11366E-01 11820   0.593E+00    0.279E-01
DAV:   5    -0.625463023372E+03   -0.34814E-03   -0.32992E-02 12105   0.148E+00    0.150E-01
DAV:   6    -0.625462402432E+03    0.62094E-03   -0.72005E-03  9615   0.120E+00    0.889E-02
DAV:   7    -0.625461412856E+03    0.98958E-03   -0.16497E-03 10545   0.543E-01    0.334E-02
DAV:   8    -0.625461102752E+03    0.31010E-03   -0.61913E-04  9195   0.325E-01    0.146E-02
DAV:   9    -0.625461044867E+03    0.57885E-04   -0.13865E-04  7020   0.105E-01    0.108E-02
DAV:  10    -0.625460997256E+03    0.47611E-04   -0.70369E-05  7320   0.890E-02    0.514E-03
DAV:  11    -0.625460961605E+03    0.35652E-04   -0.10958E-05  4740   0.474E-02    0.278E-03
DAV:  12    -0.625460958519E+03    0.30859E-05   -0.44257E-06  4695   0.231E-02
   1 F= -.62546096E+03 E0= -.62546096E+03  d E =-.445602E-25
```

Its density was then held while many empty bands were found on other meshes. ε₂ is the sum of the squared dipoles of all the vertical transitions at each energy, broadened by Gaussians of 0.1 eV, since tetrahedra need too much memory in so large a cell. This treats electrons and holes as independent, so it has no excitons, no local fields and no transitions that need a phonon. These are the optical run's main settings.

```
ENCUT = 600
NBANDS = 661
ISMEAR = 0
SIGMA = 0.1
METAGGA = R2SCAN
LUSE_VDW = True
BPARAM = 11.95
CPARAM = 0.0093
ICHARG = 11
LOPTICS = True
OMEGAMAX = 120
NEDOS = 12001
CSHIFT = 1e-06
```

#### Convergence

Both meshes are moved off Γ by half a step, along each axis that has more than one point. A point that lies right on a light band's edge gives that edge too much weight, and here the edge is at Γ.

On the 2×2×1 mesh VASP's real part begins with the static tensor:

```
  frequency dependent      REAL DIELECTRIC FUNCTION (independent particle, no local field effects) density-density
     E(ev)        X           Y           Z
    0.000000    7.559655    7.657321    6.917096
```

On the 3×3×1 mesh VASP's real part begins with the static tensor:

```
  frequency dependent      REAL DIELECTRIC FUNCTION (independent particle, no local field effects) density-density
     E(ev)        X           Y           Z
    0.000000    7.821570    8.187494    6.965594
```

| Mesh | Distinct points | Bands | Complete to (eV) | Least direct gap (eV) | ε₁(0) along x | Along y | Along z | Mean |
| --- | --- | --- | --- | --- | --- | --- | --- | --- |
| 2×2×1 | 2 | 720 | 24.63 | 2.383 | 7.559 | 7.656 | 6.915 | 7.377 |
| 3×3×1 | 5 | 720 | 24.07 | 1.710 | 7.820 | 8.185 | 6.964 | 7.656 |

A run is complete up to its top band's lowest level, measured from the valence top. VASP rounds the number of bands up to suit its processors, so two meshes can have unlike numbers. The finer mesh is the one used from here on. As a check, the static limit was also summed directly from the dipoles at the mesh's points, as ε = 1 + (8π e²/V) Σ w r²/ΔE, where r² is the squared dipole as a mean over x, y and z, with e² = 14.400 eV Å, V = 1264.55 Å³ and w each point's weight with its spins. That gives 7.656, against 7.658 from VASP. Up to 22 eV, where both runs are complete, this sum is 7.339 on the coarser mesh and 7.619 on the finer. The table shows how this sum and the oscillator strengths build up with the transitions' energy.

| Up to (eV) | ε₁(0) so far | Electrons' worth of strength |
| --- | --- | --- |
| 2 | 1.014 | 0.04 |
| 3 | 1.504 | 3.44 |
| 4 | 2.821 | 19.13 |
| 5 | 4.694 | 53.82 |
| 6 | 5.779 | 83.42 |
| 7 | 6.509 | 111.35 |
| 8 | 6.970 | 134.71 |
| 9 | 7.180 | 148.43 |
| 10 | 7.305 | 158.77 |
| 12 | 7.452 | 174.73 |
| 14 | 7.518 | 184.84 |
| 16 | 7.557 | 192.83 |
| 18 | 7.585 | 200.19 |
| 20 | 7.604 | 206.48 |
| 22 | 7.619 | 212.41 |
| 24 | 7.628 | 216.83 |
| 26 | 7.635 | 220.90 |
| 28 | 7.641 | 224.34 |
| 30 | 7.645 | 227.63 |
| all | 7.656 | 244.61 |

A complete set of bands would give about the cell's 624 electrons, so 379 are missing, all in transitions above 24.07 eV. One electron's strength at the energy ΔE adds (4π e² ħ²/mV)/ΔE² = 1.09 eV²/ΔE² to the static permittivity. So the permittivity here is too low, by at most 379 × 1.09/24.07² = 0.71, and by less as far as those transitions lie higher.

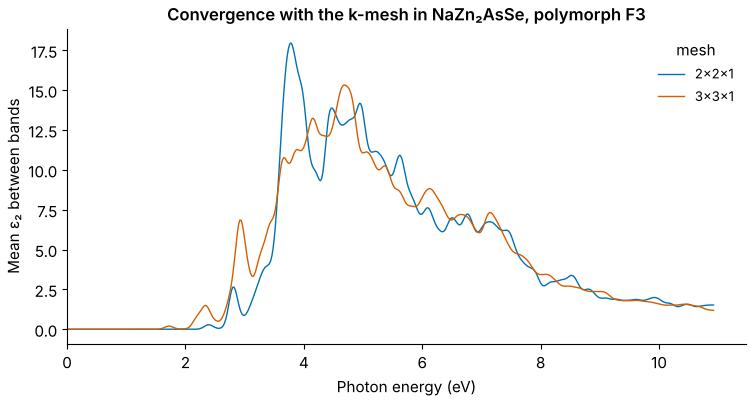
Ordering F3-43 (P1). The mean ε₂ of transitions between bands on each k-mesh, as calculated, with no shift and no further smoothing.

#### The gap

The band edges were sought on the finer mesh and in a further run at the held density, at Γ and at the band edges' own points. These are VASP's levels in eV round the gap, where the edges and the least direct gap lie.

```
 k-point     2 :       0.0000    0.0000    0.0000
  band No.  band energies     occupation
    311       2.9353      2.00000
    312       2.9401      2.00000
    313       3.8778      0.00000
    314       4.0631      0.00000
```

So r²SCAN+rVV10 has the valence top at Γ and the conduction bottom at Γ, and its gap is 3.8778 − 2.9401 = 0.938 eV. The least direct gap is 0.938 eV, at Γ.

A semilocal functional tends to make gaps too narrow, so the levels were calculated again in the hybrid HSE06. A gap needs fewer k-points than a spectrum does. It was run at 500 eV on a 2×2×1 mesh, with the band edges' own points added at no weight where the mesh lacks them. r²SCAN was run first with the same settings and no rVV10, to give the starting orbitals and a gap to compare with.

```
 k-point     1 :       0.0000    0.0000    0.0000
  band No.  band energies     occupation
    311       2.9593      2.00000
    312       2.9640      2.00000
    313       3.9254      0.00000
    314       4.0954      0.00000
```

Its gap is 3.9254 − 2.9640 = 0.961 eV, and its least direct gap among these few points 0.961 eV. The hybrid then took these settings and cycles.

```
ENCUT = 500
NBANDS = 345
GGA = PE
LHFCALC = True
HFSCREEN = 0.20787
PRECFOCK = Fast
```

```
       N       E                     dE             d eps       ncg     rms          rms(c)
DAV:   1    -0.206932209470E+03   -0.20693E+03   -0.19438E+01  4200   0.340E+01    0.653E+00
DAV:   2    -0.207192593330E+03   -0.26038E+00   -0.29889E+00  4380   0.634E+00    0.534E+00
DAV:   3    -0.207147861251E+03    0.44732E-01   -0.14068E-01  3870   0.294E+00    0.395E+00
DAV:   4    -0.207129545672E+03    0.18316E-01   -0.41703E-02  3630   0.141E+00    0.280E+00
DAV:   5    -0.207121294852E+03    0.82508E-02   -0.80614E-03  2550   0.493E-01    0.201E+00
DAV:   6    -0.207116662962E+03    0.46319E-02   -0.30965E-03  2025   0.244E-01    0.145E+00
DAV:   7    -0.207114014099E+03    0.26489E-02   -0.13373E-03  1695   0.218E-01    0.107E+00
DAV:   8    -0.207112552141E+03    0.14620E-02   -0.12512E-03  1575   0.218E-01    0.773E-01
DAV:   9    -0.207111773306E+03    0.77883E-03   -0.10962E-03  1560   0.188E-01    0.561E-01
DAV:  10    -0.207111371367E+03    0.40194E-03   -0.92795E-04  1560   0.194E-01
   1 F= -.20711137E+03 E0= -.20711137E+03  d E =-.130229E-26
```

These are its levels at every point that was run.

```
 k-point     1 :       0.0000    0.0000    0.0000
  band No.  band energies     occupation
    311       2.6955      2.00000
    312       2.7007      2.00000
    313       4.0675      0.00000
    314       4.3517      0.00000
 k-point     2 :       0.5000    0.0000    0.0000
  band No.  band energies     occupation
    311       1.6361      2.00000
    312       1.8378      2.00000
    313       4.7638      0.00000
    314       4.9480      0.00000
 k-point     3 :       0.0000    0.5000    0.0000
  band No.  band energies     occupation
    311       1.6381      2.00000
    312       1.8364      2.00000
    313       4.8386      0.00000
    314       4.8771      0.00000
 k-point     4 :       0.5000    0.5000    0.0000
  band No.  band energies     occupation
    311       1.6675      2.00000
    312       1.7226      2.00000
    313       4.7686      0.00000
    314       4.9439      0.00000
```

The valence top lies at Γ and the conduction bottom at Γ, so the gap is 4.0675 − 2.7007 = 1.367 eV. Among these points the least direct gap is 1.367 eV, at Γ. At the same settings the hybrid thus changes the gap by +0.405 eV. Those settings, with no rVV10, a lower cutoff and fewer points, take the gap from r²SCAN+rVV10's 0.938 to 0.961 eV, which no error bar here covers. Against the gap of the spectrum's own bands, HSE06's lies 1.3668 − 0.9377 = 0.4291 eV higher. Moving all their empty levels up by that puts their least direct gap at 0.938 + 0.429 = 1.37 eV.

For an error bar both were run again on a 1×1×1 mesh. First r²SCAN, then HSE06:

```
 k-point     1 :       0.0000    0.0000    0.0000
  band No.  band energies     occupation
    311       3.0134      2.00000
    312       3.0174      2.00000
    313       3.9253      0.00000
    314       4.0763      0.00000
```

```
 k-point     1 :       0.0000    0.0000    0.0000
  band No.  band energies     occupation
    311       2.5986      2.00000
    312       2.6035      2.00000
    313       4.1253      0.00000
    314       4.4175      0.00000
```

Here the gaps are 3.9253 − 3.0174 = 0.908 eV and 4.1253 − 2.6035 = 1.522 eV, so the hybrid's change is +0.614 eV. HSE06's gaps on the two meshes differ by |1.3668 − 1.5218| = 0.1550 eV.

Heavy atoms' orbitals make up part of the band edges, so r²SCAN was also run with spinors and spin–orbit coupling, self-consistently on a 2×2×1 mesh with the band edges' own points added. Without the coupling it gave edges that are already printed above. These are the edges with it, where each level holds one electron.

```
 k-point     1 :       0.0000    0.0000    0.0000
  band No.  band energies     occupation
    621       3.0421      1.00000
    622       3.0421      1.00000
    623       3.0483      1.00000
    624       3.0483      1.00000
    625       3.9259      0.00000
    626       3.9259      0.00000
    627       4.0955      0.00000
    628       4.0955      0.00000
```

The gap goes from 3.9254 − 2.9640 = 0.961 eV to 3.9259 − 3.0483 = 0.878 eV, a change of -0.084 eV. Added to HSE06's gap, that gives 1.28 eV. The spectrum below leaves the coupling out.

#### Which transitions are allowed

A transition's oscillator strength along an axis is f = ΔE |r|² / (ħ²/2m), with r the dipole between its two states, read from VASP's file WAVEDER. It is added up over degenerate levels, for one spin. ħ²/2m is 3.810 eV Å². Here and below, physical constants are CODATA's. V1 is the highest filled band and C1 the lowest empty one. Here a transition counts as allowed if f reaches 0.05 along some axis, as forbidden if it stays under 0.001, and as weak in between. These are the lowest at the points of the further run, among those from at most the 11 highest filled bands to at most the 7 lowest empty ones, with r²SCAN+rVV10's own energies.

At (0.167, 0.167, 0):

| ΔE (eV) | From | To | r² along x, y, z (Å²) | f along x | f along y | f along z | Kind |
| --- | --- | --- | --- | --- | --- | --- | --- |
| 1.711 | V1 (As p 64%, Zn p 17% and Zn d 13%) | C1 (Zn s 43%, Se s 21% and Se p 15%) | 0.1183, 0.3588, 0.0122 | 0.0531 | 0.1611 | 0.0055 | allowed |
| 1.721 | V2 (As p 65%, Zn p 17% and Zn d 13%) | C1 (Zn s 43%, Se s 21% and Se p 15%) | 0.0085, 0.0254, 0.0007 | 0.0038 | 0.0115 | 0.0003 | weak |
| 1.797 | V3 (As p 66%, Zn p 16% and Zn d 13%) | C1 (Zn s 43%, Se s 21% and Se p 15%) | 0.0028, 0.0072, 0.0075 | 0.0013 | 0.0034 | 0.0035 | weak |
| 1.957 | V1 (As p 64%, Zn p 17% and Zn d 13%) | C2 (Zn s 55% and Se s 10%) | 0.0036, 0.0067, 0.0010 | 0.0018 | 0.0035 | 0.0005 | weak |
| 1.967 | V2 (As p 65%, Zn p 17% and Zn d 13%) | C2 (Zn s 55% and Se s 10%) | 0.0089, 0.0252, 0.0010 | 0.0046 | 0.0130 | 0.0005 | weak |
| 2.043 | V3 (As p 66%, Zn p 16% and Zn d 13%) | C2 (Zn s 55% and Se s 10%) | 0.0004, 0.0006, 0.0019 | 0.0002 | 0.0003 | 0.0010 | weak |
| 2.181 | V1 (As p 64%, Zn p 17% and Zn d 13%) | C3 (Zn s 37%, Se s 19% and Se p 13%) | 0.2884, 0.8655, 0.0150 | 0.1651 | 0.4954 | 0.0086 | allowed |
| 2.191 | V2 (As p 65%, Zn p 17% and Zn d 13%) | C3 (Zn s 37%, Se s 19% and Se p 13%) | 0.0139, 0.0331, 0.0018 | 0.0080 | 0.0190 | 0.0010 | weak |
| 2.203 | V4 (As p 50%, Se p 26% and Zn d 12%) | C1 (Zn s 43%, Se s 21% and Se p 15%) | 0.0668, 0.1748, 0.0122 | 0.0386 | 0.1010 | 0.0070 | allowed |
| 2.267 | V3 (As p 66%, Zn p 16% and Zn d 13%) | C3 (Zn s 37%, Se s 19% and Se p 13%) | 0.0913, 0.2543, 0.0016 | 0.0543 | 0.1513 | 0.0009 | allowed |
| 2.282 | V5 (As p 43%, Se p 22%, Zn s 11% and Zn d 11%) | C1 (Zn s 43%, Se s 21% and Se p 15%) | 0.0058, 0.0508, 0.3882 | 0.0035 | 0.0305 | 0.2325 | allowed |
| 2.341 | V6 (As p 47%, Se p 24% and Zn d 11%) | C1 (Zn s 43%, Se s 21% and Se p 15%) | 0.0136, 0.0039, 2.4618 | 0.0084 | 0.0024 | 1.5130 | allowed |

At Γ:

| ΔE (eV) | From | To | r² along x, y, z (Å²) | f along x | f along y | f along z | Kind |
| --- | --- | --- | --- | --- | --- | --- | --- |
| 0.938 | V1 (As p 66%, Zn p 16% and Zn d 14%) | C1 (Zn s 52% and Se s 26%) | 2.8581, 0.8199, 0.0000 | 0.7034 | 0.2018 | 0.0000 | allowed |
| 0.943 | V2 (As p 66%, Zn p 16% and Zn d 14%) | C1 (Zn s 52% and Se s 26%) | 0.7679, 2.7750, 0.0000 | 0.1900 | 0.6865 | 0.0000 | allowed |
| 0.948 | V3 (As p 66%, Zn p 16% and Zn d 14%) | C1 (Zn s 52% and Se s 26%) | 0.4676, 0.1902, 0.0000 | 0.1163 | 0.0473 | 0.0000 | allowed |
| 0.951 | V4 (As p 66%, Zn p 16% and Zn d 14%) | C1 (Zn s 52% and Se s 26%) | 0.1997, 0.4026, 0.0000 | 0.0498 | 0.1005 | 0.0000 | allowed |
| 1.026 | V5 (As p 68%, Zn p 14% and Zn d 14%) | C1 (Zn s 52% and Se s 26%) | 0.0134, 0.0006, 0.0000 | 0.0036 | 0.0002 | 0.0000 | weak |
| 1.030 | V6 (As p 68%, Zn p 14% and Zn d 14%) | C1 (Zn s 52% and Se s 26%) | 0.0015, 0.0139, 0.0000 | 0.0004 | 0.0037 | 0.0000 | weak |
| 1.123 | V1 (As p 66%, Zn p 16% and Zn d 14%) | C2 (Zn s 66% and Se s 13%) | 0.0225, 0.0067, 0.0000 | 0.0066 | 0.0020 | 0.0000 | weak |
| 1.128 | V2 (As p 66%, Zn p 16% and Zn d 14%) | C2 (Zn s 66% and Se s 13%) | 0.0048, 0.0203, 0.0001 | 0.0014 | 0.0060 | 0.0000 | weak |
| 1.133 | V3 (As p 66%, Zn p 16% and Zn d 14%) | C2 (Zn s 66% and Se s 13%) | 0.1966, 0.0904, 0.0000 | 0.0585 | 0.0269 | 0.0000 | allowed |
| 1.136 | V4 (As p 66%, Zn p 16% and Zn d 14%) | C2 (Zn s 66% and Se s 13%) | 0.0904, 0.1923, 0.0000 | 0.0270 | 0.0573 | 0.0000 | allowed |
| 1.211 | V5 (As p 68%, Zn p 14% and Zn d 14%) | C2 (Zn s 66% and Se s 13%) | 0.0452, 0.0050, 0.0000 | 0.0144 | 0.0016 | 0.0000 | weak |
| 1.216 | V6 (As p 68%, Zn p 14% and Zn d 14%) | C2 (Zn s 66% and Se s 13%) | 0.0015, 0.0353, 0.0000 | 0.0005 | 0.0113 | 0.0000 | weak |

The lowest transition, at Γ, goes from As p 66%, Zn p 16% and Zn d 14% to Zn s 52% and Se s 26%. It is allowed, with f = 0.703 along x.

#### The spectrum

These are rows of VASP's imaginary part, every 0.1 eV and then every 0.5, on the 3×3×1 mesh, from just under the gap, before any shift.

```
  frequency dependent IMAGINARY DIELECTRIC FUNCTION (independent particle, no local field effects) density-density
     E(ev)      X         Y         Z
    0.700000    0.000000    0.000000    0.000000
    0.800000    0.000000    0.000000    0.000000
    0.900000    0.000000    0.000000    0.000000
    1.000000    0.000000    0.000000    0.000000
    1.100000    0.000000    0.000000    0.000000
    1.200000    0.000000    0.000000    0.000000
    1.300000    0.000000    0.000000    0.000000
    1.400000    0.000009    0.000028    0.000001
    1.500000    0.001677    0.005084    0.000173
    1.600000    0.041740    0.126493    0.004441
    1.700000    0.142221    0.430461    0.017726
    1.800000    0.069033    0.207198    0.015226
    1.900000    0.014692    0.039282    0.005145
    2.000000    0.027071    0.074712    0.004969
    2.100000    0.212565    0.622004    0.041511
    2.200000    0.479196    1.393926    0.676787
    2.300000    0.281563    0.749477    3.200006
    2.400000    0.298583    0.580887    2.793691
    2.500000    0.516312    0.767429    0.474384
    2.600000    0.558942    1.125600    0.202740
    2.700000    1.101459    2.703649    0.958778
    2.800000    2.310596    5.600400    2.820532
    2.900000    4.555939   11.565722    3.411261
    3.000000    4.643342   10.402841    1.598684
    3.100000    3.293901    6.091836    1.295892
    3.200000    3.482658    5.904431    2.692995
    3.300000    4.102672    6.570863    4.555583
    3.400000    6.671230    7.199168    4.693422
    3.500000    9.658476    6.756987    5.121232
    3.600000   13.708012    8.766852    7.347030
    3.700000   12.851547   10.817918    7.869971
    3.800000   12.885500   10.299255    8.817748
    3.900000   13.300612    9.731830   11.118582
    4.000000   11.576485   10.208303   12.469106
    4.100000   13.460365   13.463149   11.183694
    4.200000   15.162527   13.767663   10.128371
    4.300000   13.871321   12.088521   10.642190
    4.400000   13.261002   13.220980    9.786665
    4.500000   14.091163   15.427171    9.525010
    4.600000   17.759596   17.332687    9.005282
    4.700000   18.128874   18.968995    8.591463
    4.800000   15.080205   20.350868    8.674363
    4.900000   12.856936   15.452457    8.591954
    5.000000   11.298449   12.447970    9.453899
    5.100000   10.104048   11.604922   11.474230
    5.200000    9.418106   10.247940   11.472169
    5.300000   10.935996   10.010343    9.063200
    5.400000   11.717244    9.455782    9.192891
    5.500000   10.809197    8.031098    8.651995
    5.600000   10.449661    7.330918    8.360037
    5.700000    9.028080    6.681365    8.424271
    5.800000    8.323470    6.607454    8.340554
    5.900000    8.263822    6.973987    7.907076
    6.000000    8.708840    8.104409    7.983911
    6.100000    8.978853    8.499718    8.970755
    6.200000    8.384908    8.675385    8.700073
    6.300000    7.549163    7.855431    8.517951
    6.400000    6.622492    6.865828    8.360827
    6.500000    6.167954    6.313478    8.156689
    6.600000    6.332398    6.721386    8.299943
    6.700000    6.241527    6.670323    8.589603
    6.800000    5.816566    6.421968    8.436759
    6.900000    5.379719    6.134416    7.276631
    7.000000    5.341678    6.306562    6.772970
    7.100000    6.196610    7.779957    7.362417
    7.200000    6.019826    7.333145    8.095196
    7.300000    5.441370    6.336471    7.855799
    7.400000    5.256049    5.110207    6.799562
    7.500000    4.648281    4.559307    5.839335
    7.600000    4.132772    4.768961    5.335669
    7.700000    4.081401    4.919399    4.759905
    7.800000    3.882875    4.416548    4.316608
    7.900000    3.410228    3.507506    4.027430
    8.000000    3.243365    3.187128    3.889161
    8.100000    3.447933    3.267143    3.600215
    8.200000    3.596741    2.923590    3.196227
    8.300000    3.209513    2.639911    2.825261
    8.400000    2.888295    2.520786    2.717215
    8.500000    2.728394    2.432990    2.939247
    8.600000    2.602969    2.423458    2.868452
    8.700000    2.365402    2.305325    2.900719
    8.800000    2.309054    2.090976    2.790788
    8.900000    2.433283    2.086502    2.604907
    9.000000    2.377180    2.151576    2.540520
    9.100000    2.342827    2.303023    2.216671
    9.200000    2.042138    2.205756    1.795619
    9.300000    1.791292    1.962644    1.765729
    9.400000    1.807162    1.742613    1.821803
    9.500000    1.855694    1.724394    1.795564
    9.600000    1.761559    1.733765    1.945739
    9.700000    1.725658    1.639575    1.981760
    9.800000    1.710432    1.559173    1.930266
    9.900000    1.586416    1.489650    1.923087
   10.000000    1.489976    1.413845    1.847226
   10.100000    1.436168    1.422303    1.685434
   10.200000    1.484413    1.450439    1.619428
   10.300000    1.406929    1.401013    1.752607
   10.400000    1.458520    1.412344    1.829203
   10.500000    1.473507    1.437634    1.729452
   10.600000    1.427219    1.404661    1.621038
   10.700000    1.297127    1.308910    1.592496
   10.800000    1.137005    1.184168    1.428195
   10.900000    1.075870    1.106976    1.387486
   11.000000    1.060288    1.057827    1.492868
   11.500000    1.024574    1.001285    1.301103
   12.000000    0.754140    0.794730    0.920961
   12.500000    0.640655    0.684234    0.758150
   13.000000    0.645211    0.665898    0.766574
   13.500000    0.587694    0.506804    0.726450
   14.000000    0.494278    0.480128    0.623888
   14.500000    0.462767    0.455369    0.563882
   15.000000    0.458727    0.457448    0.521888
   15.500000    0.423792    0.413003    0.428000
   16.000000    0.386273    0.388933    0.448906
   16.500000    0.379444    0.381498    0.404887
   17.000000    0.360381    0.354060    0.430934
   17.500000    0.311374    0.318370    0.384000
   18.000000    0.305386    0.311472    0.336233
   18.500000    0.319841    0.327438    0.297810
   19.000000    0.292315    0.314875    0.329650
   19.500000    0.245436    0.227665    0.266934
   20.000000    0.223235    0.214191    0.263251
   20.500000    0.228180    0.244144    0.303420
   21.000000    0.230382    0.253342    0.287151
   21.500000    0.217811    0.225715    0.237294
   22.000000    0.195921    0.184377    0.237889
   22.500000    0.175112    0.168257    0.180672
   23.000000    0.174973    0.167606    0.174434
   23.500000    0.143036    0.145426    0.150399
   24.000000    0.145850    0.153483    0.149770
```

Every transition under 30 eV was moved up by the 0.429 eV that brings the gap to HSE06's, with its dipole kept, and ε₁ was found again. That takes the mean static permittivity from 7.66 to 7.11, with principal values from 6.49 to 7.73.

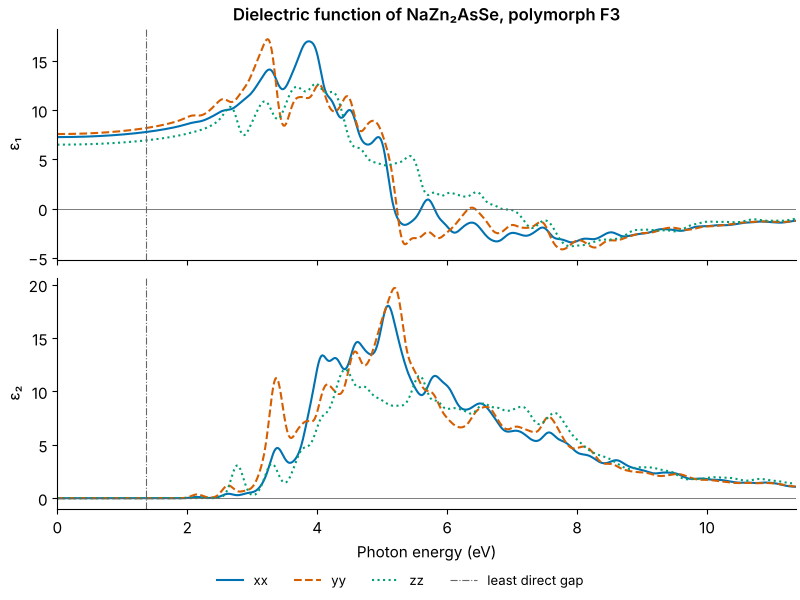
Ordering F3-43 (P1). The real (top) and imaginary (bottom) diagonal parts of the dielectric tensor from independent transitions in r²SCAN+rVV10, moved up by 0.43 eV to HSE06's gap, smoothed by 0.05 eV.

The table gives the tensor that results, in the axes above, each value as a mean over 0.02 eV. The complex index is n + ik = √ε, the absorption coefficient is α = 4πk/λ, and the reflectance face on is |(√ε − 1)/(√ε + 1)|². In the table n, k and α are those of the mean of the tensor's diagonal, and R is the mean over its three principal polarisations.

| Energy (eV) | ε₁ xx | ε₁ yy | ε₁ zz | ε₁ xy | ε₁ xz | ε₁ yz | ε₂ xx | ε₂ yy | ε₂ zz | ε₂ xy | ε₂ xz | ε₂ yz | n | k | α (1/µm) | R (%) |
| --- | --- | --- | --- | --- | --- | --- | --- | --- | --- | --- | --- | --- | --- | --- | --- | --- |
| 0.0 | 7.26 | 7.57 | 6.49 | -0.27 | 0.01 | 0.00 | 0.00 | 0.00 | 0.00 | 0.00 | 0.00 | 0.00 | 2.666 | 0.000 | 0.00 | 20.6 |
| 0.4 | 7.30 | 7.62 | 6.52 | -0.28 | 0.01 | 0.00 | 0.00 | 0.00 | 0.00 | 0.00 | 0.00 | 0.00 | 2.673 | 0.000 | 0.00 | 20.7 |
| 0.5 | 7.32 | 7.64 | 6.54 | -0.28 | 0.01 | 0.00 | 0.00 | 0.00 | 0.00 | 0.00 | 0.00 | 0.00 | 2.678 | 0.000 | 0.00 | 20.8 |
| 0.6 | 7.35 | 7.67 | 6.57 | -0.28 | 0.01 | 0.00 | 0.00 | 0.00 | 0.00 | 0.00 | 0.00 | 0.00 | 2.683 | 0.000 | 0.00 | 20.8 |
| 0.7 | 7.38 | 7.71 | 6.60 | -0.29 | 0.01 | 0.00 | 0.00 | 0.00 | 0.00 | 0.00 | 0.00 | 0.00 | 2.689 | 0.000 | 0.00 | 20.9 |
| 0.8 | 7.42 | 7.76 | 6.63 | -0.29 | 0.01 | 0.00 | 0.00 | 0.00 | 0.00 | 0.00 | 0.00 | 0.00 | 2.696 | 0.000 | 0.00 | 21.0 |
| 0.9 | 7.47 | 7.81 | 6.67 | -0.30 | 0.01 | 0.00 | 0.00 | 0.00 | 0.00 | 0.00 | 0.00 | 0.00 | 2.705 | 0.000 | 0.00 | 21.1 |
| 1.0 | 7.52 | 7.88 | 6.71 | -0.31 | 0.01 | 0.00 | 0.00 | 0.00 | 0.00 | 0.00 | 0.00 | 0.00 | 2.715 | 0.000 | 0.00 | 21.3 |
| 1.1 | 7.58 | 7.95 | 6.76 | -0.32 | 0.01 | 0.00 | 0.00 | 0.00 | 0.00 | 0.00 | 0.00 | 0.00 | 2.726 | 0.000 | 0.00 | 21.4 |
| 1.2 | 7.65 | 8.02 | 6.82 | -0.33 | 0.01 | -0.01 | 0.00 | 0.00 | 0.00 | 0.00 | 0.00 | 0.00 | 2.738 | 0.000 | 0.00 | 21.6 |
| 1.3 | 7.72 | 8.11 | 6.88 | -0.34 | 0.01 | -0.01 | 0.00 | 0.00 | 0.00 | 0.00 | 0.00 | 0.00 | 2.752 | 0.000 | 0.00 | 21.8 |
| 1.4 | 7.80 | 8.21 | 6.95 | -0.36 | 0.01 | -0.01 | 0.00 | 0.00 | 0.00 | 0.00 | 0.00 | 0.00 | 2.767 | 0.000 | 0.00 | 22.0 |
| 1.5 | 7.90 | 8.33 | 7.03 | -0.38 | 0.01 | -0.01 | 0.00 | 0.00 | 0.00 | 0.00 | 0.00 | 0.00 | 2.784 | 0.000 | 0.00 | 22.2 |
| 1.6 | 8.00 | 8.46 | 7.12 | -0.40 | 0.02 | -0.01 | 0.00 | 0.00 | 0.00 | 0.00 | 0.00 | 0.00 | 2.803 | 0.000 | 0.00 | 22.4 |
| 1.7 | 8.12 | 8.60 | 7.22 | -0.43 | 0.02 | -0.01 | 0.00 | 0.00 | 0.00 | 0.00 | 0.00 | 0.00 | 2.825 | 0.000 | 0.00 | 22.7 |
| 1.8 | 8.25 | 8.78 | 7.33 | -0.46 | 0.02 | -0.01 | 0.00 | 0.00 | 0.00 | 0.00 | 0.00 | 0.00 | 2.849 | 0.000 | 0.00 | 23.0 |
| 1.9 | 8.40 | 8.99 | 7.46 | -0.51 | 0.02 | -0.02 | 0.00 | 0.00 | 0.00 | 0.00 | 0.00 | 0.00 | 2.878 | 0.000 | 0.00 | 23.4 |
| 2.0 | 8.59 | 9.29 | 7.61 | -0.61 | 0.04 | -0.04 | 0.02 | 0.05 | 0.00 | -0.03 | 0.01 | -0.01 | 2.915 | 0.004 | 0.08 | 23.8 |
| 2.1 | 8.77 | 9.52 | 7.78 | -0.65 | 0.04 | -0.04 | 0.11 | 0.34 | 0.01 | -0.20 | 0.03 | -0.06 | 2.947 | 0.026 | 0.56 | 24.3 |
| 2.2 | 8.84 | 9.39 | 7.96 | -0.49 | 0.00 | 0.03 | 0.11 | 0.34 | 0.02 | -0.20 | 0.03 | -0.05 | 2.955 | 0.027 | 0.60 | 24.4 |
| 2.3 | 9.08 | 9.73 | 8.20 | -0.57 | 0.01 | 0.03 | 0.02 | 0.07 | 0.01 | -0.04 | 0.00 | 0.00 | 3.000 | 0.005 | 0.13 | 24.9 |
| 2.4 | 9.40 | 10.29 | 8.53 | -0.77 | 0.04 | -0.01 | 0.02 | 0.05 | 0.00 | -0.03 | 0.00 | 0.01 | 3.067 | 0.004 | 0.10 | 25.7 |
| 2.5 | 9.82 | 11.06 | 9.03 | -1.08 | 0.07 | -0.05 | 0.13 | 0.37 | 0.02 | -0.21 | 0.03 | -0.04 | 3.158 | 0.027 | 0.68 | 26.8 |
| 2.6 | 10.03 | 11.11 | 10.01 | -0.94 | 0.04 | 0.08 | 0.45 | 1.32 | 0.35 | -0.76 | 0.10 | -0.12 | 3.224 | 0.110 | 2.89 | 27.8 |
| 2.7 | 10.10 | 10.66 | 10.61 | -0.49 | 0.01 | 0.12 | 0.35 | 0.97 | 2.41 | -0.54 | 0.10 | 0.09 | 3.239 | 0.192 | 5.25 | 28.1 |
| 2.8 | 10.67 | 11.53 | 7.88 | -0.77 | -0.10 | -0.05 | 0.25 | 0.54 | 3.41 | -0.26 | 0.12 | 0.05 | 3.174 | 0.221 | 6.26 | 27.7 |
| 2.9 | 11.20 | 12.41 | 7.30 | -1.04 | -0.10 | -0.01 | 0.47 | 0.74 | 0.94 | -0.25 | -0.02 | -0.01 | 3.212 | 0.112 | 3.29 | 27.2 |
| 3.0 | 11.77 | 13.71 | 8.85 | -1.67 | -0.04 | 0.02 | 0.52 | 0.88 | 0.17 | -0.30 | -0.01 | -0.03 | 3.383 | 0.078 | 2.36 | 29.2 |
| 3.1 | 12.80 | 15.44 | 10.29 | -2.31 | -0.09 | 0.14 | 0.87 | 2.15 | 0.54 | -1.10 | -0.04 | 0.05 | 3.587 | 0.166 | 5.20 | 31.5 |
| 3.2 | 13.85 | 17.11 | 11.16 | -2.85 | 0.03 | -0.05 | 1.80 | 4.25 | 2.15 | -2.14 | -0.14 | 0.30 | 3.765 | 0.363 | 11.77 | 33.6 |
| 3.3 | 14.34 | 17.08 | 9.90 | -2.41 | 0.12 | -0.32 | 3.92 | 10.02 | 3.61 | -5.32 | -0.03 | 0.11 | 3.790 | 0.772 | 25.81 | 35.1 |
| 3.4 | 12.42 | 10.04 | 8.75 | 2.05 | 0.11 | -0.32 | 5.03 | 11.80 | 2.25 | -5.91 | 0.04 | -0.12 | 3.362 | 0.946 | 32.60 | 34.1 |
| 3.5 | 11.98 | 7.81 | 10.31 | 3.59 | 0.13 | -0.25 | 3.59 | 7.05 | 1.21 | -3.01 | 0.11 | -0.29 | 3.226 | 0.612 | 21.71 | 31.7 |
| 3.6 | 13.52 | 10.45 | 12.04 | 2.66 | 0.00 | -0.06 | 3.20 | 5.18 | 2.12 | -1.79 | 0.33 | -0.54 | 3.501 | 0.500 | 18.24 | 32.3 |
| 3.7 | 15.06 | 11.33 | 12.52 | 3.23 | -0.41 | 0.54 | 3.86 | 6.59 | 3.96 | -2.28 | 0.12 | -0.29 | 3.660 | 0.656 | 24.62 | 34.6 |
| 3.8 | 16.95 | 11.40 | 11.75 | 4.46 | -0.10 | -0.03 | 5.93 | 7.19 | 4.88 | -1.14 | -0.29 | 0.26 | 3.743 | 0.801 | 30.87 | 35.5 |
| 3.9 | 16.97 | 11.03 | 12.24 | 4.98 | 0.05 | 0.01 | 8.86 | 7.08 | 4.86 | 0.69 | -0.04 | -0.55 | 3.776 | 0.918 | 36.28 | 35.7 |
| 4.0 | 16.22 | 12.89 | 12.92 | 4.18 | 0.06 | 0.65 | 12.41 | 7.76 | 6.74 | 3.40 | -0.10 | -0.03 | 3.915 | 1.146 | 46.45 | 37.6 |
| 4.1 | 11.95 | 12.02 | 11.67 | 0.99 | 0.16 | 0.18 | 13.67 | 10.69 | 7.91 | 3.95 | 0.09 | 0.25 | 3.736 | 1.440 | 59.82 | 38.7 |
| 4.2 | 11.37 | 9.92 | 11.89 | 0.12 | -0.06 | 0.21 | 12.54 | 10.55 | 8.30 | 2.88 | 0.15 | 0.19 | 3.625 | 1.443 | 61.43 | 38.2 |
| 4.3 | 9.66 | 9.77 | 11.66 | -0.91 | -0.10 | -0.20 | 13.46 | 9.80 | 10.47 | 2.34 | 0.03 | 0.27 | 3.582 | 1.570 | 68.42 | 39.0 |
| 4.4 | 9.05 | 11.05 | 9.41 | -1.10 | 0.05 | -0.07 | 11.77 | 9.72 | 12.27 | 1.31 | -0.04 | -0.49 | 3.521 | 1.599 | 71.30 | 39.0 |
| 4.5 | 10.47 | 11.69 | 6.67 | -0.71 | -0.03 | 0.91 | 12.73 | 12.64 | 11.72 | 0.57 | 0.27 | -0.07 | 3.555 | 1.739 | 79.31 | 40.4 |
| 4.6 | 8.53 | 8.42 | 6.16 | -0.16 | -0.30 | 0.33 | 15.07 | 14.22 | 10.24 | 1.19 | 0.04 | 1.04 | 3.389 | 1.945 | 90.66 | 40.8 |
| 4.7 | 6.64 | 7.70 | 6.00 | -1.21 | -0.18 | -0.65 | 14.05 | 12.14 | 10.60 | 1.59 | -0.08 | 0.48 | 3.225 | 1.902 | 90.61 | 39.9 |
| 4.8 | 6.37 | 8.87 | 4.77 | -2.20 | -0.29 | -0.30 | 13.46 | 12.82 | 10.06 | 0.93 | -0.17 | -0.05 | 3.201 | 1.892 | 92.04 | 40.0 |
| 4.9 | 7.17 | 9.00 | 4.71 | -2.67 | -0.04 | -0.28 | 13.54 | 14.62 | 9.45 | -0.68 | -0.45 | 0.02 | 3.263 | 1.920 | 95.37 | 40.2 |
| 5.0 | 7.32 | 7.67 | 4.42 | -1.36 | 0.32 | -0.21 | 16.48 | 16.90 | 9.18 | -1.89 | -0.30 | -0.21 | 3.322 | 2.136 | 108.24 | 42.1 |
| 5.1 | 2.80 | 5.58 | 4.38 | -0.74 | 0.29 | 0.01 | 18.68 | 18.51 | 8.73 | -1.48 | 0.08 | -0.17 | 3.173 | 2.412 | 124.66 | 44.2 |
| 5.2 | -0.68 | 1.57 | 4.62 | -0.82 | 0.06 | 0.00 | 16.06 | 20.36 | 8.65 | -2.45 | 0.05 | -0.11 | 2.913 | 2.579 | 135.91 | 45.7 |
| 5.3 | -1.68 | -3.86 | 4.69 | 1.49 | 0.19 | 0.07 | 13.65 | 17.13 | 8.63 | -3.02 | 0.04 | -0.21 | 2.536 | 2.591 | 139.17 | 46.1 |
| 5.4 | -1.59 | -3.30 | 5.40 | 2.48 | 0.04 | 0.34 | 11.59 | 12.85 | 9.03 | -0.94 | 0.22 | -0.06 | 2.380 | 2.344 | 128.28 | 44.7 |
| 5.5 | -1.11 | -2.98 | 5.16 | 1.64 | -0.08 | 0.18 | 10.39 | 12.04 | 10.91 | -0.07 | 0.07 | 0.27 | 2.395 | 2.320 | 129.32 | 44.9 |
| 5.6 | -0.05 | -2.93 | 2.57 | 1.39 | 0.00 | -0.04 | 9.39 | 10.48 | 11.80 | -0.35 | 0.01 | 0.32 | 2.283 | 2.313 | 131.26 | 44.2 |
| 5.7 | 1.28 | -2.18 | 1.05 | 2.19 | 0.03 | -0.34 | 10.39 | 9.98 | 9.66 | -0.26 | 0.10 | 0.02 | 2.243 | 2.231 | 128.92 | 42.8 |
| 5.8 | 0.02 | -2.86 | 1.89 | 2.68 | -0.05 | 0.01 | 11.73 | 9.87 | 9.12 | 1.15 | 0.04 | -0.16 | 2.228 | 2.298 | 135.09 | 44.6 |
| 5.9 | -1.23 | -3.05 | 1.11 | 1.58 | 0.06 | 0.02 | 10.99 | 8.31 | 8.90 | 2.49 | 0.11 | 0.00 | 2.050 | 2.293 | 137.11 | 45.5 |
| 6.0 | -1.77 | -2.40 | 1.66 | 0.20 | -0.10 | -0.04 | 10.63 | 7.50 | 8.20 | 2.55 | 0.25 | -0.04 | 1.998 | 2.197 | 133.61 | 42.9 |
| 6.1 | -2.62 | -1.84 | 1.49 | -0.74 | -0.36 | -0.02 | 9.54 | 6.85 | 8.53 | 1.92 | 0.16 | -0.18 | 1.921 | 2.163 | 133.70 | 42.0 |
| 6.2 | -2.12 | -1.01 | 1.38 | -0.77 | -0.41 | 0.28 | 8.38 | 6.58 | 8.34 | 1.22 | -0.15 | -0.30 | 1.898 | 2.046 | 128.58 | 39.9 |
| 6.3 | -1.56 | -0.17 | 1.10 | -0.88 | -0.27 | 0.69 | 8.24 | 6.78 | 8.07 | 1.14 | -0.33 | 0.02 | 1.935 | 1.989 | 126.98 | 38.4 |
| 6.4 | -1.34 | 0.24 | 1.59 | -1.06 | -0.08 | 0.67 | 8.57 | 7.78 | 7.84 | 0.75 | -0.50 | 0.80 | 2.029 | 1.988 | 128.93 | 38.4 |
| 6.5 | -1.90 | -0.54 | 1.72 | -1.02 | 0.23 | -0.33 | 8.96 | 8.45 | 8.71 | 0.70 | -0.44 | 1.30 | 2.058 | 2.115 | 139.34 | 40.5 |
| 6.6 | -2.82 | -1.17 | 0.58 | -1.53 | 0.44 | -1.13 | 8.63 | 8.63 | 8.92 | 0.24 | -0.28 | 0.46 | 1.957 | 2.229 | 149.11 | 43.4 |
| 6.7 | -3.27 | -2.34 | 0.45 | -1.04 | 0.50 | -0.97 | 7.80 | 8.22 | 8.44 | -0.49 | 0.05 | -0.20 | 1.818 | 2.242 | 152.27 | 45.0 |
| 6.8 | -3.39 | -2.57 | 0.04 | -0.49 | 0.31 | -0.61 | 6.85 | 7.11 | 8.50 | -0.39 | 0.29 | -0.76 | 1.699 | 2.204 | 151.89 | 45.3 |
| 6.9 | -2.79 | -2.08 | -0.10 | -0.41 | 0.12 | 0.01 | 6.18 | 6.36 | 8.12 | -0.04 | 0.25 | -0.71 | 1.647 | 2.090 | 146.19 | 43.0 |
| 7.0 | -2.39 | -1.54 | -0.12 | -0.75 | 0.05 | 0.31 | 6.30 | 6.61 | 8.26 | 0.02 | 0.35 | -0.48 | 1.708 | 2.066 | 146.58 | 41.8 |
| 7.1 | -2.59 | -1.89 | -0.48 | -0.80 | -0.25 | 0.41 | 6.32 | 6.73 | 8.53 | -0.31 | 0.22 | -0.05 | 1.693 | 2.125 | 152.94 | 43.3 |
| 7.2 | -2.82 | -1.97 | -1.41 | -0.81 | -0.09 | 0.03 | 5.98 | 6.45 | 8.59 | -0.44 | -0.06 | 0.18 | 1.619 | 2.165 | 157.96 | 44.7 |
| 7.3 | -2.61 | -1.92 | -2.14 | -0.67 | 0.08 | -0.15 | 5.43 | 6.22 | 7.61 | -0.74 | 0.14 | -0.22 | 1.512 | 2.124 | 157.12 | 44.8 |
| 7.4 | -2.11 | -1.43 | -1.60 | -0.54 | -0.17 | 0.30 | 5.28 | 6.13 | 6.78 | -0.84 | 0.27 | -0.28 | 1.514 | 2.002 | 150.12 | 42.0 |
| 7.5 | -1.79 | -1.33 | -1.09 | -0.29 | -0.28 | 0.28 | 5.97 | 7.44 | 7.20 | -1.18 | 0.03 | 0.16 | 1.674 | 2.051 | 155.94 | 41.5 |
| 7.6 | -2.80 | -3.15 | -1.51 | 0.26 | -0.24 | 0.03 | 6.23 | 7.67 | 7.94 | -1.06 | 0.04 | -0.05 | 1.613 | 2.256 | 173.77 | 46.1 |
| 7.7 | -3.10 | -4.02 | -2.80 | 0.40 | -0.40 | 0.40 | 5.51 | 6.61 | 8.00 | -0.87 | -0.15 | 0.02 | 1.444 | 2.322 | 181.24 | 49.5 |
| 7.8 | -3.17 | -4.21 | -3.67 | 0.68 | -0.18 | 0.20 | 5.33 | 5.42 | 7.08 | -0.66 | -0.43 | 0.46 | 1.286 | 2.311 | 182.67 | 51.4 |
| 7.9 | -3.49 | -3.66 | -3.88 | 0.69 | 0.10 | -0.21 | 4.86 | 4.66 | 6.10 | -0.25 | -0.40 | 0.37 | 1.161 | 2.241 | 179.46 | 52.0 |
| 8.0 | -3.31 | -3.16 | -3.73 | 0.44 | 0.24 | -0.24 | 4.22 | 4.67 | 5.46 | -0.06 | -0.24 | 0.07 | 1.111 | 2.153 | 174.57 | 51.0 |
| 8.1 | -3.02 | -3.30 | -3.76 | 0.23 | 0.28 | -0.11 | 4.09 | 4.90 | 4.93 | -0.16 | -0.12 | 0.08 | 1.089 | 2.132 | 175.04 | 51.0 |
| 8.2 | -3.10 | -3.85 | -3.50 | 0.33 | 0.29 | -0.26 | 3.99 | 4.63 | 4.41 | -0.33 | 0.07 | 0.05 | 1.020 | 2.127 | 176.76 | 52.4 |
| 8.3 | -3.10 | -4.02 | -3.30 | 0.50 | 0.07 | -0.14 | 3.53 | 3.78 | 4.11 | -0.29 | 0.18 | -0.17 | 0.916 | 2.076 | 174.68 | 54.0 |
| 8.4 | -2.71 | -3.48 | -3.13 | 0.62 | -0.04 | -0.04 | 3.24 | 3.19 | 3.93 | -0.14 | -0.01 | -0.03 | 0.877 | 1.969 | 167.65 | 52.4 |
| 8.5 | -2.35 | -3.17 | -3.16 | 0.69 | 0.17 | -0.15 | 3.35 | 3.26 | 3.71 | 0.07 | -0.07 | -0.09 | 0.895 | 1.923 | 165.66 | 50.7 |
| 8.6 | -2.53 | -3.28 | -3.09 | 0.56 | 0.16 | -0.02 | 3.64 | 3.06 | 3.31 | 0.36 | 0.16 | -0.18 | 0.865 | 1.928 | 168.03 | 52.3 |
| 8.7 | -2.87 | -3.07 | -2.89 | 0.31 | 0.03 | 0.06 | 3.34 | 2.69 | 2.94 | 0.41 | 0.12 | -0.11 | 0.792 | 1.889 | 166.61 | 53.7 |
| 8.8 | -2.77 | -2.83 | -2.43 | 0.18 | 0.04 | 0.10 | 2.94 | 2.55 | 2.68 | 0.38 | 0.12 | -0.04 | 0.756 | 1.802 | 160.74 | 52.5 |
| 8.9 | -2.63 | -2.63 | -2.14 | 0.07 | -0.05 | 0.05 | 2.78 | 2.45 | 2.90 | 0.35 | 0.15 | 0.04 | 0.773 | 1.751 | 157.91 | 50.5 |
| 9.0 | -2.53 | -2.49 | -2.17 | -0.01 | -0.06 | -0.04 | 2.64 | 2.43 | 2.89 | 0.30 | 0.06 | 0.04 | 0.768 | 1.728 | 157.67 | 50.0 |
| 9.1 | -2.48 | -2.48 | -2.12 | -0.10 | -0.05 | -0.08 | 2.44 | 2.36 | 2.90 | 0.20 | 0.09 | -0.06 | 0.751 | 1.710 | 157.70 | 50.1 |
| 9.2 | -2.20 | -2.37 | -2.23 | -0.01 | -0.12 | 0.05 | 2.28 | 2.14 | 2.83 | 0.08 | 0.05 | -0.12 | 0.723 | 1.670 | 155.75 | 50.0 |
| 9.3 | -2.06 | -2.10 | -2.23 | 0.02 | -0.09 | 0.10 | 2.41 | 2.06 | 2.63 | 0.20 | -0.02 | 0.00 | 0.726 | 1.630 | 153.67 | 48.7 |
| 9.4 | -2.12 | -1.95 | -2.18 | -0.13 | -0.07 | 0.02 | 2.40 | 2.14 | 2.56 | 0.15 | -0.04 | 0.05 | 0.731 | 1.618 | 154.14 | 47.9 |
| 9.5 | -2.17 | -1.92 | -2.36 | -0.11 | -0.04 | -0.01 | 2.38 | 2.28 | 2.37 | 0.04 | -0.05 | 0.02 | 0.718 | 1.632 | 157.17 | 48.8 |
| 9.6 | -2.30 | -2.11 | -2.22 | -0.12 | 0.00 | -0.02 | 2.14 | 2.25 | 1.88 | -0.01 | -0.06 | 0.00 | 0.646 | 1.621 | 157.73 | 51.7 |
| 9.7 | -2.13 | -2.17 | -1.80 | -0.02 | 0.03 | -0.03 | 1.83 | 2.02 | 1.74 | -0.13 | -0.01 | 0.00 | 0.603 | 1.548 | 152.17 | 51.5 |
| 9.8 | -1.87 | -2.07 | -1.60 | 0.15 | -0.02 | -0.03 | 1.79 | 1.80 | 1.82 | -0.07 | 0.01 | -0.06 | 0.606 | 1.488 | 147.77 | 49.3 |
| 9.9 | -1.80 | -1.87 | -1.47 | 0.16 | -0.02 | 0.04 | 1.86 | 1.71 | 1.79 | 0.09 | -0.05 | -0.06 | 0.618 | 1.448 | 145.30 | 47.6 |
| 10.0 | -1.81 | -1.80 | -1.29 | 0.05 | 0.05 | 0.07 | 1.79 | 1.73 | 1.90 | 0.14 | -0.04 | 0.00 | 0.633 | 1.426 | 144.52 | 46.2 |
| 10.1 | -1.71 | -1.79 | -1.36 | 0.01 | 0.04 | 0.02 | 1.72 | 1.67 | 2.00 | 0.11 | 0.04 | 0.05 | 0.632 | 1.421 | 145.48 | 46.3 |
| 10.2 | -1.68 | -1.72 | -1.35 | -0.02 | -0.03 | -0.02 | 1.72 | 1.58 | 1.92 | 0.13 | 0.01 | 0.03 | 0.620 | 1.403 | 145.03 | 46.2 |
| 10.3 | -1.70 | -1.65 | -1.34 | -0.08 | 0.02 | -0.02 | 1.63 | 1.52 | 1.94 | 0.07 | -0.02 | -0.02 | 0.610 | 1.391 | 145.27 | 46.4 |
| 10.4 | -1.63 | -1.57 | -1.39 | -0.05 | 0.01 | 0.03 | 1.52 | 1.43 | 1.88 | 0.04 | 0.03 | -0.02 | 0.588 | 1.369 | 144.32 | 46.8 |
| 10.5 | -1.51 | -1.45 | -1.39 | -0.05 | -0.03 | 0.02 | 1.43 | 1.42 | 1.73 | 0.02 | 0.02 | 0.04 | 0.573 | 1.332 | 141.76 | 46.2 |
| 10.6 | -1.41 | -1.39 | -1.22 | -0.04 | -0.03 | -0.04 | 1.48 | 1.45 | 1.62 | 0.02 | -0.01 | 0.02 | 0.584 | 1.297 | 139.37 | 44.3 |
| 10.7 | -1.42 | -1.37 | -1.07 | -0.05 | -0.01 | -0.03 | 1.43 | 1.41 | 1.70 | 0.00 | -0.02 | -0.03 | 0.592 | 1.279 | 138.74 | 43.5 |
| 10.8 | -1.30 | -1.30 | -1.13 | 0.00 | -0.01 | 0.01 | 1.43 | 1.41 | 1.83 | -0.02 | -0.01 | -0.05 | 0.612 | 1.272 | 139.29 | 42.4 |
| 10.9 | -1.34 | -1.30 | -1.25 | 0.01 | -0.01 | 0.04 | 1.48 | 1.43 | 1.76 | 0.02 | -0.02 | -0.03 | 0.604 | 1.288 | 142.32 | 43.1 |
| 11.0 | -1.38 | -1.33 | -1.24 | -0.01 | 0.01 | 0.04 | 1.44 | 1.41 | 1.65 | 0.02 | -0.02 | 0.02 | 0.582 | 1.286 | 143.39 | 44.1 |
| 11.1 | -1.44 | -1.37 | -1.22 | -0.03 | 0.02 | 0.00 | 1.34 | 1.35 | 1.61 | 0.01 | -0.01 | 0.01 | 0.558 | 1.286 | 144.72 | 45.5 |
| 11.2 | -1.40 | -1.36 | -1.24 | -0.01 | 0.01 | 0.02 | 1.18 | 1.22 | 1.47 | -0.02 | 0.01 | -0.01 | 0.510 | 1.262 | 143.30 | 47.5 |
| 11.3 | -1.28 | -1.29 | -1.09 | 0.03 | 0.00 | 0.03 | 1.09 | 1.13 | 1.38 | 0.02 | 0.02 | 0.02 | 0.495 | 1.210 | 138.60 | 46.7 |
| 11.5 | -1.11 | -1.13 | -1.08 | -0.05 | 0.00 | -0.01 | 1.06 | 1.07 | 1.51 | -0.01 | -0.01 | -0.01 | 0.517 | 1.172 | 136.60 | 44.3 |
| 12.0 | -1.01 | -0.87 | -1.12 | -0.06 | 0.04 | -0.04 | 1.00 | 1.04 | 1.20 | -0.08 | -0.02 | -0.03 | 0.485 | 1.113 | 135.40 | 43.7 |
| 12.5 | -0.83 | -0.81 | -0.84 | -0.03 | -0.01 | 0.00 | 0.74 | 0.80 | 0.91 | -0.05 | 0.02 | 0.00 | 0.410 | 0.999 | 126.55 | 45.3 |
| 13.0 | -0.54 | -0.66 | -0.64 | 0.08 | -0.02 | -0.01 | 0.67 | 0.67 | 0.72 | -0.02 | 0.00 | -0.01 | 0.391 | 0.876 | 115.47 | 42.1 |
| 13.5 | -0.51 | -0.54 | -0.54 | 0.01 | 0.01 | -0.01 | 0.62 | 0.62 | 0.73 | 0.00 | -0.01 | 0.00 | 0.397 | 0.830 | 113.62 | 40.0 |
| 14.0 | -0.40 | -0.43 | -0.47 | 0.01 | -0.02 | -0.01 | 0.58 | 0.50 | 0.67 | 0.06 | 0.02 | -0.02 | 0.385 | 0.761 | 107.94 | 38.8 |
| 14.5 | -0.30 | -0.26 | -0.33 | -0.01 | -0.02 | 0.01 | 0.47 | 0.47 | 0.58 | 0.00 | -0.01 | 0.00 | 0.381 | 0.665 | 97.76 | 35.2 |
| 15.0 | -0.16 | -0.17 | -0.18 | 0.02 | 0.00 | 0.00 | 0.47 | 0.46 | 0.56 | 0.00 | 0.00 | 0.01 | 0.422 | 0.589 | 89.51 | 28.9 |
| 15.5 | -0.10 | -0.10 | -0.15 | 0.02 | 0.01 | -0.04 | 0.45 | 0.46 | 0.51 | -0.01 | 0.00 | 0.01 | 0.430 | 0.549 | 86.21 | 26.6 |
| 16.0 | -0.02 | -0.05 | -0.06 | 0.01 | 0.00 | 0.02 | 0.42 | 0.39 | 0.40 | 0.01 | 0.01 | -0.02 | 0.424 | 0.475 | 76.98 | 24.8 |
| 16.5 | 0.06 | 0.04 | 0.04 | 0.01 | 0.00 | 0.01 | 0.40 | 0.39 | 0.45 | 0.00 | 0.01 | 0.01 | 0.480 | 0.432 | 72.26 | 19.3 |
| 17.0 | 0.10 | 0.07 | 0.11 | 0.02 | 0.00 | 0.00 | 0.38 | 0.37 | 0.41 | 0.02 | -0.01 | 0.00 | 0.495 | 0.390 | 67.14 | 17.2 |
| 17.5 | 0.13 | 0.14 | 0.13 | -0.01 | 0.00 | 0.00 | 0.38 | 0.36 | 0.43 | 0.01 | 0.00 | -0.01 | 0.524 | 0.373 | 66.17 | 14.9 |
| 18.0 | 0.16 | 0.17 | 0.15 | -0.01 | 0.01 | -0.01 | 0.30 | 0.32 | 0.38 | -0.01 | 0.00 | 0.01 | 0.514 | 0.325 | 59.23 | 14.2 |
| 18.5 | 0.23 | 0.22 | 0.17 | 0.00 | 0.00 | 0.00 | 0.31 | 0.31 | 0.33 | -0.01 | 0.00 | -0.01 | 0.542 | 0.293 | 54.92 | 12.0 |
| 19.0 | 0.26 | 0.25 | 0.24 | 0.01 | 0.01 | 0.00 | 0.33 | 0.34 | 0.29 | -0.01 | -0.01 | 0.02 | 0.572 | 0.280 | 53.97 | 10.3 |
| 19.5 | 0.25 | 0.22 | 0.26 | 0.03 | 0.00 | 0.00 | 0.28 | 0.30 | 0.32 | 0.00 | 0.01 | -0.01 | 0.564 | 0.267 | 52.84 | 10.5 |
| 20.0 | 0.30 | 0.27 | 0.30 | 0.02 | -0.01 | 0.00 | 0.25 | 0.22 | 0.27 | 0.02 | 0.00 | 0.01 | 0.580 | 0.211 | 42.85 | 8.8 |
| 20.5 | 0.34 | 0.36 | 0.35 | -0.01 | -0.01 | 0.00 | 0.22 | 0.21 | 0.25 | 0.01 | 0.00 | 0.00 | 0.621 | 0.185 | 38.49 | 6.7 |
| 21.0 | 0.38 | 0.39 | 0.39 | 0.00 | 0.00 | 0.00 | 0.23 | 0.24 | 0.31 | -0.01 | 0.00 | 0.00 | 0.653 | 0.200 | 42.63 | 5.8 |
| 21.5 | 0.38 | 0.36 | 0.33 | 0.01 | -0.01 | 0.01 | 0.22 | 0.24 | 0.26 | -0.01 | 0.00 | 0.00 | 0.628 | 0.191 | 41.66 | 6.5 |
| 22.0 | 0.40 | 0.39 | 0.38 | 0.02 | 0.00 | -0.01 | 0.22 | 0.23 | 0.24 | -0.01 | 0.00 | 0.01 | 0.650 | 0.176 | 39.32 | 5.6 |
| 22.5 | 0.41 | 0.40 | 0.36 | 0.01 | 0.00 | -0.01 | 0.19 | 0.18 | 0.22 | 0.01 | 0.00 | 0.00 | 0.641 | 0.152 | 34.66 | 5.6 |
| 23.0 | 0.44 | 0.44 | 0.41 | 0.01 | 0.00 | 0.00 | 0.17 | 0.17 | 0.17 | 0.01 | 0.00 | 0.00 | 0.668 | 0.128 | 29.88 | 4.5 |
| 23.5 | 0.45 | 0.46 | 0.44 | -0.01 | 0.00 | 0.00 | 0.17 | 0.16 | 0.17 | 0.01 | 0.00 | -0.01 | 0.682 | 0.123 | 29.39 | 4.1 |
| 24.0 | 0.48 | 0.49 | 0.48 | -0.01 | 0.00 | 0.00 | 0.14 | 0.15 | 0.15 | 0.00 | 0.00 | 0.00 | 0.704 | 0.106 | 25.69 | 3.4 |

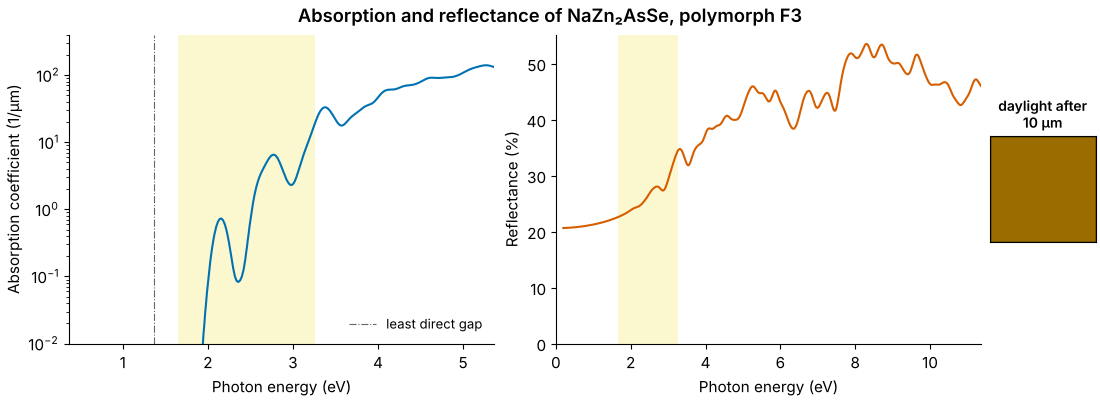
Ordering F3-43 (P1). The absorption coefficient of the mean permittivity (left), and the reflectance face on as a mean over polarisations, smoothed by 0.05 eV (middle), moved up by 0.43 eV to HSE06's gap. Yellow marks the visible range. The square is the colour of daylight after 10 µm of the crystal, with no loss to reflection.

Daylight that has passed 10 µm of the crystal has the CIELAB coordinates L* 49, a* 10, b* 71, which is yellow. With no shift it has L* 23, a* 60, b* 39, which is dark red. Daylight and the eye are the CIE's standards, D65 and the observer of 1931.

These are the most prominent peaks of the mean ε₂ between bands below 11 eV, after smoothing by 0.1 eV. The shares are those of the transitions within 0.25 eV of each, by the shells on which they start and end.

| Energy (eV) | ε₂ | Largest shares |
| --- | --- | --- |
| 2.76 | 1.13 | As p → Zn s 25%, As p → Se p 13% and As p → Se s 11% |
| 3.38 | 5.31 | As p → Zn s 18%, Se p → Zn s 10% and As p → Se p 8% |
| 5.12 | 14.69 | Se p → Zn s 13% and As p → Zn s 10% |

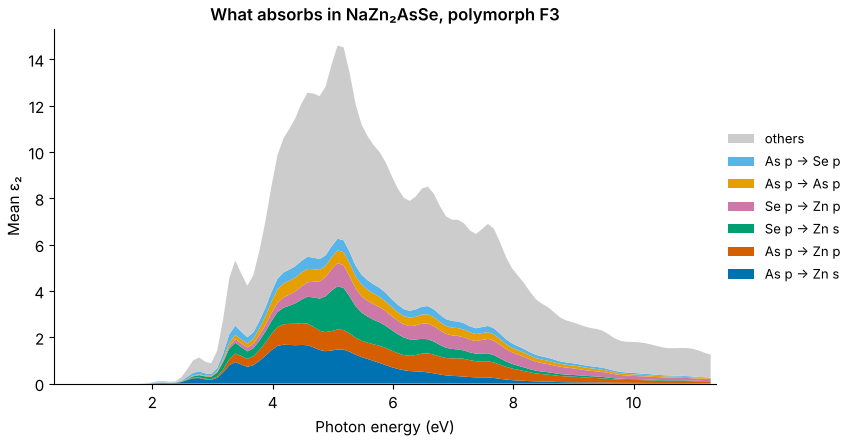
Ordering F3-43 (P1). The mean ε₂, moved up by 0.43 eV to HSE06's gap, smoothed by 0.1 eV and split by the shells on which its transitions start and end. The shares are those at the coarser mesh's points, by the states' weights in the atoms' spheres.

#### Energy loss and films

A fast electron loses energy in proportion to −Im(1/ε), which peaks at a plasmon, where ε₁ passes through zero. A peak at which ε₁ stays far from zero comes from transitions between bands, and the main plasmon can lie above the range shown. Local fields, which are left out, move such peaks, and transitions above 30 eV count here only by their static part.

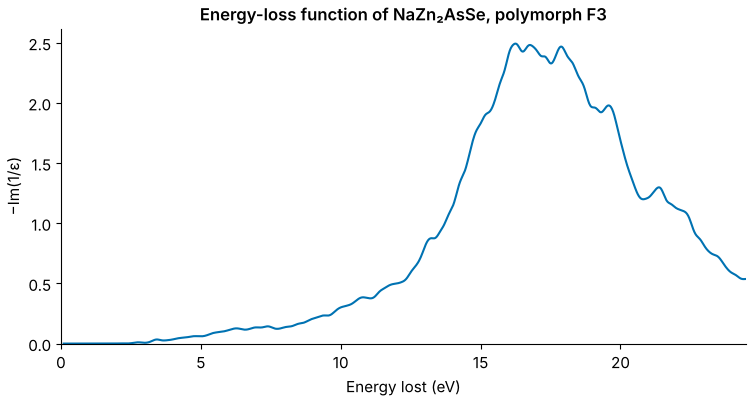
Ordering F3-43 (P1). The loss function of the mean permittivity, as fast electrons would see it at small angles, moved up by 0.43 eV to HSE06's gap, smoothed by 0.1 eV.

| Peak (eV) | −Im(1/ε) | ε₁ there | ε₂ there |
| --- | --- | --- | --- |
| 16.24 | 2.49 | 0.00 | 0.40 |

A free-standing film of thickness d passes the share |(1 − r²) e^(iδ) / (1 − r² e^(2iδ))|² of the light, with r = (√ε − 1)/(√ε + 1) and δ = 2π √ε d/λ. The table gives it in %, for the mean permittivity.

| Wavelength (nm) | 50 nm | 200 nm | 1000 nm |
| --- | --- | --- | --- |
| 193 | 0.1 | 0.0 | 0.0 |
| 248 | 0.2 | 0.0 | 0.0 |
| 355 | 20.3 | 0.6 | 0.0 |
| 405 | 56.4 | 17.5 | 1.3 |
| 486 | 36.5 | 29.0 | 10.0 |
| 589 | 36.4 | 82.9 | 42.6 |
| 656 | 39.4 | 56.1 | 57.9 |
| 1064 | 57.8 | 99.0 | 80.2 |
| 1550 | 73.2 | 52.6 | 42.6 |
| 2500 | 87.4 | 44.2 | 80.2 |

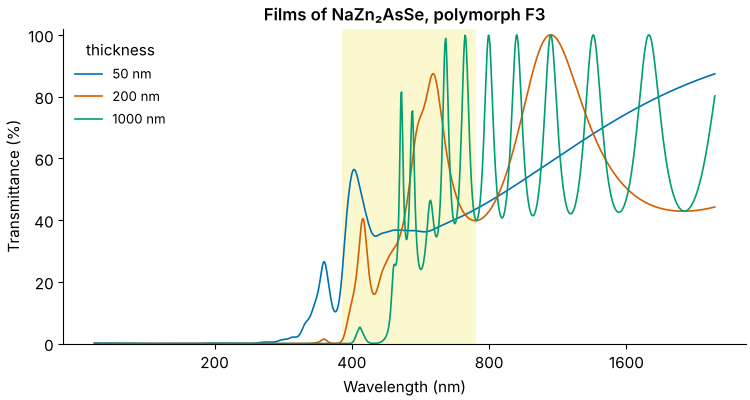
Ordering F3-43 (P1). The transmittance of free-standing films of fine grains, with their interference fringes, moved up by 0.43 eV to HSE06's gap. Yellow marks the visible range.

#### Refractive index

Under the gap the principal indices are the roots of the tensor's eigenvalues, and the birefringence is the greatest less the least. The lattice's part, which lowers the index in the infrared, is left out.

| Wavelength (nm) | Least | Middle | Greatest | Mean | Birefringence |
| --- | --- | --- | --- | --- | --- |
| 1064 | 2.607 | 2.727 | 2.861 | 2.731 | 0.254 |
| 1550 | 2.575 | 2.693 | 2.816 | 2.695 | 0.242 |
| 2500 | 2.558 | 2.676 | 2.793 | 2.676 | 0.235 |
| 5000 | 2.550 | 2.668 | 2.783 | 2.667 | 0.233 |

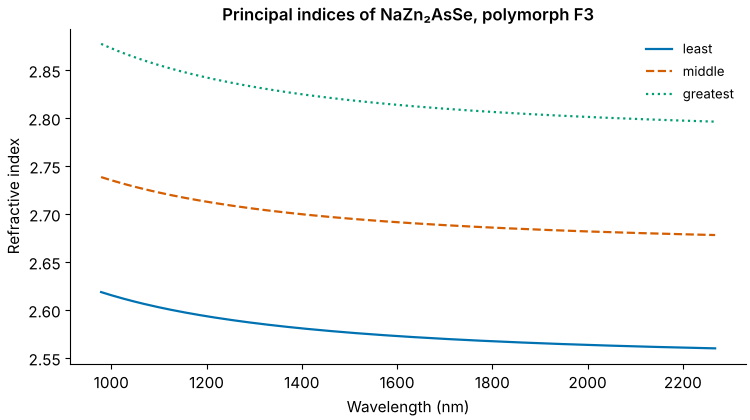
Ordering F3-43 (P1). The three principal refractive indices where the crystal doesn't absorb by direct transitions, moved up by 0.43 eV to HSE06's gap. The lattice's part is left out.

Up to 1.03 eV the mean permittivity fits Sellmeier's form n² = 2.9333 + 4.1730 λ²/(λ² − 0.09103), with λ in µm, and misses by 1.3e-05 as a root mean square. From it come the group index, n − λ dn/dλ, and the dispersion of the group velocity, λ³/(2πc²) d²n/dλ². The lattice's part, which turns the dispersion negative in the infrared, is left out.

| Wavelength (nm) | Index | Group index | Dispersion (fs²/mm) |
| --- | --- | --- | --- |
| 1550 | 2.696 | 2.760 | 545 |
| 2500 | 2.677 | 2.701 | 316 |

#### Excitons

The band structure's run gave the edges' curvatures along x, y and z, as inverse masses in units of the free electron's: 2.367, 2.184, 0.016 for holes and 6.940, 6.898, 3.013 for electrons. Their means are 1.522 and 5.617, so the reduced mass is μ = 1/(1.522 + 5.617) = 0.140. With the electronic permittivity ε = 7.11, the hydrogen model binds an exciton by 13.606 eV × μ/ε² = 38 meV, at a radius of 0.529 Å × ε/μ = 26.8 Å. The model leaves out the masses' anisotropy, and the lattice's own screening, which would lower the binding. kT at 300 K is 25.9 meV.

#### As a solar absorber

A film of thickness d with a mirror behind it absorbs the share 1 − exp(−2αd) of each energy in the standard spectrum AM1.5G (ASTM G173, 1000 W/m²), which gives its short-circuit current J. Its dark current is taken as the emission of a perfect absorber with its gap of 1.3668 eV, without spin–orbit coupling, at 300 K: J₀ = 2πq (kT)³ (x² + 2x + 2) exp(−x)/(h³c²) = 8.68e-18 mA/cm², with q the electron's charge and x the gap over kT. So a weak edge lowers the current, and isn't allowed to raise the open-circuit voltage, V = kT ln(J/J₀ + 1)/q. The efficiency is the greatest power on the diode's curve, J × V × the fill factor, over the sunlight's. All the sunlight above the gap would give 34.1 mA/cm² and 33.6%, which is Shockley and Queisser's limit. Defects, reflection and transport are left out.

| Thickness (nm) | J (mA/cm²) | Share of the light above the gap (%) | V (V) | Fill factor | Efficiency (%) |
| --- | --- | --- | --- | --- | --- |
| 50 | 2.86 | 8 | 1.043 | 0.886 | 2.6 |
| 100 | 4.26 | 12 | 1.053 | 0.887 | 4.0 |
| 200 | 5.91 | 17 | 1.062 | 0.887 | 5.6 |
| 500 | 8.19 | 24 | 1.070 | 0.888 | 7.8 |
| 1000 | 9.99 | 29 | 1.075 | 0.889 | 9.5 |
| 2000 | 11.82 | 35 | 1.079 | 0.889 | 11.3 |
| 5000 | 13.85 | 41 | 1.084 | 0.889 | 13.3 |

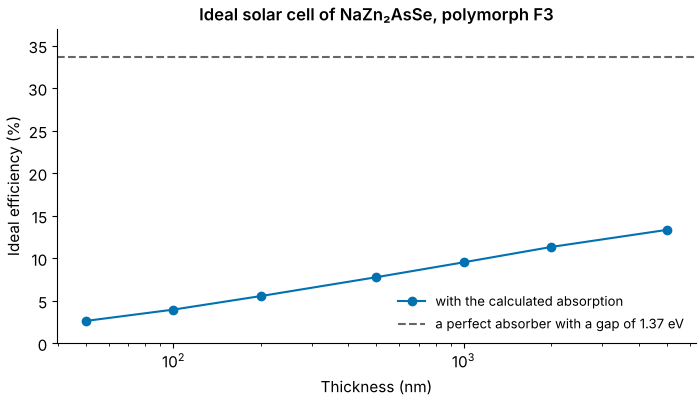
Ordering F3-43 (P1). An ideal solar cell's efficiency against the film's thickness, with two passes of the light and a perfect absorber's dark current.

#### Error bars

Each value was found again from the coarser mesh's spectrum, and with the gap raised by its own error bar. Its error bar is the root of the sum of the two changes' squares. That covers the sampling of the Brillouin zone alone, and not along a₃, where both meshes have the same count. The last column has each value with r²SCAN+rVV10's own gap, and so shows how much it hangs on the functional. Neither covers excitons, local fields or the lattice's motion.

|  | Finer mesh | Coarser mesh | Gap raised by its error bar | ± | With no shift |
| --- | --- | --- | --- | --- | --- |
| Mean electronic permittivity after the shift | 7.106 | 6.870 | 6.931 | 0.294 | 7.656 |
| Least principal permittivity | 6.490 | 6.452 | 6.339 | 0.156 | 6.964 |
| Greatest principal permittivity | 7.726 | 7.162 | 7.522 | 0.599 | 8.370 |
| Mean index at 1550 nm | 2.6946 | 2.6475 | 2.6588 | 0.0591 | 2.8063 |
| Birefringence at 1550 nm without local fields | 0.2416 | 0.1392 | 0.2334 | 0.1027 | 0.2688 |
| Energy at which absorption first reaches 1 per µm (eV) | 2.519 | 2.769 | 2.670 | 0.292 | 2.101 |
| Absorption 0.5 eV above the least direct gap (1/µm) | 0.00 | 0.00 | 0.00 | 0.00 | 0.00 |
| Absorption 1 eV above the least direct gap (1/µm) | 0.08 | 0.00 | 0.09 | 0.08 | 0.07 |
| Ideal solar efficiency of a 500 nm film (%) | 7.78 | 2.64 | 6.82 | 5.23 | 8.68 |
| Ideal solar efficiency of a 2 µm film (%) | 11.34 | 3.85 | 10.18 | 7.58 | 12.09 |
| Solar limit of a perfect absorber with the same gap (%) | 33.63 | 33.63 | 31.86 | 1.76 | 30.87 |
| Reflectance at 589 nm (%) | 24.27 | 23.02 | 23.40 | 1.52 | 27.66 |

The error bar of HSE06's gaps is the 0.1550 eV between its two meshes, and covers the mesh alone.

### Ordering F3-9 (P1)

#### Set-up

The cell has 60 atoms, and these vectors in Å, which fix the axes x, y and z and all fractional coordinates: a₁ = (7.0832, 0.0001, -0.0003); a₂ = (-3.5400, 6.1373, -0.0002); a₃ = (-0.0174, -0.0344, 29.1095). The ground state is that of r²SCAN+rVV10 in VASP, at 600 eV on a 4×4×1 mesh, with 624 valence electrons.

```
       N       E                     dE             d eps       ncg     rms          rms(c)
DAV:   1    -0.626082059299E+03   -0.62608E+03   -0.16803E+01 10800   0.223E+01    0.443E+00
DAV:   2    -0.625549911761E+03    0.53215E+00   -0.32422E+00 10290   0.227E+01    0.180E+00
DAV:   3    -0.625530764383E+03    0.19147E-01   -0.91024E-01 11985   0.136E+01    0.739E-01
DAV:   4    -0.625528884548E+03    0.18798E-02   -0.20558E-01 11685   0.651E+00    0.295E-01
DAV:   5    -0.625529844600E+03   -0.96005E-03   -0.44258E-02 11640   0.176E+00    0.162E-01
DAV:   6    -0.625529365310E+03    0.47929E-03   -0.11257E-02  9930   0.142E+00    0.101E-01
DAV:   7    -0.625528560936E+03    0.80437E-03   -0.18380E-03 10005   0.697E-01    0.489E-02
DAV:   8    -0.625527978968E+03    0.58197E-03   -0.66501E-04 10365   0.333E-01    0.161E-02
DAV:   9    -0.625527861214E+03    0.11775E-03   -0.22214E-04  8550   0.144E-01    0.857E-03
DAV:  10    -0.625527837095E+03    0.24120E-04   -0.27870E-05  5985   0.791E-02    0.427E-03
DAV:  11    -0.625527817648E+03    0.19447E-04   -0.90465E-06  4770   0.387E-02    0.214E-03
DAV:  12    -0.625527805670E+03    0.11978E-04   -0.57299E-06  4695   0.257E-02
   1 F= -.62552781E+03 E0= -.62552781E+03  d E =-.237385E-23
```

Its density was then held while many empty bands were found on other meshes. ε₂ is the sum of the squared dipoles of all the vertical transitions at each energy, broadened by Gaussians of 0.1 eV, since tetrahedra need too much memory in so large a cell. This treats electrons and holes as independent, so it has no excitons, no local fields and no transitions that need a phonon. These are the optical run's main settings.

```
ENCUT = 600
NBANDS = 661
ISMEAR = 0
SIGMA = 0.1
METAGGA = R2SCAN
LUSE_VDW = True
BPARAM = 11.95
CPARAM = 0.0093
ICHARG = 11
LOPTICS = True
OMEGAMAX = 120
NEDOS = 12001
CSHIFT = 1e-06
```

#### Convergence

Both meshes are moved off Γ by half a step, along each axis that has more than one point. A point that lies right on a light band's edge gives that edge too much weight, and here the edge is at Γ.

On the 2×2×1 mesh VASP's real part begins with the static tensor:

```
  frequency dependent      REAL DIELECTRIC FUNCTION (independent particle, no local field effects) density-density
     E(ev)        X           Y           Z
    0.000000    7.528415    7.635679    6.868207
```

On the 3×3×1 mesh VASP's real part begins with the static tensor:

```
  frequency dependent      REAL DIELECTRIC FUNCTION (independent particle, no local field effects) density-density
     E(ev)        X           Y           Z
    0.000000    7.789028    8.161273    6.922187
```

| Mesh | Distinct points | Bands | Complete to (eV) | Least direct gap (eV) | ε₁(0) along x | Along y | Along z | Mean |
| --- | --- | --- | --- | --- | --- | --- | --- | --- |
| 2×2×1 | 2 | 720 | 24.7 | 2.334 | 7.528 | 7.635 | 6.867 | 7.343 |
| 3×3×1 | 5 | 720 | 23.99 | 1.661 | 7.787 | 8.160 | 6.921 | 7.623 |

A run is complete up to its top band's lowest level, measured from the valence top. VASP rounds the number of bands up to suit its processors, so two meshes can have unlike numbers. The finer mesh is the one used from here on. As a check, the static limit was also summed directly from the dipoles at the mesh's points, as ε = 1 + (8π e²/V) Σ w r²/ΔE, where r² is the squared dipole as a mean over x, y and z, with e² = 14.400 eV Å, V = 1265.45 Å³ and w each point's weight with its spins. That gives 7.622, against 7.624 from VASP. Up to 21 eV, where both runs are complete, this sum is 7.298 on the coarser mesh and 7.578 on the finer. The table shows how this sum and the oscillator strengths build up with the transitions' energy.

| Up to (eV) | ε₁(0) so far | Electrons' worth of strength |
| --- | --- | --- |
| 2 | 1.025 | 0.08 |
| 3 | 1.506 | 3.41 |
| 4 | 2.781 | 18.67 |
| 5 | 4.675 | 54.04 |
| 6 | 5.772 | 84.17 |
| 7 | 6.481 | 111.46 |
| 8 | 6.944 | 134.97 |
| 9 | 7.144 | 148.19 |
| 10 | 7.269 | 158.42 |
| 12 | 7.417 | 174.53 |
| 14 | 7.484 | 184.80 |
| 16 | 7.523 | 192.76 |
| 18 | 7.551 | 200.08 |
| 20 | 7.571 | 206.49 |
| 22 | 7.585 | 212.36 |
| 24 | 7.594 | 216.81 |
| 26 | 7.601 | 220.88 |
| 28 | 7.607 | 224.37 |
| 30 | 7.611 | 227.61 |
| all | 7.622 | 244.57 |

A complete set of bands would give about the cell's 624 electrons, so 379 are missing, all in transitions above 23.99 eV. One electron's strength at the energy ΔE adds (4π e² ħ²/mV)/ΔE² = 1.09 eV²/ΔE² to the static permittivity. So the permittivity here is too low, by at most 379 × 1.09/23.99² = 0.72, and by less as far as those transitions lie higher.

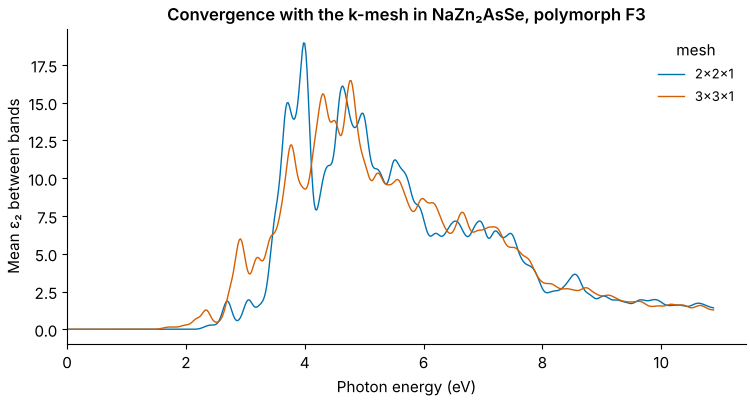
Ordering F3-9 (P1). The mean ε₂ of transitions between bands on each k-mesh, as calculated, with no shift and no further smoothing.

#### The gap

The band edges were sought on the finer mesh and in a further run at the held density, at Γ and at the band edges' own points. These are VASP's levels in eV round the gap, where the edges and the least direct gap lie.

```
 k-point     2 :       0.0000    0.0000    0.0000
  band No.  band energies     occupation
    311       2.9729      2.00000
    312       2.9779      2.00000
    313       3.8767      0.00000
    314       4.2187      0.00000
```

So r²SCAN+rVV10 has the valence top at Γ and the conduction bottom at Γ, and its gap is 3.8767 − 2.9779 = 0.899 eV. The least direct gap is 0.899 eV, at Γ.

A semilocal functional tends to make gaps too narrow, so the levels were calculated again in the hybrid HSE06. A gap needs fewer k-points than a spectrum does. It was run at 500 eV on a 2×2×1 mesh, with the band edges' own points added at no weight where the mesh lacks them. r²SCAN was run first with the same settings and no rVV10, to give the starting orbitals and a gap to compare with.

```
 k-point     1 :       0.0000    0.0000    0.0000
  band No.  band energies     occupation
    311       2.9987      2.00000
    312       3.0037      2.00000
    313       3.9290      0.00000
    314       4.2533      0.00000
```

Its gap is 3.9290 − 3.0037 = 0.925 eV, and its least direct gap among these few points 0.925 eV. The hybrid then took these settings and cycles.

```
ENCUT = 500
NBANDS = 345
GGA = PE
LHFCALC = True
HFSCREEN = 0.20787
PRECFOCK = Fast
```

```
       N       E                     dE             d eps       ncg     rms          rms(c)
DAV:   1    -0.206998725977E+03   -0.20700E+03   -0.19431E+01  4245   0.339E+01    0.655E+00
DAV:   2    -0.207260079230E+03   -0.26135E+00   -0.30014E+00  4350   0.635E+00    0.535E+00
DAV:   3    -0.207215182945E+03    0.44896E-01   -0.13947E-01  3870   0.293E+00    0.396E+00
DAV:   4    -0.207196940127E+03    0.18243E-01   -0.43510E-02  3630   0.143E+00    0.281E+00
DAV:   5    -0.207188789862E+03    0.81503E-02   -0.82321E-03  2595   0.492E-01    0.202E+00
DAV:   6    -0.207184185574E+03    0.46043E-02   -0.30650E-03  2025   0.247E-01    0.145E+00
DAV:   7    -0.207181554339E+03    0.26312E-02   -0.13516E-03  1695   0.208E-01    0.107E+00
DAV:   8    -0.207180096550E+03    0.14578E-02   -0.11763E-03  1590   0.221E-01    0.784E-01
DAV:   9    -0.207179318201E+03    0.77835E-03   -0.11133E-03  1560   0.184E-01    0.567E-01
DAV:  10    -0.207178919505E+03    0.39870E-03   -0.94247E-04  1560   0.181E-01
   1 F= -.20717892E+03 E0= -.20717892E+03  d E =-.239677E-22
```

These are its levels at every point that was run.

```
 k-point     1 :       0.0000    0.0000    0.0000
  band No.  band energies     occupation
    311       2.7334      2.00000
    312       2.7384      2.00000
    313       4.0461      0.00000
    314       4.4918      0.00000
 k-point     2 :       0.5000    0.0000    0.0000
  band No.  band energies     occupation
    311       1.6806      2.00000
    312       1.9972      2.00000
    313       4.6714      0.00000
    314       5.0105      0.00000
 k-point     3 :       0.0000    0.5000    0.0000
  band No.  band energies     occupation
    311       1.6814      2.00000
    312       1.9959      2.00000
    313       4.6749      0.00000
    314       5.0112      0.00000
 k-point     4 :       0.5000    0.5000    0.0000
  band No.  band energies     occupation
    311       1.6434      2.00000
    312       1.8566      2.00000
    313       4.6750      0.00000
    314       5.0058      0.00000
```

The valence top lies at Γ and the conduction bottom at Γ, so the gap is 4.0461 − 2.7384 = 1.308 eV. Among these points the least direct gap is 1.308 eV, at Γ. At the same settings the hybrid thus changes the gap by +0.382 eV. Those settings, with no rVV10, a lower cutoff and fewer points, take the gap from r²SCAN+rVV10's 0.899 to 0.925 eV, which no error bar here covers. Against the gap of the spectrum's own bands, HSE06's lies 1.3077 − 0.8988 = 0.4089 eV higher. Moving all their empty levels up by that puts their least direct gap at 0.899 + 0.409 = 1.31 eV.

For an error bar both were run again on a 1×1×1 mesh. First r²SCAN, then HSE06:

```
 k-point     1 :       0.0000    0.0000    0.0000
  band No.  band energies     occupation
    311       3.0705      2.00000
    312       3.0757      2.00000
    313       3.9455      0.00000
    314       4.2566      0.00000
```

```
 k-point     1 :       0.0000    0.0000    0.0000
  band No.  band energies     occupation
    311       2.6527      2.00000
    312       2.6578      2.00000
    313       4.1078      0.00000
    314       4.5872      0.00000
```

Here the gaps are 3.9455 − 3.0757 = 0.870 eV and 4.1078 − 2.6578 = 1.450 eV, so the hybrid's change is +0.580 eV. HSE06's gaps on the two meshes differ by |1.3077 − 1.4500| = 0.1423 eV.

Heavy atoms' orbitals make up part of the band edges, so r²SCAN was also run with spinors and spin–orbit coupling, self-consistently on a 2×2×1 mesh with the band edges' own points added. Without the coupling it gave edges that are already printed above. These are the edges with it, where each level holds one electron.

```
 k-point     1 :       0.0000    0.0000    0.0000
  band No.  band energies     occupation
    621       2.9580      1.00000
    622       2.9580      1.00000
    623       3.0871      1.00000
    624       3.0871      1.00000
    625       3.9295      0.00000
    626       3.9295      0.00000
    627       4.2533      0.00000
    628       4.2533      0.00000
```

The gap goes from 3.9290 − 3.0037 = 0.925 eV to 3.9295 − 3.0871 = 0.842 eV, a change of -0.083 eV. Added to HSE06's gap, that gives 1.22 eV. The spectrum below leaves the coupling out.

#### Which transitions are allowed

A transition's oscillator strength along an axis is f = ΔE |r|² / (ħ²/2m), with r the dipole between its two states, read from VASP's file WAVEDER. It is added up over degenerate levels, for one spin. ħ²/2m is 3.810 eV Å². Here and below, physical constants are CODATA's. V1 is the highest filled band and C1 the lowest empty one. Here a transition counts as allowed if f reaches 0.05 along some axis, as forbidden if it stays under 0.001, and as weak in between. These are the lowest at the points of the further run, among those from at most the 11 highest filled bands to at most the 7 lowest empty ones, with r²SCAN+rVV10's own energies.

At (-0.167, 0.167, 0):

| ΔE (eV) | From | To | r² along x, y, z (Å²) | f along x | f along y | f along z | Kind |
| --- | --- | --- | --- | --- | --- | --- | --- |
| 1.661 | V1 (As p 65%, Zn p 17% and Zn d 13%) | C1 (Zn s 40%, Se s 23% and Se p 16%) | 0.0614, 0.1852, 0.0121 | 0.0268 | 0.0807 | 0.0053 | allowed |
| 1.781 | V2 (As p 64%, Zn p 15% and Zn d 13%) | C1 (Zn s 40%, Se s 23% and Se p 16%) | 0.0754, 0.2247, 0.0007 | 0.0352 | 0.1050 | 0.0003 | allowed |
| 1.918 | V3 (As p 65%, Zn p 17% and Zn d 13%) | C1 (Zn s 40%, Se s 23% and Se p 16%) | 0.0551, 0.1639, 0.0182 | 0.0278 | 0.0825 | 0.0092 | allowed |
| 1.981 | V4 (As p 51%, Se p 24% and Zn d 12%) | C1 (Zn s 40%, Se s 23% and Se p 16%) | 0.0677, 0.2031, 0.0212 | 0.0352 | 0.1056 | 0.0110 | allowed |
| 2.047 | V1 (As p 65%, Zn p 17% and Zn d 13%) | C2 (Zn s 41%, Se s 20% and Se p 15%) | 0.0805, 0.2397, 0.0015 | 0.0433 | 0.1288 | 0.0008 | allowed |
| 2.113 | V1 (As p 65%, Zn p 17% and Zn d 13%) | C3 (Zn s 54%) | 0.0004, 0.0008, 0.0000 | 0.0002 | 0.0005 | 0.0000 | forbidden |
| 2.167 | V2 (As p 64%, Zn p 15% and Zn d 13%) | C2 (Zn s 41%, Se s 20% and Se p 15%) | 0.0935, 0.2815, 0.0004 | 0.0532 | 0.1601 | 0.0002 | allowed |
| 2.187 | V5 (As p 49%, Se p 22% and Zn d 11%) | C1 (Zn s 40%, Se s 23% and Se p 16%) | 0.0043, 0.0030, 1.2024 | 0.0025 | 0.0018 | 0.6903 | allowed |
| 2.204 | V1 (As p 65%, Zn p 17% and Zn d 13%) | C4 (Zn p 51%, As d 10% and Se p 10%) | 0.0002, 0.0006, 0.0000 | 0.0001 | 0.0003 | 0.0000 | forbidden |
| 2.233 | V2 (As p 64%, Zn p 15% and Zn d 13%) | C3 (Zn s 54%) | 0.0064, 0.0186, 0.0007 | 0.0038 | 0.0109 | 0.0004 | weak |
| 2.293 | V1 (As p 65%, Zn p 17% and Zn d 13%) | C5 (Zn p 52%, As d 10% and Se p 10%) | 0.0006, 0.0016, 0.0001 | 0.0003 | 0.0010 | 0.0000 | forbidden |
| 2.304 | V3 (As p 65%, Zn p 17% and Zn d 13%) | C2 (Zn s 41%, Se s 20% and Se p 15%) | 0.0706, 0.1922, 0.0102 | 0.0427 | 0.1162 | 0.0062 | allowed |

At Γ:

| ΔE (eV) | From | To | r² along x, y, z (Å²) | f along x | f along y | f along z | Kind |
| --- | --- | --- | --- | --- | --- | --- | --- |
| 0.899 | V1 (As p 66%, Zn p 16% and Zn d 14%) | C1 (Zn s 46% and Se s 30%) | 2.4115, 0.1444, 0.0000 | 0.5689 | 0.0341 | 0.0000 | allowed |
| 0.904 | V2 (As p 66%, Zn p 16% and Zn d 14%) | C1 (Zn s 46% and Se s 30%) | 0.1340, 2.3653, 0.0000 | 0.0318 | 0.5611 | 0.0000 | allowed |
| 1.020 | V3 (As p 65%, Zn p 14% and Zn d 14%) | C1 (Zn s 46% and Se s 30%) | 1.3751, 0.2602, 0.0000 | 0.3681 | 0.0697 | 0.0000 | allowed |
| 1.032 | V4 (As p 66%, Zn p 15% and Zn d 14%) | C1 (Zn s 46% and Se s 30%) | 0.1603, 1.0830, 0.0010 | 0.0434 | 0.2933 | 0.0003 | allowed |
| 1.154 | V5 (As p 66%, Zn p 16% and Zn d 14%) | C1 (Zn s 46% and Se s 30%) | 1.4406, 0.1429, 0.0000 | 0.4365 | 0.0433 | 0.0000 | allowed |
| 1.160 | V6 (As p 66%, Zn p 17% and Zn d 14%) | C1 (Zn s 46% and Se s 30%) | 0.2166, 1.6588, 0.0001 | 0.0659 | 0.5050 | 0.0000 | allowed |
| 1.207 | V7 (As p 55%, Se p 21% and Zn d 13%) | C1 (Zn s 46% and Se s 30%) | 1.3457, 0.4301, 0.0000 | 0.4262 | 0.1362 | 0.0000 | allowed |
| 1.241 | V1 (As p 66%, Zn p 16% and Zn d 14%) | C2 (Zn s 65%, Se s 12% and As s 11%) | 0.4356, 0.0255, 0.0000 | 0.1419 | 0.0083 | 0.0000 | allowed |
| 1.246 | V2 (As p 66%, Zn p 16% and Zn d 14%) | C2 (Zn s 65%, Se s 12% and As s 11%) | 0.0250, 0.4324, 0.0000 | 0.0082 | 0.1414 | 0.0000 | allowed |
| 1.293 | V8 (As p 50%, Se p 27% and Zn d 13%) | C1 (Zn s 46% and Se s 30%) | 0.3452, 1.0839, 0.0413 | 0.1172 | 0.3679 | 0.0140 | allowed |
| 1.309 | V1 (As p 66%, Zn p 16% and Zn d 14%) | C3 (Zn s 56% and Se s 18%) | 0.9816, 0.0586, 0.0000 | 0.3373 | 0.0201 | 0.0000 | allowed |
| 1.314 | V2 (As p 66%, Zn p 16% and Zn d 14%) | C3 (Zn s 56% and Se s 18%) | 0.0549, 0.9667, 0.0000 | 0.0189 | 0.3334 | 0.0000 | allowed |

The lowest transition, at Γ, goes from As p 66%, Zn p 16% and Zn d 14% to Zn s 46% and Se s 30%. It is allowed, with f = 0.569 along x.

#### The spectrum

These are rows of VASP's imaginary part, every 0.1 eV and then every 0.5, on the 3×3×1 mesh, from just under the gap, before any shift.

```
  frequency dependent IMAGINARY DIELECTRIC FUNCTION (independent particle, no local field effects) density-density
     E(ev)      X         Y         Z
    0.600000    0.000000    0.000000    0.000000
    0.700000    0.000000    0.000000    0.000000
    0.800000    0.000000    0.000000    0.000000
    0.900000    0.000000    0.000000    0.000000
    1.000000    0.000000    0.000000    0.000000
    1.100000    0.000000    0.000000    0.000000
    1.200000    0.000000    0.000000    0.000000
    1.300000    0.000000    0.000000    0.000000
    1.400000    0.000078    0.000236    0.000015
    1.500000    0.005287    0.015936    0.001036
    1.600000    0.051187    0.154181    0.009468
    1.700000    0.104306    0.312932    0.012279
    1.800000    0.110249    0.328978    0.008742
    1.900000    0.131037    0.390903    0.033030
    2.000000    0.185556    0.553754    0.075870
    2.100000    0.162167    0.479424    0.652247
    2.200000    0.152058    0.431979    1.764718
    2.300000    0.208698    0.530883    2.854621
    2.400000    0.361027    0.615303    1.992522
    2.500000    0.525907    0.483345    0.416935
    2.600000    0.550550    0.999159    0.476361
    2.700000    1.299545    3.172440    1.495689
    2.800000    2.462494    6.136099    2.803987
    2.900000    4.291164   11.800969    1.896105
    3.000000    3.819426    9.201120    1.201191
    3.100000    3.448526    6.281352    1.699395
    3.200000    3.770706    7.690647    2.700226
    3.300000    3.687395    5.807589    4.187561
    3.400000    5.950272    6.603600    4.935288
    3.500000    8.124475    6.443345    4.526503
    3.600000   11.384673    7.324746    5.438747
    3.700000   15.440677    9.150382    8.278015
    3.800000   15.340262   10.803852    9.325794
    3.900000   12.545223   10.030459    7.301853
    4.000000   10.660548    9.793959    7.298887
    4.100000   11.572202   10.707540    9.383333
    4.200000   15.102665   13.728247   11.714068
    4.300000   17.026561   17.106776   12.545101
    4.400000   13.978073   16.052350   11.979657
    4.500000   14.805884   15.679112   11.099243
    4.600000   14.394214   13.728559   10.187081
    4.700000   15.558050   17.887904   10.972816
    4.800000   16.936245   21.250201   10.652447
    4.900000   13.708561   15.861263    9.597253
    5.000000   11.646839   12.403035    9.377418
    5.100000   10.467055   10.130930    9.246542
    5.200000   11.438649   10.609739    8.752219
    5.300000   10.833991   10.107607    8.954409
    5.400000   10.428536    9.758933    8.787571
    5.500000   10.765488    9.395691    9.044618
    5.600000   10.930245    8.297893    9.957819
    5.700000    9.424618    7.058623    9.828108
    5.800000    7.866747    6.243540    9.363429
    5.900000    8.848765    6.778269    8.897747
    6.000000    9.151188    7.851983    8.811768
    6.100000    8.263913    8.656936    8.120290
    6.200000    7.568735    8.642721    8.447350
    6.300000    6.414453    6.980441    8.558559
    6.400000    5.807057    5.672787    7.956597
    6.500000    5.943870    5.833520    7.639752
    6.600000    6.919369    6.983776    8.518631
    6.700000    7.232171    6.950066    8.384849
    6.800000    6.248771    6.198439    7.079929
    6.900000    5.707331    6.406313    7.450292
    7.000000    5.738513    7.297620    6.689920
    7.100000    6.147404    7.829295    6.291248
    7.200000    5.896315    7.128174    7.340307
    7.300000    5.162627    6.084374    7.781273
    7.400000    4.704920    5.099582    6.938473
    7.500000    4.630435    5.280506    6.347228
    7.600000    4.516739    4.937746    6.129360
    7.700000    4.690971    4.588074    5.215680
    7.800000    4.148839    4.459325    4.733103
    7.900000    3.233868    3.520546    4.124683
    8.000000    2.965277    3.056755    3.326064
    8.100000    3.155826    2.925199    2.957710
    8.200000    3.203491    2.779252    2.766889
    8.300000    3.007852    2.632347    2.469134
    8.400000    2.909884    2.672486    2.524864
    8.500000    2.663306    2.481196    2.701559
    8.600000    2.560370    2.371315    2.779445
    8.700000    2.883407    2.501802    2.815937
    8.800000    2.800875    2.334323    2.768032
    8.900000    2.425337    2.062494    2.546037
    9.000000    2.374146    2.033340    2.241986
    9.100000    2.295302    2.230109    2.246891
    9.200000    2.005722    2.176408    2.245702
    9.300000    1.825741    1.997879    1.984208
    9.400000    1.754131    1.914752    1.837025
    9.500000    1.798517    1.744207    1.867351
    9.600000    1.905872    1.640940    1.979294
    9.700000    1.718623    1.557106    1.994459
    9.800000    1.431184    1.397415    1.784023
    9.900000    1.494592    1.439797    1.655924
   10.000000    1.489094    1.424971    1.738580
   10.100000    1.489210    1.450547    1.840680
   10.200000    1.541154    1.522315    1.877280
   10.300000    1.487343    1.471512    1.860943
   10.400000    1.361368    1.411827    1.936654
   10.500000    1.261246    1.250129    1.757297
   10.600000    1.435669    1.407151    1.742897
   10.700000    1.491183    1.419210    1.693698
   10.800000    1.231631    1.217618    1.566454
   11.000000    1.066796    1.106681    1.601976
   11.500000    1.053795    1.066540    1.143072
   12.000000    0.745724    0.793440    0.915433
   12.500000    0.663435    0.723544    0.747412
   13.000000    0.663077    0.644821    0.815061
   13.500000    0.542923    0.506408    0.718092
   14.000000    0.513033    0.499746    0.621079
   14.500000    0.453344    0.483139    0.547979
   15.000000    0.445146    0.451480    0.510856
   15.500000    0.422058    0.405925    0.455729
   16.000000    0.392398    0.394526    0.407090
   16.500000    0.368990    0.354684    0.417073
   17.000000    0.370832    0.361080    0.434481
   17.500000    0.310694    0.311845    0.374112
   18.000000    0.297697    0.316645    0.337245
   18.500000    0.333922    0.337590    0.335533
   19.000000    0.310649    0.310071    0.316389
   19.500000    0.243056    0.236162    0.284120
   20.000000    0.216354    0.211805    0.248819
   20.500000    0.237012    0.244482    0.282952
   21.000000    0.223152    0.241528    0.277100
   21.500000    0.217806    0.234721    0.253564
   22.000000    0.188101    0.185382    0.211717
   22.500000    0.177471    0.170395    0.182158
   23.000000    0.165159    0.151733    0.169103
   23.500000    0.144849    0.144624    0.153476
```

Every transition under 30 eV was moved up by the 0.409 eV that brings the gap to HSE06's, with its dipole kept, and ε₁ was found again. That takes the mean static permittivity from 7.62 to 7.10, with principal values from 6.47 to 7.73.

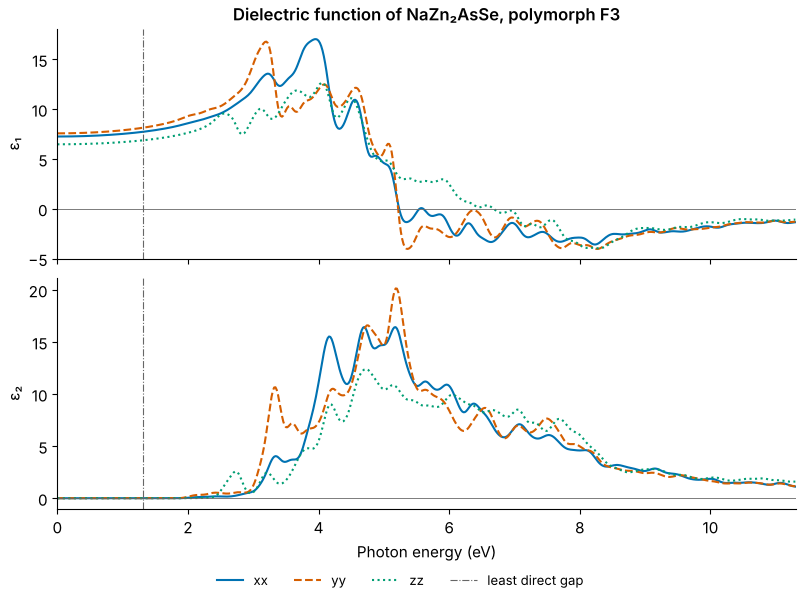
Ordering F3-9 (P1). The real (top) and imaginary (bottom) diagonal parts of the dielectric tensor from independent transitions in r²SCAN+rVV10, moved up by 0.41 eV to HSE06's gap, smoothed by 0.05 eV.

The table gives the tensor that results, in the axes above, each value as a mean over 0.02 eV. The complex index is n + ik = √ε, the absorption coefficient is α = 4πk/λ, and the reflectance face on is |(√ε − 1)/(√ε + 1)|². In the table n, k and α are those of the mean of the tensor's diagonal, and R is the mean over its three principal polarisations.

| Energy (eV) | ε₁ xx | ε₁ yy | ε₁ zz | ε₁ xy | ε₁ xz | ε₁ yz | ε₂ xx | ε₂ yy | ε₂ zz | ε₂ xy | ε₂ xz | ε₂ yz | n | k | α (1/µm) | R (%) |
| --- | --- | --- | --- | --- | --- | --- | --- | --- | --- | --- | --- | --- | --- | --- | --- | --- |
| 0.0 | 7.25 | 7.57 | 6.47 | 0.27 | 0.00 | 0.00 | 0.00 | 0.00 | 0.00 | 0.00 | 0.00 | 0.00 | 2.665 | 0.000 | 0.00 | 20.6 |
| 0.4 | 7.30 | 7.62 | 6.51 | 0.28 | 0.00 | 0.00 | 0.00 | 0.00 | 0.00 | 0.00 | 0.00 | 0.00 | 2.672 | 0.000 | 0.00 | 20.7 |
| 0.5 | 7.32 | 7.65 | 6.53 | 0.28 | 0.00 | 0.00 | 0.00 | 0.00 | 0.00 | 0.00 | 0.00 | 0.00 | 2.676 | 0.000 | 0.00 | 20.8 |
| 0.6 | 7.35 | 7.68 | 6.55 | 0.29 | 0.00 | 0.00 | 0.00 | 0.00 | 0.00 | 0.00 | 0.00 | 0.00 | 2.682 | 0.000 | 0.00 | 20.8 |
| 0.7 | 7.38 | 7.72 | 6.58 | 0.29 | 0.00 | 0.00 | 0.00 | 0.00 | 0.00 | 0.00 | 0.00 | 0.00 | 2.688 | 0.000 | 0.00 | 20.9 |
| 0.8 | 7.42 | 7.77 | 6.61 | 0.30 | 0.00 | 0.00 | 0.00 | 0.00 | 0.00 | 0.00 | 0.00 | 0.00 | 2.695 | 0.000 | 0.00 | 21.0 |
| 0.9 | 7.47 | 7.82 | 6.65 | 0.30 | 0.00 | 0.00 | 0.00 | 0.00 | 0.00 | 0.00 | 0.00 | 0.00 | 2.704 | 0.000 | 0.00 | 21.1 |
| 1.0 | 7.52 | 7.88 | 6.69 | 0.31 | 0.00 | 0.00 | 0.00 | 0.00 | 0.00 | 0.00 | 0.00 | 0.00 | 2.714 | 0.000 | 0.00 | 21.3 |
| 1.1 | 7.58 | 7.95 | 6.74 | 0.32 | 0.00 | 0.00 | 0.00 | 0.00 | 0.00 | 0.00 | 0.00 | 0.00 | 2.725 | 0.000 | 0.00 | 21.4 |
| 1.2 | 7.64 | 8.03 | 6.80 | 0.33 | 0.00 | 0.00 | 0.00 | 0.00 | 0.00 | 0.00 | 0.00 | 0.00 | 2.737 | 0.000 | 0.00 | 21.6 |
| 1.3 | 7.72 | 8.12 | 6.87 | 0.35 | 0.00 | 0.00 | 0.00 | 0.00 | 0.00 | 0.00 | 0.00 | 0.00 | 2.751 | 0.000 | 0.00 | 21.7 |
| 1.4 | 7.80 | 8.23 | 6.94 | 0.36 | 0.00 | 0.00 | 0.00 | 0.00 | 0.00 | 0.00 | 0.00 | 0.00 | 2.767 | 0.000 | 0.00 | 22.0 |
| 1.5 | 7.90 | 8.34 | 7.02 | 0.38 | 0.00 | 0.00 | 0.00 | 0.00 | 0.00 | 0.00 | 0.00 | 0.00 | 2.784 | 0.000 | 0.00 | 22.2 |
| 1.6 | 8.00 | 8.48 | 7.11 | 0.41 | 0.00 | 0.00 | 0.00 | 0.00 | 0.00 | 0.00 | 0.00 | 0.00 | 2.804 | 0.000 | 0.00 | 22.4 |
| 1.7 | 8.12 | 8.63 | 7.21 | 0.44 | 0.00 | 0.00 | 0.00 | 0.00 | 0.00 | 0.00 | 0.00 | 0.00 | 2.826 | 0.000 | 0.00 | 22.7 |
| 1.8 | 8.25 | 8.81 | 7.33 | 0.48 | 0.00 | -0.01 | 0.00 | 0.00 | 0.00 | 0.00 | 0.00 | 0.00 | 2.852 | 0.000 | 0.00 | 23.1 |
| 1.9 | 8.42 | 9.05 | 7.47 | 0.55 | -0.01 | -0.01 | 0.00 | 0.01 | 0.00 | 0.01 | 0.00 | 0.00 | 2.883 | 0.001 | 0.02 | 23.4 |
| 2.0 | 8.60 | 9.33 | 7.63 | 0.63 | -0.01 | -0.02 | 0.05 | 0.14 | 0.01 | 0.08 | -0.02 | -0.03 | 2.919 | 0.011 | 0.22 | 23.9 |
| 2.1 | 8.75 | 9.47 | 7.80 | 0.62 | 0.02 | 0.03 | 0.10 | 0.30 | 0.01 | 0.18 | -0.03 | -0.05 | 2.945 | 0.024 | 0.50 | 24.2 |
| 2.2 | 8.91 | 9.61 | 8.04 | 0.60 | 0.05 | 0.08 | 0.11 | 0.33 | 0.01 | 0.19 | -0.01 | -0.01 | 2.975 | 0.025 | 0.56 | 24.6 |
| 2.3 | 9.14 | 9.92 | 8.35 | 0.68 | 0.04 | 0.07 | 0.13 | 0.38 | 0.03 | 0.22 | 0.05 | 0.08 | 3.023 | 0.030 | 0.69 | 25.2 |
| 2.4 | 9.33 | 10.08 | 8.82 | 0.65 | -0.03 | -0.06 | 0.19 | 0.57 | 0.08 | 0.33 | 0.05 | 0.09 | 3.069 | 0.046 | 1.11 | 25.8 |
| 2.5 | 9.56 | 10.27 | 9.57 | 0.61 | -0.05 | -0.08 | 0.17 | 0.49 | 0.63 | 0.28 | 0.00 | -0.01 | 3.132 | 0.069 | 1.74 | 26.6 |
| 2.6 | 9.90 | 10.70 | 9.52 | 0.69 | -0.03 | -0.04 | 0.15 | 0.43 | 1.65 | 0.24 | -0.02 | -0.05 | 3.170 | 0.117 | 3.08 | 27.2 |
| 2.7 | 10.34 | 11.28 | 9.11 | 0.82 | -0.02 | -0.03 | 0.20 | 0.52 | 2.64 | 0.28 | -0.06 | -0.09 | 3.205 | 0.175 | 4.78 | 27.8 |
| 2.8 | 10.80 | 11.78 | 7.22 | 0.84 | 0.06 | 0.10 | 0.33 | 0.60 | 2.24 | 0.23 | -0.06 | -0.09 | 3.156 | 0.168 | 4.76 | 26.9 |
| 2.9 | 11.26 | 12.74 | 7.89 | 1.28 | 0.07 | 0.11 | 0.51 | 0.49 | 0.47 | -0.02 | 0.01 | 0.02 | 3.261 | 0.075 | 2.21 | 27.8 |
| 3.0 | 11.97 | 14.56 | 9.21 | 2.25 | 0.04 | 0.06 | 0.58 | 1.00 | 0.47 | 0.37 | 0.03 | 0.06 | 3.453 | 0.099 | 3.01 | 29.9 |
| 3.1 | 12.94 | 16.09 | 10.28 | 2.73 | 0.02 | 0.03 | 1.26 | 3.10 | 1.44 | 1.60 | 0.03 | 0.04 | 3.629 | 0.266 | 8.37 | 32.0 |
| 3.2 | 13.66 | 17.22 | 9.51 | 3.08 | 0.02 | 0.03 | 2.34 | 5.82 | 2.73 | 3.03 | 0.00 | 0.00 | 3.702 | 0.491 | 15.91 | 33.0 |
| 3.3 | 13.28 | 14.66 | 8.82 | 1.19 | 0.06 | 0.10 | 4.15 | 11.37 | 1.94 | 6.26 | 0.02 | 0.04 | 3.593 | 0.810 | 27.10 | 33.8 |
| 3.4 | 12.04 | 8.57 | 9.74 | -3.02 | 0.04 | 0.06 | 3.83 | 9.39 | 1.24 | 4.82 | 0.06 | 0.09 | 3.265 | 0.738 | 25.42 | 33.2 |
| 3.5 | 12.91 | 10.16 | 10.91 | -2.39 | 0.03 | 0.04 | 3.37 | 6.12 | 1.67 | 2.40 | 0.07 | 0.12 | 3.409 | 0.546 | 19.35 | 31.9 |
| 3.6 | 13.34 | 10.13 | 11.80 | -2.81 | 0.01 | 0.01 | 3.82 | 7.72 | 2.62 | 3.39 | 0.08 | 0.12 | 3.495 | 0.675 | 24.64 | 33.9 |
| 3.7 | 14.76 | 9.65 | 11.91 | -4.46 | -0.01 | 0.02 | 3.65 | 5.97 | 4.02 | 2.01 | 0.10 | 0.17 | 3.539 | 0.642 | 24.08 | 33.5 |
| 3.8 | 16.52 | 10.99 | 11.37 | -4.82 | -0.05 | -0.07 | 5.73 | 6.58 | 4.89 | 0.74 | 0.15 | 0.27 | 3.684 | 0.779 | 29.99 | 34.7 |
| 3.9 | 16.92 | 10.97 | 11.13 | -5.20 | -0.19 | -0.32 | 7.95 | 6.62 | 4.62 | -1.15 | 0.10 | 0.18 | 3.708 | 0.863 | 34.10 | 34.5 |
| 4.0 | 17.16 | 12.01 | 12.48 | -4.52 | -0.15 | -0.26 | 10.97 | 7.15 | 5.24 | -3.34 | -0.09 | -0.13 | 3.860 | 1.009 | 40.89 | 36.2 |
| 4.1 | 15.10 | 12.81 | 12.84 | -2.02 | 0.00 | 0.00 | 14.92 | 8.83 | 7.92 | -5.33 | -0.01 | -0.03 | 3.924 | 1.345 | 55.90 | 39.1 |
| 4.2 | 9.79 | 11.13 | 9.80 | 1.13 | -0.18 | -0.27 | 15.81 | 10.93 | 9.51 | -4.30 | -0.01 | 0.00 | 3.611 | 1.673 | 71.22 | 39.9 |
| 4.3 | 7.76 | 10.02 | 8.94 | 1.94 | 0.05 | 0.08 | 12.68 | 9.93 | 7.43 | -2.47 | -0.15 | -0.19 | 3.340 | 1.499 | 65.34 | 37.0 |
| 4.4 | 8.47 | 10.59 | 10.24 | 1.85 | -0.04 | -0.11 | 10.84 | 9.82 | 7.27 | -0.97 | 0.16 | 0.28 | 3.410 | 1.365 | 60.86 | 36.4 |
| 4.5 | 10.76 | 11.90 | 11.47 | 0.99 | -0.29 | -0.54 | 11.24 | 10.61 | 9.08 | -0.70 | -0.06 | -0.11 | 3.656 | 1.410 | 64.33 | 38.3 |
| 4.6 | 11.13 | 12.33 | 10.13 | 1.33 | -0.10 | -0.18 | 14.60 | 13.31 | 11.56 | -1.31 | -0.34 | -0.63 | 3.773 | 1.743 | 81.27 | 41.6 |
| 4.7 | 7.34 | 10.27 | 8.03 | 2.87 | 0.20 | 0.36 | 17.22 | 16.74 | 12.53 | -0.23 | -0.26 | -0.45 | 3.623 | 2.139 | 101.89 | 44.3 |
| 4.8 | 4.75 | 6.51 | 5.82 | 1.57 | 0.34 | 0.58 | 14.37 | 16.23 | 12.10 | 2.02 | -0.02 | -0.01 | 3.242 | 2.195 | 106.77 | 43.0 |
| 4.9 | 5.59 | 5.47 | 4.90 | -0.41 | 0.14 | 0.20 | 14.61 | 15.71 | 11.15 | 1.03 | 0.34 | 0.58 | 3.172 | 2.178 | 108.19 | 42.5 |
| 5.0 | 4.35 | 5.34 | 4.77 | 0.93 | -0.32 | -0.55 | 14.54 | 13.94 | 10.20 | -0.54 | 0.14 | 0.19 | 3.048 | 2.115 | 107.17 | 41.4 |
| 5.1 | 4.49 | 7.46 | 4.78 | 2.36 | -0.07 | -0.10 | 15.61 | 17.47 | 10.92 | 1.93 | -0.31 | -0.55 | 3.261 | 2.249 | 116.27 | 43.6 |
| 5.2 | 0.87 | 0.79 | 3.31 | -0.52 | 0.27 | 0.50 | 16.89 | 21.34 | 10.71 | 3.56 | 0.05 | 0.09 | 3.004 | 2.715 | 143.07 | 47.3 |
| 5.3 | -1.52 | -4.19 | 2.87 | -2.14 | -0.07 | -0.13 | 13.81 | 16.31 | 9.68 | 1.84 | 0.16 | 0.30 | 2.485 | 2.669 | 143.37 | 47.4 |
| 5.4 | -1.27 | -4.02 | 3.18 | -2.29 | -0.05 | -0.09 | 11.80 | 12.65 | 9.37 | 0.71 | 0.02 | 0.03 | 2.302 | 2.449 | 134.06 | 45.7 |
| 5.5 | -0.35 | -2.83 | 2.62 | -2.07 | -0.08 | -0.15 | 10.48 | 10.23 | 9.32 | -0.32 | 0.08 | 0.15 | 2.216 | 2.258 | 125.89 | 43.6 |
| 5.6 | 0.26 | -1.44 | 2.83 | -1.34 | -0.18 | -0.31 | 11.31 | 10.45 | 8.79 | -0.73 | -0.01 | -0.03 | 2.318 | 2.196 | 124.67 | 42.0 |
| 5.7 | -0.83 | -2.10 | 2.69 | -1.06 | -0.14 | -0.23 | 10.95 | 10.21 | 8.96 | -0.60 | -0.13 | -0.22 | 2.232 | 2.250 | 129.98 | 43.0 |
| 5.8 | -0.64 | -1.93 | 2.71 | -1.09 | -0.01 | -0.02 | 10.31 | 9.73 | 8.66 | -0.49 | -0.18 | -0.29 | 2.193 | 2.182 | 128.26 | 42.0 |
| 5.9 | -0.45 | -2.42 | 3.06 | -1.69 | 0.08 | 0.11 | 10.67 | 9.46 | 8.98 | -1.03 | -0.09 | -0.15 | 2.210 | 2.196 | 131.31 | 42.9 |
| 6.0 | -1.88 | -2.97 | 2.58 | -0.91 | 0.01 | -0.01 | 11.02 | 8.46 | 9.98 | -2.20 | -0.01 | -0.03 | 2.132 | 2.303 | 140.06 | 45.3 |
| 6.1 | -2.88 | -2.60 | 1.38 | 0.24 | 0.00 | -0.01 | 9.60 | 7.14 | 9.83 | -2.08 | -0.08 | -0.17 | 1.949 | 2.273 | 140.50 | 44.9 |
| 6.2 | -2.26 | -1.55 | 0.82 | 0.57 | 0.02 | 0.04 | 8.00 | 6.34 | 9.40 | -1.44 | -0.05 | -0.10 | 1.868 | 2.118 | 133.11 | 41.7 |
| 6.3 | -1.12 | -0.27 | 0.69 | 0.72 | 0.02 | 0.04 | 8.70 | 6.70 | 8.94 | -1.76 | -0.06 | -0.13 | 1.986 | 2.043 | 130.48 | 38.8 |
| 6.4 | -2.37 | -0.09 | 0.23 | 1.99 | -0.04 | -0.04 | 9.23 | 7.79 | 8.91 | -1.27 | 0.00 | -0.01 | 1.992 | 2.171 | 140.80 | 41.4 |
| 6.5 | -2.91 | -0.68 | 0.14 | 1.97 | -0.11 | -0.17 | 8.34 | 8.60 | 8.14 | 0.22 | -0.24 | -0.39 | 1.909 | 2.190 | 144.26 | 43.1 |
| 6.6 | -3.37 | -2.27 | 0.44 | 0.97 | 0.22 | 0.39 | 7.70 | 8.69 | 8.38 | 0.89 | -0.27 | -0.45 | 1.831 | 2.255 | 150.86 | 45.0 |
| 6.7 | -3.27 | -3.07 | -0.14 | 0.16 | 0.27 | 0.44 | 6.49 | 7.09 | 8.49 | 0.53 | -0.06 | -0.10 | 1.659 | 2.217 | 150.53 | 45.8 |
| 6.8 | -2.49 | -2.33 | -0.49 | 0.14 | 0.27 | 0.46 | 5.82 | 5.76 | 8.04 | -0.07 | 0.03 | 0.06 | 1.582 | 2.067 | 142.43 | 43.1 |
| 6.9 | -1.55 | -0.98 | -0.26 | 0.51 | 0.24 | 0.40 | 5.90 | 5.78 | 7.68 | -0.08 | 0.17 | 0.28 | 1.672 | 1.930 | 134.97 | 38.9 |
| 7.0 | -1.34 | -0.83 | -0.12 | 0.43 | 0.04 | 0.07 | 6.85 | 6.92 | 8.41 | 0.07 | 0.25 | 0.42 | 1.826 | 2.025 | 143.66 | 39.8 |
| 7.1 | -2.38 | -1.81 | -1.64 | 0.48 | -0.01 | -0.02 | 7.24 | 6.97 | 8.50 | -0.23 | 0.11 | 0.16 | 1.714 | 2.210 | 159.00 | 44.1 |
| 7.2 | -2.98 | -1.75 | -1.72 | 1.05 | 0.02 | 0.07 | 6.33 | 6.25 | 7.13 | -0.09 | 0.16 | 0.25 | 1.543 | 2.129 | 155.33 | 44.0 |
| 7.3 | -2.67 | -1.22 | -1.44 | 1.26 | -0.10 | -0.14 | 5.75 | 6.39 | 7.38 | 0.53 | 0.17 | 0.31 | 1.576 | 2.064 | 152.72 | 43.1 |
| 7.4 | -2.28 | -1.18 | -2.06 | 0.94 | -0.14 | -0.24 | 5.71 | 7.21 | 6.82 | 1.29 | 0.05 | 0.10 | 1.580 | 2.083 | 156.20 | 43.7 |
| 7.5 | -2.44 | -2.41 | -1.31 | 0.06 | -0.11 | -0.20 | 6.13 | 7.83 | 6.28 | 1.44 | 0.02 | 0.03 | 1.581 | 2.134 | 162.20 | 43.8 |
| 7.6 | -3.12 | -3.48 | -0.99 | -0.28 | -0.15 | -0.25 | 5.94 | 7.15 | 7.25 | 1.07 | -0.04 | -0.08 | 1.533 | 2.210 | 170.20 | 46.2 |
| 7.7 | -3.39 | -4.07 | -2.22 | -0.59 | -0.03 | -0.05 | 5.23 | 6.21 | 7.77 | 0.84 | -0.16 | -0.27 | 1.404 | 2.280 | 177.96 | 49.4 |
| 7.8 | -3.11 | -3.70 | -3.16 | -0.48 | 0.08 | 0.13 | 4.69 | 5.15 | 7.00 | 0.39 | -0.04 | -0.07 | 1.265 | 2.219 | 175.41 | 50.0 |
| 7.9 | -2.90 | -3.34 | -3.20 | -0.37 | 0.01 | 0.00 | 4.65 | 5.26 | 6.36 | 0.57 | 0.01 | 0.03 | 1.250 | 2.170 | 173.78 | 48.9 |
| 8.0 | -2.88 | -3.73 | -3.65 | -0.74 | -0.02 | -0.05 | 4.55 | 5.00 | 6.20 | 0.38 | -0.01 | -0.04 | 1.192 | 2.200 | 178.39 | 50.4 |
| 8.1 | -3.03 | -3.58 | -3.99 | -0.45 | -0.01 | -0.01 | 4.69 | 4.59 | 5.28 | -0.08 | -0.07 | -0.14 | 1.111 | 2.184 | 179.31 | 51.8 |
| 8.2 | -3.67 | -3.91 | -3.89 | -0.21 | 0.09 | 0.17 | 4.22 | 4.52 | 4.78 | 0.29 | -0.05 | -0.08 | 1.021 | 2.207 | 183.39 | 54.4 |
| 8.3 | -3.46 | -4.09 | -4.02 | -0.54 | 0.06 | 0.10 | 3.28 | 3.60 | 4.19 | 0.30 | 0.05 | 0.09 | 0.860 | 2.144 | 180.37 | 57.2 |
| 8.4 | -2.84 | -3.58 | -3.81 | -0.65 | -0.02 | -0.04 | 2.98 | 3.09 | 3.40 | 0.11 | 0.02 | 0.03 | 0.786 | 2.006 | 170.81 | 56.0 |
| 8.5 | -2.48 | -3.23 | -3.28 | -0.66 | 0.01 | 0.02 | 3.15 | 2.94 | 3.01 | -0.17 | -0.07 | -0.11 | 0.796 | 1.905 | 164.12 | 53.4 |
| 8.6 | -2.57 | -3.07 | -3.02 | -0.45 | 0.12 | 0.21 | 3.22 | 2.79 | 2.79 | -0.36 | -0.03 | -0.04 | 0.784 | 1.871 | 163.05 | 53.3 |
| 8.7 | -2.58 | -2.80 | -2.62 | -0.21 | 0.09 | 0.16 | 3.01 | 2.62 | 2.48 | -0.34 | 0.09 | 0.16 | 0.752 | 1.798 | 158.58 | 52.7 |
| 8.8 | -2.49 | -2.65 | -2.15 | -0.14 | 0.01 | 0.01 | 2.90 | 2.66 | 2.50 | -0.21 | 0.11 | 0.20 | 0.772 | 1.739 | 155.09 | 50.0 |
| 8.9 | -2.44 | -2.62 | -1.94 | -0.15 | -0.06 | -0.10 | 2.70 | 2.51 | 2.69 | -0.16 | 0.07 | 0.12 | 0.770 | 1.711 | 154.32 | 49.2 |
| 9.0 | -2.16 | -2.40 | -1.94 | -0.22 | -0.04 | -0.08 | 2.56 | 2.37 | 2.77 | -0.16 | 0.01 | 0.03 | 0.772 | 1.662 | 151.64 | 47.9 |
| 9.1 | -2.01 | -2.29 | -1.93 | -0.26 | -0.02 | -0.04 | 2.83 | 2.48 | 2.81 | -0.31 | 0.02 | 0.03 | 0.817 | 1.657 | 152.81 | 46.3 |
| 9.2 | -2.39 | -2.43 | -2.06 | -0.04 | -0.05 | -0.08 | 2.83 | 2.37 | 2.77 | -0.42 | 0.03 | 0.05 | 0.780 | 1.703 | 158.81 | 49.0 |
| 9.3 | -2.38 | -2.30 | -2.14 | 0.07 | -0.07 | -0.11 | 2.46 | 2.09 | 2.58 | -0.32 | -0.03 | -0.05 | 0.712 | 1.668 | 157.20 | 50.5 |
| 9.4 | -2.24 | -2.00 | -2.05 | 0.20 | -0.02 | -0.02 | 2.36 | 2.02 | 2.26 | -0.30 | -0.07 | -0.11 | 0.690 | 1.604 | 152.84 | 49.3 |
| 9.5 | -2.29 | -1.91 | -1.80 | 0.33 | 0.04 | 0.07 | 2.31 | 2.22 | 2.24 | -0.08 | -0.06 | -0.09 | 0.712 | 1.584 | 152.53 | 47.4 |
| 9.6 | -2.30 | -2.08 | -1.84 | 0.20 | 0.05 | 0.08 | 2.04 | 2.19 | 2.26 | 0.13 | 0.01 | 0.02 | 0.679 | 1.592 | 154.90 | 49.3 |
| 9.7 | -2.11 | -2.09 | -1.86 | 0.03 | 0.01 | 0.03 | 1.84 | 2.01 | 2.02 | 0.16 | 0.02 | 0.03 | 0.630 | 1.554 | 152.78 | 50.4 |
| 9.8 | -1.92 | -2.04 | -1.63 | -0.10 | 0.03 | 0.05 | 1.76 | 1.92 | 1.84 | 0.14 | 0.01 | 0.02 | 0.615 | 1.497 | 148.66 | 49.3 |
| 9.9 | -1.76 | -2.02 | -1.40 | -0.23 | 0.02 | 0.03 | 1.80 | 1.76 | 1.86 | -0.03 | 0.04 | 0.08 | 0.621 | 1.453 | 145.82 | 47.4 |
| 10.0 | -1.77 | -1.89 | -1.33 | -0.10 | -0.01 | -0.02 | 1.90 | 1.65 | 1.98 | -0.22 | 0.04 | 0.07 | 0.640 | 1.439 | 145.87 | 46.6 |
| 10.1 | -1.95 | -1.86 | -1.42 | 0.08 | -0.02 | -0.04 | 1.76 | 1.57 | 2.00 | -0.15 | 0.03 | 0.04 | 0.611 | 1.455 | 148.94 | 48.4 |
| 10.2 | -1.78 | -1.70 | -1.46 | 0.06 | -0.03 | -0.04 | 1.44 | 1.40 | 1.80 | -0.03 | 0.03 | 0.05 | 0.555 | 1.397 | 144.44 | 49.5 |
| 10.3 | -1.54 | -1.52 | -1.26 | 0.02 | -0.06 | -0.10 | 1.48 | 1.43 | 1.66 | -0.05 | 0.02 | 0.03 | 0.574 | 1.330 | 138.87 | 46.0 |
| 10.4 | -1.51 | -1.48 | -1.08 | 0.03 | -0.05 | -0.08 | 1.49 | 1.42 | 1.72 | -0.06 | -0.02 | -0.04 | 0.591 | 1.306 | 137.67 | 44.5 |
| 10.5 | -1.40 | -1.33 | -1.01 | 0.06 | -0.03 | -0.04 | 1.49 | 1.44 | 1.83 | -0.04 | -0.04 | -0.07 | 0.621 | 1.277 | 135.91 | 42.1 |
| 10.6 | -1.41 | -1.37 | -1.09 | 0.04 | 0.01 | 0.02 | 1.55 | 1.53 | 1.88 | -0.02 | -0.05 | -0.07 | 0.634 | 1.301 | 139.80 | 42.2 |
| 10.7 | -1.45 | -1.38 | -1.04 | 0.06 | 0.02 | 0.04 | 1.49 | 1.47 | 1.85 | -0.02 | 0.00 | -0.01 | 0.620 | 1.293 | 140.19 | 42.6 |
| 10.8 | -1.45 | -1.42 | -1.14 | 0.02 | 0.00 | 0.00 | 1.37 | 1.43 | 1.95 | 0.05 | 0.00 | 0.01 | 0.606 | 1.305 | 142.88 | 44.1 |
| 10.9 | -1.29 | -1.31 | -1.22 | -0.02 | -0.01 | -0.02 | 1.26 | 1.25 | 1.78 | 0.00 | -0.01 | -0.02 | 0.566 | 1.263 | 139.55 | 44.7 |
| 11.0 | -1.15 | -1.16 | -1.14 | -0.01 | 0.02 | 0.02 | 1.41 | 1.39 | 1.73 | -0.03 | -0.02 | -0.03 | 0.612 | 1.236 | 137.78 | 40.9 |
| 11.1 | -1.36 | -1.34 | -1.19 | 0.02 | 0.01 | 0.02 | 1.51 | 1.43 | 1.71 | -0.06 | 0.00 | 0.00 | 0.602 | 1.288 | 144.93 | 43.2 |
| 11.2 | -1.47 | -1.37 | -1.16 | 0.08 | 0.02 | 0.03 | 1.26 | 1.23 | 1.58 | -0.02 | -0.01 | -0.01 | 0.533 | 1.272 | 144.37 | 46.5 |
| 11.3 | -1.33 | -1.28 | -1.08 | 0.04 | 0.02 | 0.03 | 1.09 | 1.13 | 1.61 | 0.03 | 0.02 | 0.02 | 0.521 | 1.225 | 140.25 | 46.1 |
| 11.5 | -1.17 | -1.19 | -1.16 | -0.02 | -0.01 | -0.01 | 1.05 | 1.06 | 1.59 | 0.01 | 0.01 | 0.01 | 0.515 | 1.199 | 139.72 | 45.5 |
| 12.0 | -1.04 | -0.96 | -0.99 | 0.07 | 0.01 | 0.01 | 1.01 | 1.03 | 1.20 | 0.02 | -0.01 | -0.01 | 0.486 | 1.111 | 135.10 | 43.6 |
| 12.5 | -0.77 | -0.76 | -0.83 | 0.01 | -0.01 | -0.02 | 0.75 | 0.80 | 0.89 | 0.05 | -0.01 | -0.02 | 0.415 | 0.978 | 123.90 | 44.0 |
| 13.0 | -0.56 | -0.64 | -0.55 | -0.07 | 0.01 | 0.01 | 0.67 | 0.70 | 0.75 | 0.02 | 0.00 | 0.00 | 0.408 | 0.865 | 114.00 | 40.3 |
| 13.5 | -0.52 | -0.53 | -0.51 | -0.01 | -0.01 | -0.01 | 0.63 | 0.63 | 0.83 | 0.00 | 0.01 | 0.02 | 0.417 | 0.832 | 113.90 | 38.6 |
| 14.0 | -0.37 | -0.40 | -0.46 | -0.02 | 0.01 | 0.01 | 0.52 | 0.48 | 0.67 | -0.03 | 0.00 | 0.00 | 0.376 | 0.742 | 105.35 | 38.8 |
| 14.5 | -0.28 | -0.25 | -0.35 | 0.02 | -0.02 | -0.03 | 0.50 | 0.49 | 0.56 | -0.01 | -0.01 | -0.01 | 0.387 | 0.666 | 97.94 | 34.5 |
| 15.0 | -0.18 | -0.20 | -0.17 | -0.01 | 0.00 | 0.00 | 0.43 | 0.44 | 0.55 | 0.01 | -0.01 | -0.01 | 0.404 | 0.589 | 89.56 | 30.5 |
| 15.5 | -0.09 | -0.11 | -0.14 | -0.01 | 0.01 | 0.02 | 0.43 | 0.44 | 0.48 | 0.01 | 0.00 | 0.00 | 0.418 | 0.536 | 84.17 | 27.2 |
| 16.0 | -0.01 | -0.03 | -0.06 | -0.01 | 0.00 | 0.00 | 0.42 | 0.41 | 0.43 | -0.01 | 0.00 | 0.01 | 0.440 | 0.477 | 77.34 | 23.6 |
| 16.5 | 0.05 | 0.03 | 0.06 | -0.02 | -0.01 | -0.01 | 0.39 | 0.40 | 0.39 | 0.01 | 0.00 | 0.01 | 0.470 | 0.417 | 69.76 | 19.4 |
| 17.0 | 0.11 | 0.11 | 0.12 | -0.01 | 0.00 | -0.01 | 0.38 | 0.36 | 0.44 | -0.01 | 0.00 | -0.01 | 0.511 | 0.385 | 66.34 | 16.0 |
| 17.5 | 0.11 | 0.13 | 0.11 | 0.01 | 0.01 | 0.01 | 0.36 | 0.35 | 0.42 | -0.01 | 0.00 | 0.01 | 0.504 | 0.371 | 65.81 | 16.0 |
| 18.0 | 0.15 | 0.17 | 0.16 | 0.02 | 0.00 | -0.01 | 0.30 | 0.31 | 0.39 | 0.01 | 0.00 | 0.00 | 0.515 | 0.324 | 59.08 | 14.2 |
| 18.5 | 0.24 | 0.23 | 0.19 | 0.00 | 0.00 | 0.00 | 0.30 | 0.32 | 0.32 | 0.02 | 0.00 | 0.01 | 0.551 | 0.285 | 53.36 | 11.4 |
| 19.0 | 0.24 | 0.22 | 0.23 | -0.01 | 0.00 | 0.00 | 0.31 | 0.33 | 0.32 | 0.01 | -0.01 | -0.01 | 0.557 | 0.286 | 55.03 | 11.1 |
| 19.5 | 0.25 | 0.22 | 0.26 | -0.02 | 0.00 | 0.01 | 0.30 | 0.29 | 0.30 | -0.01 | 0.00 | 0.01 | 0.563 | 0.267 | 52.73 | 10.5 |
| 20.0 | 0.31 | 0.29 | 0.30 | -0.02 | 0.00 | 0.00 | 0.25 | 0.24 | 0.27 | -0.02 | 0.00 | 0.00 | 0.587 | 0.216 | 43.76 | 8.5 |
| 20.5 | 0.34 | 0.35 | 0.36 | 0.00 | 0.00 | 0.00 | 0.21 | 0.20 | 0.25 | -0.01 | 0.00 | 0.00 | 0.618 | 0.180 | 37.30 | 6.7 |
| 21.0 | 0.39 | 0.39 | 0.39 | 0.00 | 0.00 | 0.00 | 0.25 | 0.25 | 0.30 | 0.00 | 0.00 | 0.01 | 0.657 | 0.201 | 42.75 | 5.7 |
| 21.5 | 0.39 | 0.38 | 0.37 | -0.01 | 0.00 | -0.01 | 0.23 | 0.24 | 0.28 | 0.01 | -0.01 | -0.01 | 0.643 | 0.191 | 41.69 | 6.0 |
| 22.0 | 0.41 | 0.38 | 0.39 | -0.02 | 0.00 | 0.00 | 0.22 | 0.22 | 0.26 | 0.00 | 0.00 | 0.00 | 0.651 | 0.180 | 40.06 | 5.6 |
| 22.5 | 0.43 | 0.41 | 0.38 | -0.01 | 0.00 | 0.00 | 0.19 | 0.18 | 0.21 | -0.01 | 0.00 | 0.00 | 0.653 | 0.149 | 33.89 | 5.2 |
| 23.0 | 0.45 | 0.44 | 0.42 | -0.01 | 0.00 | 0.00 | 0.18 | 0.17 | 0.18 | -0.01 | 0.00 | 0.00 | 0.672 | 0.131 | 30.46 | 4.4 |
| 23.5 | 0.45 | 0.46 | 0.45 | 0.01 | 0.00 | 0.00 | 0.16 | 0.15 | 0.16 | -0.01 | 0.00 | 0.00 | 0.684 | 0.117 | 27.79 | 4.0 |
| 24.0 | 0.48 | 0.49 | 0.48 | 0.00 | 0.00 | 0.00 | 0.14 | 0.14 | 0.15 | 0.00 | 0.00 | 0.00 | 0.703 | 0.104 | 25.36 | 3.4 |

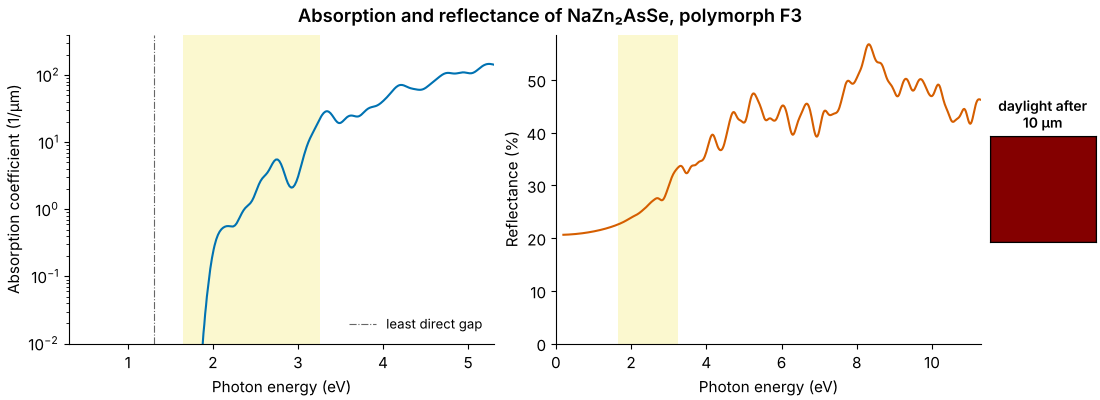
Ordering F3-9 (P1). The absorption coefficient of the mean permittivity (left), and the reflectance face on as a mean over polarisations, smoothed by 0.05 eV (middle), moved up by 0.41 eV to HSE06's gap. Yellow marks the visible range. The square is the colour of daylight after 10 µm of the crystal, with no loss to reflection.

Daylight that has passed 10 µm of the crystal has the CIELAB coordinates L* 22, a* 61, b* 39, which is dark red. With no shift it has L* 0, a* 1, b* 0, which is black. Daylight and the eye are the CIE's standards, D65 and the observer of 1931.

These are the most prominent peaks of the mean ε₂ between bands below 11 eV, after smoothing by 0.1 eV. The shares are those of the transitions within 0.25 eV of each, by the shells on which they start and end.

| Energy (eV) | ε₂ | Largest shares |
| --- | --- | --- |
| 5.16 | 14.77 | Se p → Zn s 13% and As p → Zn s 10% |

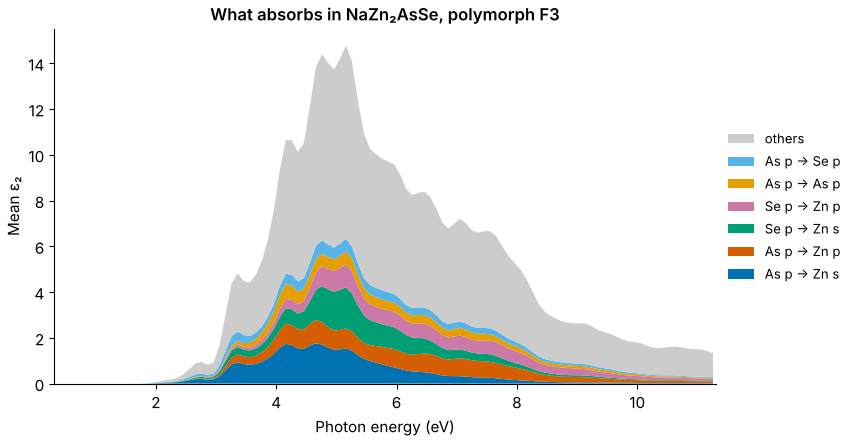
Ordering F3-9 (P1). The mean ε₂, moved up by 0.41 eV to HSE06's gap, smoothed by 0.1 eV and split by the shells on which its transitions start and end. The shares are those at the coarser mesh's points, by the states' weights in the atoms' spheres.

#### Energy loss and films

A fast electron loses energy in proportion to −Im(1/ε), which peaks at a plasmon, where ε₁ passes through zero. A peak at which ε₁ stays far from zero comes from transitions between bands, and the main plasmon can lie above the range shown. Local fields, which are left out, move such peaks, and transitions above 30 eV count here only by their static part.

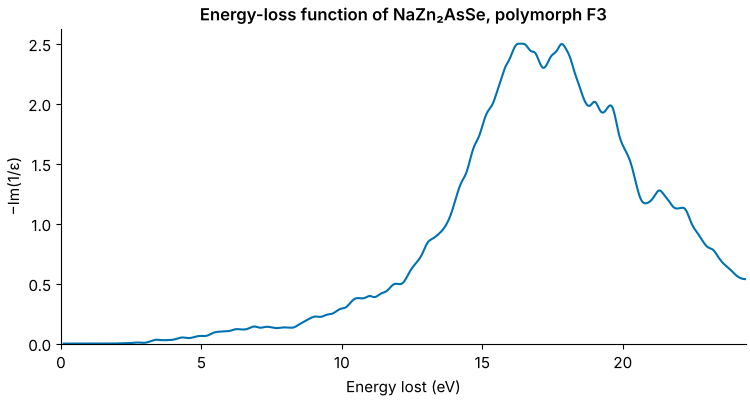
Ordering F3-9 (P1). The loss function of the mean permittivity, as fast electrons would see it at small angles, moved up by 0.41 eV to HSE06's gap, smoothed by 0.1 eV.

| Peak (eV) | −Im(1/ε) | ε₁ there | ε₂ there |
| --- | --- | --- | --- |
| 16.42 | 2.50 | 0.04 | 0.40 |

A free-standing film of thickness d passes the share |(1 − r²) e^(iδ) / (1 − r² e^(2iδ))|² of the light, with r = (√ε − 1)/(√ε + 1) and δ = 2π √ε d/λ. The table gives it in %, for the mean permittivity.

| Wavelength (nm) | 50 nm | 200 nm | 1000 nm |
| --- | --- | --- | --- |
| 193 | 0.1 | 0.0 | 0.0 |
| 248 | 0.2 | 0.0 | 0.0 |
| 355 | 24.0 | 1.0 | 0.0 |
| 405 | 51.1 | 12.3 | 0.1 |
| 486 | 35.7 | 25.2 | 4.6 |
| 589 | 36.5 | 84.9 | 47.1 |
| 656 | 39.3 | 56.3 | 59.5 |
| 1064 | 57.8 | 99.0 | 80.4 |
| 1550 | 73.3 | 52.6 | 42.7 |
| 2500 | 87.4 | 44.3 | 80.4 |

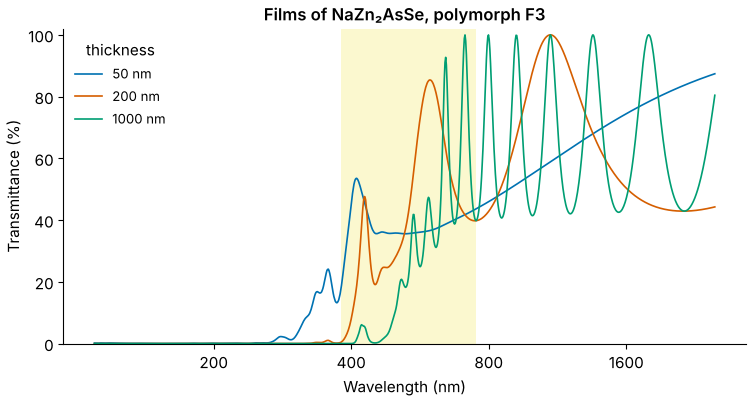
Ordering F3-9 (P1). The transmittance of free-standing films of fine grains, with their interference fringes, moved up by 0.41 eV to HSE06's gap. Yellow marks the visible range.

#### Refractive index

Under the gap the principal indices are the roots of the tensor's eigenvalues, and the birefringence is the greatest less the least. The lattice's part, which lowers the index in the infrared, is left out.

| Wavelength (nm) | Least | Middle | Greatest | Mean | Birefringence |
| --- | --- | --- | --- | --- | --- |
| 1064 | 2.604 | 2.726 | 2.863 | 2.731 | 0.258 |
| 1550 | 2.571 | 2.693 | 2.817 | 2.694 | 0.246 |
| 2500 | 2.554 | 2.675 | 2.794 | 2.674 | 0.240 |
| 5000 | 2.547 | 2.667 | 2.783 | 2.666 | 0.237 |

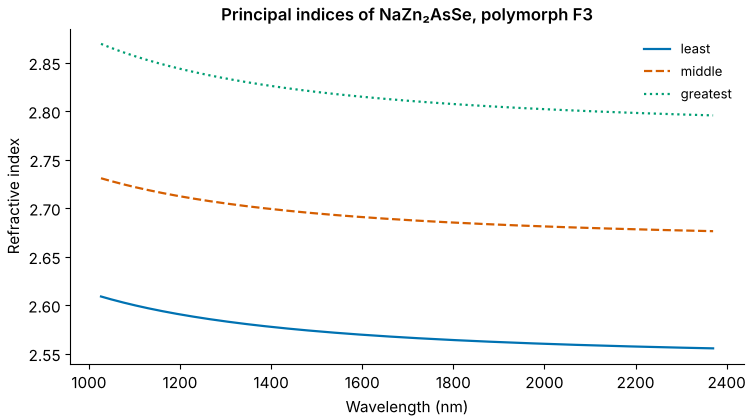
Ordering F3-9 (P1). The three principal refractive indices where the crystal doesn't absorb by direct transitions, moved up by 0.41 eV to HSE06's gap. The lattice's part is left out.

Up to 0.98 eV the mean permittivity fits Sellmeier's form n² = 2.9990 + 4.1009 λ²/(λ² − 0.09331), with λ in µm, and misses by 1.1e-05 as a root mean square. From it come the group index, n − λ dn/dλ, and the dispersion of the group velocity, λ³/(2πc²) d²n/dλ². The lattice's part, which turns the dispersion negative in the infrared, is left out.

| Wavelength (nm) | Index | Group index | Dispersion (fs²/mm) |
| --- | --- | --- | --- |
| 1550 | 2.695 | 2.759 | 551 |
| 2500 | 2.676 | 2.700 | 319 |

#### Excitons

The band structure's run gave the edges' curvatures along x, y and z, as inverse masses in units of the free electron's: 2.299, 1.848, 0.000 for holes and 6.845, 6.824, 3.843 for electrons. Their means are 1.382 and 5.837, so the reduced mass is μ = 1/(1.382 + 5.837) = 0.139. With the electronic permittivity ε = 7.10, the hydrogen model binds an exciton by 13.606 eV × μ/ε² = 37 meV, at a radius of 0.529 Å × ε/μ = 27.1 Å. The model leaves out the masses' anisotropy, and the lattice's own screening, which would lower the binding. kT at 300 K is 25.9 meV.

#### As a solar absorber

A film of thickness d with a mirror behind it absorbs the share 1 − exp(−2αd) of each energy in the standard spectrum AM1.5G (ASTM G173, 1000 W/m²), which gives its short-circuit current J. Its dark current is taken as the emission of a perfect absorber with its gap of 1.3077 eV, without spin–orbit coupling, at 300 K: J₀ = 2πq (kT)³ (x² + 2x + 2) exp(−x)/(h³c²) = 7.83e-17 mA/cm², with q the electron's charge and x the gap over kT. So a weak edge lowers the current, and isn't allowed to raise the open-circuit voltage, V = kT ln(J/J₀ + 1)/q. The efficiency is the greatest power on the diode's curve, J × V × the fill factor, over the sunlight's. All the sunlight above the gap would give 35.7 mA/cm² and 33.2%, which is Shockley and Queisser's limit. Defects, reflection and transport are left out.

| Thickness (nm) | J (mA/cm²) | Share of the light above the gap (%) | V (V) | Fill factor | Efficiency (%) |
| --- | --- | --- | --- | --- | --- |
| 50 | 3.20 | 9 | 0.989 | 0.881 | 2.8 |
| 100 | 4.87 | 14 | 1.000 | 0.882 | 4.3 |
| 200 | 7.00 | 20 | 1.009 | 0.883 | 6.2 |
| 500 | 10.18 | 29 | 1.019 | 0.884 | 9.2 |
| 1000 | 12.50 | 35 | 1.024 | 0.884 | 11.3 |
| 2000 | 14.43 | 40 | 1.028 | 0.885 | 13.1 |
| 5000 | 15.94 | 45 | 1.030 | 0.885 | 14.5 |

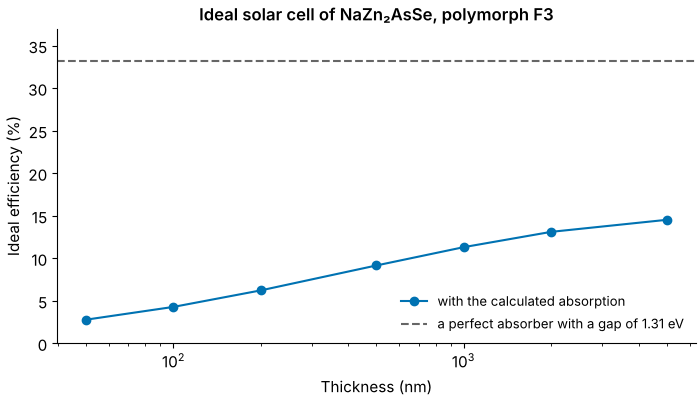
Ordering F3-9 (P1). An ideal solar cell's efficiency against the film's thickness, with two passes of the light and a perfect absorber's dark current.

#### Error bars

Each value was found again from the coarser mesh's spectrum, and with the gap raised by its own error bar. Its error bar is the root of the sum of the two changes' squares. That covers the sampling of the Brillouin zone alone, and not along a₃, where both meshes have the same count. The last column has each value with r²SCAN+rVV10's own gap, and so shows how much it hangs on the functional. Neither covers excitons, local fields or the lattice's motion.

|  | Finer mesh | Coarser mesh | Gap raised by its error bar | ± | With no shift |
| --- | --- | --- | --- | --- | --- |
| Mean electronic permittivity after the shift | 7.100 | 6.862 | 6.938 | 0.287 | 7.623 |
| Least principal permittivity | 6.472 | 6.429 | 6.333 | 0.146 | 6.921 |
| Greatest principal permittivity | 7.729 | 7.167 | 7.540 | 0.593 | 8.343 |
| Mean index at 1550 nm | 2.6936 | 2.6461 | 2.6606 | 0.0579 | – |
| Birefringence at 1550 nm without local fields | 0.2459 | 0.1449 | 0.2383 | 0.1013 | – |
| Energy at which absorption first reaches 1 per µm (eV) | 2.369 | 2.760 | 2.496 | 0.412 | 2.027 |
| Absorption 0.5 eV above the least direct gap (1/µm) | 0.00 | 0.00 | 0.00 | 0.00 | 0.00 |
| Absorption 1 eV above the least direct gap (1/µm) | 0.72 | 0.00 | 0.77 | 0.73 | 0.59 |
| Ideal solar efficiency of a 500 nm film (%) | 9.16 | 3.15 | 8.37 | 6.06 | 9.53 |
| Ideal solar efficiency of a 2 µm film (%) | 13.11 | 4.11 | 12.10 | 9.06 | 13.47 |
| Solar limit of a perfect absorber with the same gap (%) | 33.23 | 33.23 | 32.75 | 0.48 | 29.36 |
| Reflectance at 589 nm (%) | 24.26 | 23.03 | 23.55 | 1.42 | 27.17 |

The error bar of HSE06's gaps is the 0.1423 eV between its two meshes, and covers the mesh alone.

### Ordering F3-1 (Cm)

#### Set-up

The cell has 60 atoms, and these vectors in Å, which fix the axes x, y and z and all fractional coordinates: a₁ = (7.0797, -0.0004, 0.0001); a₂ = (-3.5397, 6.1321, 0.0001); a₃ = (-0.0010, -0.0010, 29.1398). The ground state is that of r²SCAN+rVV10 in VASP, at 600 eV on a 4×4×1 mesh, with 624 valence electrons.

```
       N       E                     dE             d eps       ncg     rms          rms(c)
DAV:   1    -0.626064090958E+03   -0.62606E+03   -0.15745E+01 10620   0.203E+01    0.417E+00
DAV:   2    -0.625627516129E+03    0.43657E+00   -0.28214E+00 10365   0.190E+01    0.150E+00
DAV:   3    -0.625622000977E+03    0.55152E-02   -0.50681E-01 11880   0.106E+01    0.673E-01
DAV:   4    -0.625615883438E+03    0.61175E-02   -0.10186E-01 11775   0.541E+00    0.261E-01
DAV:   5    -0.625616594632E+03   -0.71119E-03   -0.24297E-02 11745   0.137E+00    0.142E-01
DAV:   6    -0.625615813905E+03    0.78073E-03   -0.61293E-03  9720   0.118E+00    0.804E-02
DAV:   7    -0.625615009333E+03    0.80457E-03   -0.14536E-03 10530   0.573E-01    0.316E-02
DAV:   8    -0.625614718671E+03    0.29066E-03   -0.32008E-04 10095   0.261E-01    0.137E-02
DAV:   9    -0.625614606805E+03    0.11187E-03   -0.15975E-04  8070   0.106E-01    0.697E-03
DAV:  10    -0.625614580176E+03    0.26629E-04   -0.25947E-05  5775   0.858E-02    0.336E-03
DAV:  11    -0.625614568223E+03    0.11953E-04   -0.61879E-06  4740   0.286E-02
   1 F= -.62561457E+03 E0= -.62561457E+03  d E =-.118066E-13
```

Its density was then held while many empty bands were found on other meshes. ε₂ is the sum of the squared dipoles of all the vertical transitions at each energy, broadened by Gaussians of 0.1 eV, since tetrahedra need too much memory in so large a cell. This treats electrons and holes as independent, so it has no excitons, no local fields and no transitions that need a phonon. These are the optical run's main settings.

```
ENCUT = 600
NBANDS = 661
ISMEAR = 0
SIGMA = 0.1
METAGGA = R2SCAN
LUSE_VDW = True
BPARAM = 11.95
CPARAM = 0.0093
ICHARG = 11
LOPTICS = True
OMEGAMAX = 120
NEDOS = 12001
CSHIFT = 1e-06
```

#### Convergence

Both meshes are moved off Γ by half a step, along each axis that has more than one point. A point that lies right on a light band's edge gives that edge too much weight, and here the edge is at Γ.

On the 2×2×1 mesh VASP's real part begins with the static tensor:

```
  frequency dependent      REAL DIELECTRIC FUNCTION (independent particle, no local field effects) density-density
     E(ev)        X           Y           Z
    0.000000    7.519000    7.607328    6.783943
```

On the 3×3×1 mesh VASP's real part begins with the static tensor:

```
  frequency dependent      REAL DIELECTRIC FUNCTION (independent particle, no local field effects) density-density
     E(ev)        X           Y           Z
    0.000000    7.773162    8.152144    6.829776
```

| Mesh | Distinct points | Bands | Complete to (eV) | Least direct gap (eV) | ε₁(0) along x | Along y | Along z | Mean |
| --- | --- | --- | --- | --- | --- | --- | --- | --- |
| 2×2×1 | 2 | 720 | 24.62 | 2.203 | 7.518 | 7.606 | 6.783 | 7.302 |
| 3×3×1 | 5 | 720 | 24 | 1.541 | 7.772 | 8.150 | 6.829 | 7.583 |

A run is complete up to its top band's lowest level, measured from the valence top. VASP rounds the number of bands up to suit its processors, so two meshes can have unlike numbers. The finer mesh is the one used from here on. As a check, the static limit was also summed directly from the dipoles at the mesh's points, as ε = 1 + (8π e²/V) Σ w r²/ΔE, where r² is the squared dipole as a mean over x, y and z, with e² = 14.400 eV Å, V = 1265.01 Å³ and w each point's weight with its spins. That gives 7.583, against 7.585 from VASP. Up to 22 eV, where both runs are complete, this sum is 7.264 on the coarser mesh and 7.546 on the finer. The table shows how this sum and the oscillator strengths build up with the transitions' energy.

| Up to (eV) | ε₁(0) so far | Electrons' worth of strength |
| --- | --- | --- |
| 2 | 1.024 | 0.07 |
| 3 | 1.537 | 3.73 |
| 4 | 2.722 | 18.18 |
| 5 | 4.642 | 53.92 |
| 6 | 5.734 | 83.84 |
| 7 | 6.434 | 110.82 |
| 8 | 6.905 | 134.83 |
| 9 | 7.104 | 147.95 |
| 10 | 7.229 | 158.19 |
| 12 | 7.377 | 174.33 |
| 14 | 7.444 | 184.58 |
| 16 | 7.484 | 192.65 |
| 18 | 7.512 | 200.02 |
| 20 | 7.531 | 206.45 |
| 22 | 7.546 | 212.35 |
| 24 | 7.555 | 216.79 |
| 26 | 7.562 | 220.89 |
| 28 | 7.567 | 224.37 |
| 30 | 7.572 | 227.62 |
| all | 7.583 | 244.61 |

A complete set of bands would give about the cell's 624 electrons, so 379 are missing, all in transitions above 24 eV. One electron's strength at the energy ΔE adds (4π e² ħ²/mV)/ΔE² = 1.09 eV²/ΔE² to the static permittivity. So the permittivity here is too low, by at most 379 × 1.09/24² = 0.72, and by less as far as those transitions lie higher.

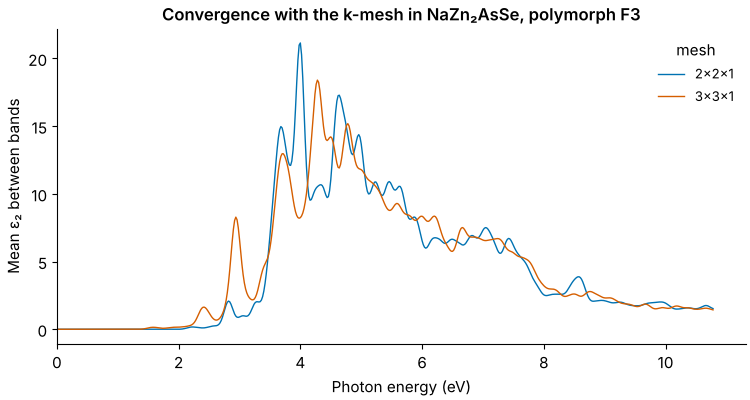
Ordering F3-1 (Cm). The mean ε₂ of transitions between bands on each k-mesh, as calculated, with no shift and no further smoothing.

#### The gap

The band edges were sought on the finer mesh and in a further run at the held density, at Γ and at the band edges' own points. These are VASP's levels in eV round the gap, where the edges and the least direct gap lie.

```
 k-point     2 :       0.0000    0.0000    0.0000
  band No.  band energies     occupation
    311       3.0562      2.00000
    312       3.0571      2.00000
    313       3.8527      0.00000
    314       4.2127      0.00000
```

So r²SCAN+rVV10 has the valence top at Γ and the conduction bottom at Γ, and its gap is 3.8527 − 3.0571 = 0.796 eV. The least direct gap is 0.796 eV, at Γ.

A semilocal functional tends to make gaps too narrow, so the levels were calculated again in the hybrid HSE06. A gap needs fewer k-points than a spectrum does. It was run at 500 eV on a 2×2×1 mesh, with the band edges' own points added at no weight where the mesh lacks them. r²SCAN was run first with the same settings and no rVV10, to give the starting orbitals and a gap to compare with.

```
 k-point     1 :       0.0000    0.0000    0.0000
  band No.  band energies     occupation
    311       3.0756      2.00000
    312       3.0765      2.00000
    313       3.9046      0.00000
    314       4.2514      0.00000
```

Its gap is 3.9046 − 3.0765 = 0.828 eV, and its least direct gap among these few points 0.828 eV. The hybrid then took these settings and cycles.

```
ENCUT = 500
NBANDS = 345
GGA = PE
LHFCALC = True
HFSCREEN = 0.20787
PRECFOCK = Fast
```

```
       N       E                     dE             d eps       ncg     rms          rms(c)
DAV:   1    -0.207052650581E+03   -0.20705E+03   -0.19437E+01  4200   0.338E+01    0.659E+00
DAV:   2    -0.207313368390E+03   -0.26072E+00   -0.30006E+00  4365   0.636E+00    0.538E+00
DAV:   3    -0.207268416855E+03    0.44952E-01   -0.14179E-01  3870   0.295E+00    0.398E+00
DAV:   4    -0.207250283472E+03    0.18133E-01   -0.42820E-02  3495   0.142E+00    0.282E+00
DAV:   5    -0.207242227652E+03    0.80558E-02   -0.87738E-03  2790   0.494E-01    0.203E+00
DAV:   6    -0.207237630356E+03    0.45973E-02   -0.25753E-03  1965   0.239E-01    0.146E+00
DAV:   7    -0.207235012895E+03    0.26175E-02   -0.13867E-03  1695   0.185E-01    0.108E+00
DAV:   8    -0.207233562401E+03    0.14505E-02   -0.11057E-03  1590   0.218E-01    0.789E-01
DAV:   9    -0.207232792838E+03    0.76956E-03   -0.11361E-03  1575   0.160E-01    0.560E-01
DAV:  10    -0.207232394193E+03    0.39865E-03   -0.83914E-04  1560   0.181E-01
   1 F= -.20723239E+03 E0= -.20723239E+03  d E =-.267082E-30
```

These are its levels at every point that was run.

```
 k-point     1 :       0.0000    0.0000    0.0000
  band No.  band energies     occupation
    311       2.8308      2.00000
    312       2.8317      2.00000
    313       4.0218      0.00000
    314       4.4712      0.00000
 k-point     2 :       0.5000    0.0000    0.0000
  band No.  band energies     occupation
    311       1.6134      2.00000
    312       1.6135      2.00000
    313       4.6564      0.00000
    314       4.9722      0.00000
 k-point     3 :       0.0000    0.5000    0.0000
  band No.  band energies     occupation
    311       1.6123      2.00000
    312       1.6124      2.00000
    313       4.6576      0.00000
    314       4.9721      0.00000
 k-point     4 :       0.5000    0.5000    0.0000
  band No.  band energies     occupation
    311       1.6148      2.00000
    312       1.6149      2.00000
    313       4.6590      0.00000
    314       4.9732      0.00000
```

The valence top lies at Γ and the conduction bottom at Γ, so the gap is 4.0218 − 2.8317 = 1.190 eV. Among these points the least direct gap is 1.190 eV, at Γ. At the same settings the hybrid thus changes the gap by +0.362 eV. Those settings, with no rVV10, a lower cutoff and fewer points, take the gap from r²SCAN+rVV10's 0.796 to 0.828 eV, which no error bar here covers. Against the gap of the spectrum's own bands, HSE06's lies 1.1901 − 0.7956 = 0.3945 eV higher. Moving all their empty levels up by that puts their least direct gap at 0.796 + 0.395 = 1.19 eV.

For an error bar both were run again on a 1×1×1 mesh. First r²SCAN, then HSE06:

```
 k-point     1 :       0.0000    0.0000    0.0000
  band No.  band energies     occupation
    311       3.1135      2.00000
    312       3.1145      2.00000
    313       3.9176      0.00000
    314       4.2682      0.00000
```

```
 k-point     1 :       0.0000    0.0000    0.0000
  band No.  band energies     occupation
    311       2.7253      2.00000
    312       2.7262      2.00000
    313       4.0805      0.00000
    314       4.5640      0.00000
```

Here the gaps are 3.9176 − 3.1145 = 0.803 eV and 4.0805 − 2.7262 = 1.354 eV, so the hybrid's change is +0.551 eV. HSE06's gaps on the two meshes differ by |1.1901 − 1.3543| = 0.1642 eV.

Heavy atoms' orbitals make up part of the band edges, so r²SCAN was also run with spinors and spin–orbit coupling, self-consistently on a 2×2×1 mesh with the band edges' own points added. Without the coupling it gave edges that are already printed above. These are the edges with it, where each level holds one electron.

```
 k-point     1 :       0.0000    0.0000    0.0000
  band No.  band energies     occupation
    621       3.0710      1.00000
    622       3.0711      1.00000
    623       3.1660      1.00000
    624       3.1660      1.00000
    625       3.9055      0.00000
    626       3.9055      0.00000
    627       4.2524      0.00000
    628       4.2524      0.00000
```

The gap goes from 3.9046 − 3.0765 = 0.828 eV to 3.9055 − 3.1660 = 0.740 eV, a change of -0.089 eV. Added to HSE06's gap, that gives 1.10 eV. The spectrum below leaves the coupling out.

#### Which transitions are allowed

A transition's oscillator strength along an axis is f = ΔE |r|² / (ħ²/2m), with r the dipole between its two states, read from VASP's file WAVEDER. It is added up over degenerate levels, for one spin. ħ²/2m is 3.810 eV Å². Here and below, physical constants are CODATA's. V1 is the highest filled band and C1 the lowest empty one. Here a transition counts as allowed if f reaches 0.05 along some axis, as forbidden if it stays under 0.001, and as weak in between. These are the lowest at the points of the further run, among those from at most the 11 highest filled bands to at most the 7 lowest empty ones, with r²SCAN+rVV10's own energies.

At (-0.167, 0.167, 0):

| ΔE (eV) | From | To | r² along x, y, z (Å²) | f along x | f along y | f along z | Kind |
| --- | --- | --- | --- | --- | --- | --- | --- |
| 1.541 | V1 (As p 67%, Zn p 15% and Zn d 13%) | C1 (Zn s 42%, Se s 23% and Se p 17%) | 0.0663, 0.1983, 0.0066 | 0.0268 | 0.0802 | 0.0027 | allowed |
| 1.646 | V2 (As p 65%, Zn p 17% and Zn d 13%) | C1 (Zn s 42%, Se s 23% and Se p 17%) | 0.0545, 0.1634, 0.0103 | 0.0235 | 0.0706 | 0.0044 | allowed |
| 1.803 | V3 (As p 65%, Zn p 16% and Zn d 13%) | C1 (Zn s 42%, Se s 23% and Se p 17%) | 0.0301, 0.0894, 0.0001 | 0.0142 | 0.0423 | 0.0001 | weak |
| 1.898 | V4 (As p 65%, Zn p 17% and Zn d 13%) | C1 (Zn s 42%, Se s 23% and Se p 17%) | 0.0636, 0.1897, 0.0180 | 0.0317 | 0.0945 | 0.0090 | allowed |
| 1.932 | V1 (As p 67%, Zn p 15% and Zn d 13%) | C2 (Zn s 45%, Se s 19% and Se p 11%) | 0.0001, 0.0000, 0.0011 | 0.0001 | 0.0000 | 0.0006 | forbidden |
| 1.982 | V1 (As p 67%, Zn p 15% and Zn d 13%) | C3 (Zn s 43%, Se s 20% and Se p 18%) | 0.0186, 0.0561, 0.0001 | 0.0097 | 0.0292 | 0.0001 | weak |
| 2.036 | V2 (As p 65%, Zn p 17% and Zn d 13%) | C2 (Zn s 45%, Se s 19% and Se p 11%) | 0.0464, 0.1345, 0.0025 | 0.0248 | 0.0719 | 0.0013 | allowed |
| 2.086 | V2 (As p 65%, Zn p 17% and Zn d 13%) | C3 (Zn s 43%, Se s 20% and Se p 18%) | 0.0244, 0.0724, 0.0001 | 0.0133 | 0.0397 | 0.0000 | weak |
| 2.099 | V1 (As p 67%, Zn p 15% and Zn d 13%) | C4 (Zn p 53%, As d 11% and Se p 11%) | 0.0000, 0.0000, 0.0000 | 0.0000 | 0.0000 | 0.0000 | forbidden |
| 2.123 | V5 (As p 49%, Zn s 12%, Zn d 12% and Se p 12%) | C1 (Zn s 42%, Se s 23% and Se p 17%) | 0.0025, 0.0019, 0.1015 | 0.0014 | 0.0011 | 0.0566 | allowed |
| 2.189 | V1 (As p 67%, Zn p 15% and Zn d 13%) | C5 (Zn p 53%, As d 11% and Se p 11%) | 0.0000, 0.0000, 0.0000 | 0.0000 | 0.0000 | 0.0000 | forbidden |
| 2.194 | V3 (As p 65%, Zn p 16% and Zn d 13%) | C2 (Zn s 45%, Se s 19% and Se p 11%) | 0.1112, 0.3333, 0.0027 | 0.0640 | 0.1919 | 0.0015 | allowed |

At Γ:

| ΔE (eV) | From | To | r² along x, y, z (Å²) | f along x | f along y | f along z | Kind |
| --- | --- | --- | --- | --- | --- | --- | --- |
| 0.796 | V1+2 (As p 68%, Zn p 14% and Zn d 14%) | C1 (Zn s 46% and Se s 31%) | 1.9049, 1.8896, 0.0001 | 0.3980 | 0.3948 | 0.0000 | allowed |
| 0.891 | V3+4 (As p 66%, Zn p 16% and Zn d 14%) | C1 (Zn s 46% and Se s 31%) | 2.4244, 2.4186, 0.0000 | 0.5671 | 0.5658 | 0.0000 | allowed |
| 1.053 | V5+6 (As p 67%, Zn p 15% and Zn d 14%) | C1 (Zn s 46% and Se s 31%) | 0.4691, 0.4839, 0.0000 | 0.1296 | 0.1337 | 0.0000 | allowed |
| 1.142 | V7+8 (As p 66%, Zn p 17% and Zn d 14%) | C1 (Zn s 46% and Se s 31%) | 1.9652, 1.9574, 0.0000 | 0.5891 | 0.5867 | 0.0000 | allowed |
| 1.156 | V1+2 (As p 68%, Zn p 14% and Zn d 14%) | C2 (Zn s 58% and Se s 18%) | 0.0488, 0.0528, 0.0001 | 0.0148 | 0.0160 | 0.0000 | weak |
| 1.251 | V3+4 (As p 66%, Zn p 16% and Zn d 14%) | C2 (Zn s 58% and Se s 18%) | 0.7622, 0.7614, 0.0000 | 0.2503 | 0.2500 | 0.0000 | allowed |
| 1.276 | V1+2 (As p 68%, Zn p 14% and Zn d 14%) | C3 (Zn s 51% and Se s 21%) | 1.7669, 1.7738, 0.0000 | 0.5919 | 0.5942 | 0.0000 | allowed |
| 1.372 | V3+4 (As p 66%, Zn p 16% and Zn d 14%) | C3 (Zn s 51% and Se s 21%) | 0.3859, 0.3854, 0.0000 | 0.1389 | 0.1387 | 0.0000 | allowed |
| 1.413 | V5+6 (As p 67%, Zn p 15% and Zn d 14%) | C2 (Zn s 58% and Se s 18%) | 4.9254, 4.9163, 0.0001 | 1.8261 | 1.8228 | 0.0000 | allowed |
| 1.502 | V7+8 (As p 66%, Zn p 17% and Zn d 14%) | C2 (Zn s 58% and Se s 18%) | 0.1386, 0.1340, 0.0000 | 0.0546 | 0.0528 | 0.0000 | allowed |
| 1.533 | V5+6 (As p 67%, Zn p 15% and Zn d 14%) | C3 (Zn s 51% and Se s 21%) | 0.1833, 0.1855, 0.0000 | 0.0737 | 0.0746 | 0.0000 | allowed |
| 1.603 | V1+2 (As p 68%, Zn p 14% and Zn d 14%) | C4 (Zn s 44%, As s 20% and Se s 14%) | 0.5760, 0.5808, 0.0000 | 0.2424 | 0.2444 | 0.0000 | allowed |

The lowest transition, at Γ, goes from As p 68%, Zn p 14% and Zn d 14% to Zn s 46% and Se s 31%. It is allowed, with f = 0.398 along x.

#### The spectrum

These are rows of VASP's imaginary part, every 0.1 eV and then every 0.5, on the 3×3×1 mesh, from just under the gap, before any shift.

```
  frequency dependent IMAGINARY DIELECTRIC FUNCTION (independent particle, no local field effects) density-density
     E(ev)      X         Y         Z
    0.500000    0.000000    0.000000    0.000000
    0.600000    0.000000    0.000000    0.000000
    0.700000    0.000000    0.000000    0.000000
    0.800000    0.000000    0.000000    0.000000
    0.900000    0.000000    0.000000    0.000000
    1.000000    0.000000    0.000000    0.000000
    1.100000    0.000000    0.000000    0.000000
    1.200000    0.000001    0.000002    0.000000
    1.300000    0.000225    0.000672    0.000022
    1.400000    0.010351    0.030967    0.001041
    1.500000    0.070474    0.210885    0.007661
    1.600000    0.103435    0.309820    0.014669
    1.700000    0.064770    0.193921    0.009634
    1.800000    0.068004    0.202580    0.009233
    1.900000    0.105035    0.312391    0.022762
    2.000000    0.109203    0.320891    0.035784
    2.100000    0.124584    0.362886    0.115266
    2.200000    0.179057    0.507116    0.209702
    2.300000    0.303426    0.666587    1.533505
    2.400000    0.389995    0.709442    3.609625
    2.500000    0.377330    0.721631    2.641573
    2.600000    0.482407    1.037772    0.581226
    2.700000    0.805141    1.753848    0.330267
    2.800000    2.028899    5.182120    0.900372
    2.900000    5.254249   14.843989    2.272915
    3.000000    4.713143   12.366403    2.692661
    3.100000    2.602360    5.357700    1.111476
    3.200000    1.847918    3.526449    1.234914
    3.300000    2.312933    3.209744    3.225229
    3.400000    4.054404    4.221870    5.452061
    3.500000    7.238444    5.959461    4.421354
    3.600000   14.981232   10.635199    4.413531
    3.700000   18.572160   11.416221    8.633017
    3.800000   14.069621    9.963441   11.679504
    3.900000   10.534047    8.664537    8.664357
    4.000000    9.594798    8.269033    6.963932
    4.100000   11.123965    9.791728    8.969600
    4.200000   15.862268   16.395269   12.886799
    4.300000   20.382963   21.646700   12.723164
    4.400000   15.561434   16.015865   11.210938
    4.500000   14.584722   15.380701   12.599925
    4.600000   12.661435   13.636536   10.873987
    4.700000   14.364109   16.745068    9.206562
    4.800000   16.367197   19.426679    9.380813
    4.900000   13.714653   14.899437    8.663331
    5.000000   12.962948   13.537257    8.869887
    5.100000   12.524722   12.020277    9.133401
    5.200000   12.937562   12.341014    7.190483
    5.300000   11.859423   11.241212    7.151549
    5.400000    9.881891    8.966957    8.287118
    5.500000    9.115271    8.170793    9.300969
    5.600000   10.588287    8.053669    9.248534
    5.700000    9.743845    6.828912    9.135116
    5.800000    8.657550    6.560917    9.737210
    5.900000    8.230674    6.863350    8.761676
    6.000000    8.342415    7.920534    8.808296
    6.100000    6.830046    8.123843    9.234119
    6.200000    7.345177    8.632178    9.173067
    6.300000    6.595082    6.832399    8.734523
    6.400000    5.508209    5.130169    7.940169
    6.500000    5.526595    5.091670    6.822676
    6.600000    7.553042    6.822699    6.700210
    6.700000    7.141006    6.552685    8.050268
    6.800000    6.008334    5.963111    8.565411
    6.900000    5.770377    6.799841    7.818085
    7.000000    5.770352    7.517867    6.492136
    7.100000    6.023002    7.529302    6.359382
    7.200000    5.939872    7.101472    6.912820
    7.300000    5.477840    6.720110    7.313709
    7.400000    4.965860    5.415903    7.300235
    7.500000    4.729864    5.157534    7.200582
    7.600000    4.489238    5.095505    6.393490
    7.700000    5.034399    5.026670    5.554360
    7.800000    4.521733    4.847774    4.919412
    7.900000    3.415276    3.914337    4.192008
    8.000000    3.169766    3.139813    3.352757
    8.100000    3.162834    2.845421    2.881946
    8.200000    3.127330    2.809593    2.733070
    8.300000    2.809682    2.481280    2.295946
    8.400000    2.709223    2.425623    2.312780
    8.500000    2.714370    2.417171    2.649366
    8.600000    2.385102    2.212484    2.709163
    8.700000    2.733745    2.375727    2.983940
    8.800000    2.846023    2.282014    3.045447
    8.900000    2.566575    2.093009    2.834793
    9.000000    2.446070    2.084369    2.387447
    9.100000    2.415717    2.249294    2.258129
    9.200000    1.974458    2.070802    2.268483
    9.300000    1.699811    1.903507    2.121118
    9.400000    1.670426    1.943813    1.928591
    9.500000    1.576375    1.645479    1.879104
    9.600000    1.787023    1.565220    1.975839
    9.700000    1.821038    1.605862    2.016344
    9.800000    1.392207    1.404342    1.803428
    9.900000    1.475761    1.465010    1.772382
   10.000000    1.511834    1.484364    1.715995
   10.100000    1.491342    1.448424    1.854628
   10.200000    1.638376    1.507881    1.991447
   10.300000    1.503297    1.443499    1.828828
   10.400000    1.378198    1.436250    1.899485
   10.500000    1.250056    1.328534    1.850203
   10.600000    1.397315    1.391293    1.781300
   10.700000    1.442825    1.366874    1.804212
   11.000000    1.026137    1.078441    1.622960
   11.500000    1.102987    1.108157    1.173474
   12.000000    0.717274    0.771556    0.883437
   12.500000    0.678096    0.737262    0.727472
   13.000000    0.656896    0.638928    0.848596
   13.500000    0.522467    0.483846    0.695957
   14.000000    0.516768    0.498262    0.610617
   14.500000    0.447488    0.485176    0.570841
   15.000000    0.455076    0.460257    0.498007
   15.500000    0.419618    0.408063    0.444238
   16.000000    0.390163    0.395395    0.416856
   16.500000    0.364714    0.346730    0.424779
   17.000000    0.387058    0.374690    0.450336
   17.500000    0.312830    0.312755    0.388759
   18.000000    0.297595    0.311199    0.336080
   18.500000    0.334927    0.339172    0.356876
   19.000000    0.322951    0.328536    0.317859
   19.500000    0.246636    0.236690    0.279384
   20.000000    0.214718    0.204617    0.248595
   20.500000    0.229074    0.240724    0.283391
   21.000000    0.230805    0.251038    0.284672
   21.500000    0.218394    0.232356    0.249983
   22.000000    0.193110    0.187250    0.208496
   22.500000    0.182694    0.169643    0.186476
   23.000000    0.160998    0.152064    0.176119
   23.500000    0.142454    0.142199    0.151237
   24.000000    0.147768    0.153171    0.144636
```

Every transition under 30 eV was moved up by the 0.395 eV that brings the gap to HSE06's, with its dipole kept, and ε₁ was found again. That takes the mean static permittivity from 7.58 to 7.08, with principal values from 6.41 to 7.74.

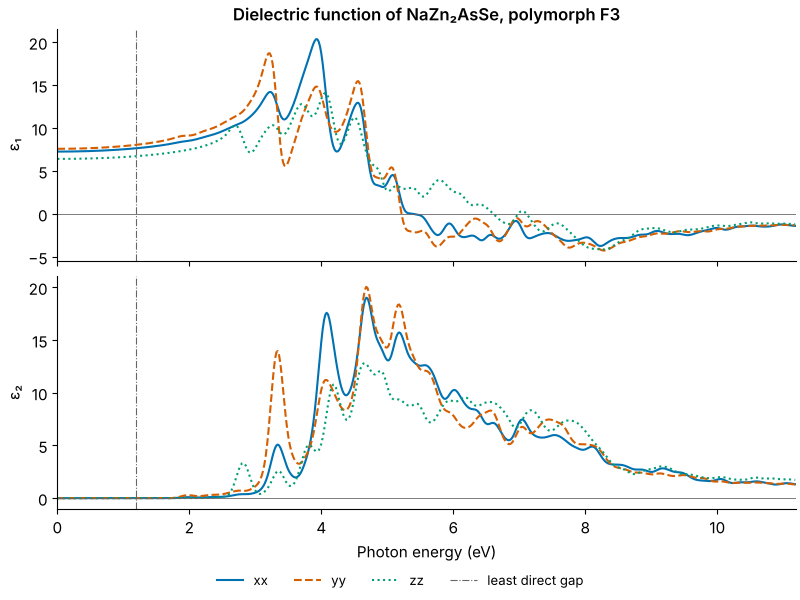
Ordering F3-1 (Cm). The real (top) and imaginary (bottom) diagonal parts of the dielectric tensor from independent transitions in r²SCAN+rVV10, moved up by 0.39 eV to HSE06's gap, smoothed by 0.05 eV.

The table gives the tensor that results, in the axes above, each value as a mean over 0.02 eV. The complex index is n + ik = √ε, the absorption coefficient is α = 4πk/λ, and the reflectance face on is |(√ε − 1)/(√ε + 1)|². In the table n, k and α are those of the mean of the tensor's diagonal, and R is the mean over its three principal polarisations.

| Energy (eV) | ε₁ xx | ε₁ yy | ε₁ zz | ε₁ xy | ε₁ xz | ε₁ yz | ε₂ xx | ε₂ yy | ε₂ zz | ε₂ xy | ε₂ xz | ε₂ yz | n | k | α (1/µm) | R (%) |
| --- | --- | --- | --- | --- | --- | --- | --- | --- | --- | --- | --- | --- | --- | --- | --- | --- |
| 0.0 | 7.26 | 7.58 | 6.41 | 0.28 | 0.00 | 0.00 | 0.00 | 0.00 | 0.00 | 0.00 | 0.00 | 0.00 | 2.661 | 0.000 | 0.00 | 20.5 |
| 0.2 | 7.27 | 7.60 | 6.41 | 0.28 | 0.00 | 0.00 | 0.00 | 0.00 | 0.00 | 0.00 | 0.00 | 0.00 | 2.663 | 0.000 | 0.00 | 20.6 |
| 0.3 | 7.28 | 7.61 | 6.42 | 0.28 | 0.00 | 0.00 | 0.00 | 0.00 | 0.00 | 0.00 | 0.00 | 0.00 | 2.666 | 0.000 | 0.00 | 20.6 |
| 0.4 | 7.30 | 7.63 | 6.44 | 0.29 | 0.00 | 0.00 | 0.00 | 0.00 | 0.00 | 0.00 | 0.00 | 0.00 | 2.669 | 0.000 | 0.00 | 20.6 |
| 0.5 | 7.32 | 7.66 | 6.46 | 0.29 | 0.00 | 0.00 | 0.00 | 0.00 | 0.00 | 0.00 | 0.00 | 0.00 | 2.673 | 0.000 | 0.00 | 20.7 |
| 0.6 | 7.35 | 7.69 | 6.48 | 0.29 | 0.00 | 0.00 | 0.00 | 0.00 | 0.00 | 0.00 | 0.00 | 0.00 | 2.678 | 0.000 | 0.00 | 20.8 |
| 0.7 | 7.38 | 7.73 | 6.51 | 0.30 | 0.00 | 0.00 | 0.00 | 0.00 | 0.00 | 0.00 | 0.00 | 0.00 | 2.685 | 0.000 | 0.00 | 20.9 |
| 0.8 | 7.42 | 7.78 | 6.54 | 0.31 | 0.00 | 0.00 | 0.00 | 0.00 | 0.00 | 0.00 | 0.00 | 0.00 | 2.692 | 0.000 | 0.00 | 21.0 |
| 0.9 | 7.47 | 7.83 | 6.58 | 0.31 | 0.00 | 0.00 | 0.00 | 0.00 | 0.00 | 0.00 | 0.00 | 0.00 | 2.701 | 0.000 | 0.00 | 21.1 |
| 1.0 | 7.52 | 7.90 | 6.62 | 0.32 | 0.00 | 0.00 | 0.00 | 0.00 | 0.00 | 0.00 | 0.00 | 0.00 | 2.710 | 0.000 | 0.00 | 21.2 |
| 1.1 | 7.58 | 7.97 | 6.67 | 0.33 | 0.00 | 0.00 | 0.00 | 0.00 | 0.00 | 0.00 | 0.00 | 0.00 | 2.721 | 0.000 | 0.00 | 21.3 |
| 1.2 | 7.65 | 8.05 | 6.72 | 0.35 | 0.00 | 0.00 | 0.00 | 0.00 | 0.00 | 0.00 | 0.00 | 0.00 | 2.734 | 0.000 | 0.00 | 21.5 |
| 1.3 | 7.72 | 8.14 | 6.79 | 0.36 | 0.00 | 0.00 | 0.00 | 0.00 | 0.00 | 0.00 | 0.00 | 0.00 | 2.748 | 0.000 | 0.00 | 21.7 |
| 1.4 | 7.81 | 8.25 | 6.86 | 0.38 | 0.00 | 0.01 | 0.00 | 0.00 | 0.00 | 0.00 | 0.00 | 0.00 | 2.764 | 0.000 | 0.00 | 21.9 |
| 1.5 | 7.90 | 8.37 | 6.93 | 0.40 | 0.00 | 0.01 | 0.00 | 0.00 | 0.00 | 0.00 | 0.00 | 0.00 | 2.781 | 0.000 | 0.00 | 22.1 |
| 1.6 | 8.01 | 8.51 | 7.02 | 0.43 | 0.01 | 0.01 | 0.00 | 0.00 | 0.00 | 0.00 | 0.00 | 0.00 | 2.801 | 0.000 | 0.00 | 22.4 |
| 1.7 | 8.13 | 8.68 | 7.12 | 0.47 | 0.01 | 0.01 | 0.00 | 0.00 | 0.00 | 0.00 | 0.00 | 0.00 | 2.824 | 0.000 | 0.00 | 22.7 |
| 1.8 | 8.29 | 8.92 | 7.23 | 0.55 | 0.02 | 0.03 | 0.01 | 0.04 | 0.00 | 0.02 | 0.00 | 0.01 | 2.854 | 0.003 | 0.06 | 23.1 |
| 1.9 | 8.43 | 9.11 | 7.36 | 0.59 | 0.02 | 0.03 | 0.08 | 0.23 | 0.01 | 0.13 | 0.03 | 0.04 | 2.881 | 0.018 | 0.35 | 23.4 |
| 2.0 | 8.52 | 9.11 | 7.49 | 0.51 | -0.01 | -0.02 | 0.10 | 0.31 | 0.02 | 0.18 | 0.04 | 0.07 | 2.894 | 0.025 | 0.50 | 23.6 |
| 2.1 | 8.67 | 9.26 | 7.65 | 0.51 | -0.04 | -0.06 | 0.06 | 0.18 | 0.01 | 0.10 | 0.02 | 0.03 | 2.920 | 0.014 | 0.30 | 23.9 |
| 2.2 | 8.90 | 9.61 | 7.86 | 0.61 | -0.04 | -0.07 | 0.07 | 0.20 | 0.01 | 0.12 | -0.01 | -0.02 | 2.964 | 0.016 | 0.35 | 24.5 |
| 2.3 | 9.10 | 9.84 | 8.09 | 0.64 | -0.01 | -0.01 | 0.10 | 0.31 | 0.02 | 0.18 | -0.04 | -0.06 | 3.002 | 0.024 | 0.57 | 25.0 |
| 2.4 | 9.33 | 10.12 | 8.42 | 0.68 | 0.01 | 0.02 | 0.11 | 0.32 | 0.04 | 0.18 | -0.01 | -0.01 | 3.048 | 0.026 | 0.63 | 25.5 |
| 2.5 | 9.63 | 10.51 | 8.82 | 0.77 | -0.01 | -0.02 | 0.12 | 0.35 | 0.12 | 0.20 | -0.01 | -0.02 | 3.107 | 0.032 | 0.81 | 26.3 |
| 2.6 | 9.98 | 10.95 | 9.57 | 0.84 | 0.00 | 0.00 | 0.19 | 0.52 | 0.22 | 0.29 | -0.04 | -0.06 | 3.189 | 0.048 | 1.27 | 27.3 |
| 2.7 | 10.34 | 11.37 | 10.66 | 0.90 | 0.06 | 0.09 | 0.33 | 0.70 | 1.64 | 0.32 | -0.04 | -0.08 | 3.288 | 0.135 | 3.70 | 28.5 |
| 2.8 | 10.62 | 11.79 | 9.07 | 1.02 | 0.09 | 0.16 | 0.38 | 0.71 | 3.79 | 0.28 | 0.07 | 0.11 | 3.249 | 0.250 | 7.10 | 28.6 |
| 2.9 | 11.16 | 12.76 | 6.82 | 1.39 | -0.04 | -0.07 | 0.37 | 0.71 | 2.44 | 0.30 | 0.08 | 0.14 | 3.206 | 0.183 | 5.39 | 27.4 |
| 3.0 | 11.88 | 14.01 | 7.60 | 1.84 | -0.03 | -0.05 | 0.50 | 1.08 | 0.49 | 0.51 | 0.01 | 0.01 | 3.343 | 0.103 | 3.12 | 28.5 |
| 3.1 | 12.94 | 16.12 | 9.09 | 2.76 | -0.02 | -0.03 | 0.84 | 1.84 | 0.36 | 0.86 | 0.02 | 0.04 | 3.569 | 0.142 | 4.47 | 30.9 |
| 3.2 | 14.39 | 19.54 | 10.12 | 4.47 | -0.05 | -0.08 | 2.18 | 5.60 | 0.96 | 2.97 | 0.02 | 0.03 | 3.850 | 0.378 | 12.27 | 33.7 |
| 3.3 | 13.70 | 15.99 | 10.49 | 1.98 | -0.06 | -0.10 | 5.29 | 14.95 | 2.46 | 8.37 | -0.03 | -0.05 | 3.793 | 0.998 | 33.36 | 36.3 |
| 3.4 | 10.70 | 5.18 | 8.95 | -4.79 | -0.01 | -0.02 | 4.63 | 12.04 | 2.53 | 6.42 | -0.08 | -0.14 | 3.061 | 1.045 | 36.03 | 35.4 |
| 3.5 | 11.32 | 5.94 | 9.80 | -4.67 | 0.09 | 0.15 | 2.51 | 5.18 | 1.02 | 2.31 | -0.02 | -0.04 | 3.041 | 0.478 | 16.95 | 29.7 |
| 3.6 | 13.14 | 8.52 | 11.74 | -4.00 | 0.02 | 0.02 | 1.83 | 3.43 | 1.29 | 1.39 | 0.07 | 0.12 | 3.352 | 0.325 | 11.86 | 29.8 |
| 3.7 | 15.67 | 11.19 | 13.18 | -3.88 | -0.06 | -0.10 | 2.37 | 3.17 | 3.40 | 0.70 | 0.04 | 0.06 | 3.675 | 0.406 | 15.21 | 32.9 |
| 3.8 | 17.83 | 12.95 | 11.81 | -4.23 | -0.10 | -0.16 | 4.21 | 4.38 | 5.45 | 0.16 | -0.07 | -0.12 | 3.818 | 0.613 | 23.60 | 34.9 |
| 3.9 | 20.60 | 15.14 | 11.12 | -4.75 | 0.09 | 0.15 | 7.69 | 6.42 | 4.35 | -1.10 | -0.10 | -0.17 | 4.025 | 0.764 | 30.20 | 36.7 |
| 4.0 | 19.76 | 14.17 | 13.55 | -4.86 | 0.02 | 0.04 | 15.44 | 10.81 | 4.62 | -4.02 | 0.07 | 0.11 | 4.166 | 1.235 | 50.08 | 39.9 |
| 4.1 | 11.07 | 10.48 | 14.49 | -0.53 | -0.04 | -0.05 | 18.49 | 11.35 | 9.06 | -6.20 | -0.11 | -0.23 | 3.853 | 1.682 | 69.91 | 41.2 |
| 4.2 | 6.98 | 9.45 | 9.75 | 2.13 | 0.26 | 0.49 | 13.80 | 9.86 | 11.50 | -3.45 | 0.04 | 0.11 | 3.416 | 1.715 | 73.02 | 39.6 |
| 4.3 | 7.62 | 9.85 | 7.65 | 1.95 | -0.12 | -0.21 | 10.20 | 8.45 | 8.33 | -1.54 | 0.20 | 0.37 | 3.214 | 1.399 | 60.98 | 35.3 |
| 4.4 | 10.36 | 11.88 | 9.60 | 1.34 | -0.05 | -0.07 | 9.54 | 8.28 | 7.01 | -1.10 | -0.04 | -0.05 | 3.469 | 1.193 | 53.20 | 35.3 |
| 4.5 | 12.59 | 14.86 | 11.88 | 1.98 | 0.01 | -0.01 | 11.35 | 10.01 | 9.31 | -1.15 | 0.02 | 0.04 | 3.856 | 1.326 | 60.46 | 39.3 |
| 4.6 | 13.41 | 16.07 | 9.57 | 2.29 | -0.06 | -0.09 | 16.44 | 17.07 | 12.91 | 0.54 | 0.05 | 0.06 | 4.077 | 1.898 | 88.48 | 44.4 |
| 4.7 | 6.36 | 7.20 | 6.49 | 0.72 | 0.05 | 0.10 | 20.16 | 21.29 | 12.78 | 0.95 | 0.01 | 0.04 | 3.602 | 2.509 | 119.52 | 47.0 |
| 4.8 | 3.12 | 4.11 | 5.60 | 0.89 | -0.17 | -0.32 | 15.46 | 16.04 | 11.32 | 0.48 | 0.21 | 0.36 | 3.096 | 2.305 | 112.13 | 43.8 |
| 4.9 | 3.25 | 4.01 | 4.74 | 0.67 | -0.35 | -0.57 | 14.59 | 15.34 | 12.59 | 0.72 | -0.25 | -0.44 | 3.061 | 2.316 | 115.03 | 43.9 |
| 5.0 | 3.31 | 4.54 | 2.12 | 0.97 | 0.30 | 0.52 | 12.50 | 13.59 | 10.47 | 0.94 | -0.32 | -0.51 | 2.824 | 2.157 | 109.33 | 41.4 |
| 5.1 | 5.26 | 6.10 | 3.41 | 0.70 | 0.10 | 0.16 | 14.51 | 16.99 | 9.17 | 2.08 | 0.37 | 0.64 | 3.111 | 2.179 | 112.65 | 41.8 |
| 5.2 | 1.52 | 0.17 | 3.03 | -1.15 | -0.42 | -0.75 | 16.24 | 19.04 | 9.44 | 2.38 | -0.03 | -0.04 | 2.878 | 2.590 | 136.49 | 45.8 |
| 5.3 | -0.06 | -2.18 | 2.87 | -1.82 | -0.13 | -0.23 | 13.59 | 14.75 | 8.75 | 0.97 | -0.40 | -0.71 | 2.507 | 2.466 | 132.44 | 44.7 |
| 5.4 | 0.01 | -2.14 | 3.23 | -1.81 | 0.20 | 0.37 | 12.97 | 13.50 | 8.82 | 0.45 | -0.37 | -0.65 | 2.463 | 2.388 | 130.69 | 44.0 |
| 5.5 | -0.04 | -1.93 | 1.99 | -1.65 | 0.35 | 0.62 | 12.40 | 11.92 | 8.99 | -0.38 | -0.11 | -0.18 | 2.357 | 2.356 | 131.32 | 44.0 |
| 5.6 | -0.93 | -2.18 | 2.18 | -1.11 | 0.31 | 0.55 | 12.75 | 12.24 | 7.17 | -0.49 | 0.04 | 0.09 | 2.282 | 2.349 | 133.32 | 43.2 |
| 5.7 | -2.22 | -3.72 | 3.57 | -1.24 | 0.27 | 0.44 | 11.83 | 11.27 | 7.18 | -0.52 | 0.24 | 0.44 | 2.160 | 2.336 | 134.95 | 44.2 |
| 5.8 | -2.63 | -3.80 | 4.12 | -0.95 | -0.01 | -0.03 | 9.88 | 8.94 | 8.38 | -0.78 | 0.27 | 0.47 | 2.041 | 2.221 | 130.59 | 44.6 |
| 5.9 | -1.01 | -2.64 | 3.35 | -1.43 | -0.01 | -0.02 | 9.19 | 8.19 | 9.26 | -0.81 | 0.13 | 0.24 | 2.096 | 2.119 | 126.72 | 42.5 |
| 6.0 | -1.38 | -2.72 | 2.49 | -1.19 | -0.08 | -0.19 | 10.58 | 7.97 | 9.21 | -2.26 | 0.18 | 0.32 | 2.090 | 2.215 | 134.69 | 44.1 |
| 6.1 | -2.74 | -2.30 | 2.53 | 0.38 | -0.21 | -0.39 | 9.68 | 6.83 | 9.25 | -2.47 | 0.09 | 0.13 | 1.973 | 2.175 | 134.50 | 43.2 |
| 6.2 | -2.70 | -1.27 | 1.45 | 1.22 | -0.20 | -0.34 | 8.71 | 6.63 | 9.74 | -1.80 | -0.27 | -0.48 | 1.944 | 2.149 | 135.07 | 41.6 |
| 6.3 | -2.36 | -0.46 | 0.90 | 1.62 | 0.38 | 0.66 | 8.38 | 7.00 | 8.79 | -1.21 | -0.24 | -0.43 | 1.929 | 2.088 | 133.35 | 40.3 |
| 6.4 | -3.22 | -0.73 | 1.22 | 2.17 | 0.33 | 0.58 | 8.23 | 7.98 | 8.77 | -0.25 | 0.40 | 0.69 | 1.933 | 2.155 | 139.78 | 42.7 |
| 6.5 | -2.70 | -1.12 | 0.77 | 1.41 | -0.21 | -0.39 | 6.75 | 8.05 | 9.14 | 1.13 | 0.42 | 0.74 | 1.875 | 2.128 | 140.21 | 43.2 |
| 6.6 | -2.37 | -2.35 | 0.08 | 0.05 | -0.30 | -0.52 | 7.37 | 8.53 | 9.14 | 1.02 | 0.00 | -0.02 | 1.863 | 2.240 | 149.82 | 44.2 |
| 6.7 | -3.09 | -3.49 | -0.71 | -0.35 | -0.08 | -0.14 | 6.49 | 6.69 | 8.70 | 0.21 | 0.02 | 0.04 | 1.621 | 2.250 | 152.76 | 46.6 |
| 6.8 | -2.36 | -2.40 | -1.19 | -0.07 | -0.19 | -0.32 | 5.50 | 5.14 | 8.02 | -0.32 | 0.04 | 0.07 | 1.507 | 2.063 | 142.21 | 43.7 |
| 6.9 | -0.89 | -0.71 | -1.09 | 0.16 | -0.22 | -0.37 | 5.52 | 5.10 | 6.72 | -0.37 | -0.02 | -0.04 | 1.574 | 1.836 | 128.42 | 36.9 |
| 7.0 | -0.88 | -0.40 | 0.40 | 0.42 | -0.22 | -0.38 | 7.58 | 6.85 | 6.74 | -0.61 | -0.16 | -0.27 | 1.840 | 1.918 | 136.08 | 37.3 |
| 7.1 | -2.93 | -1.76 | 0.23 | 0.98 | -0.12 | -0.20 | 7.19 | 6.54 | 8.17 | -0.56 | -0.23 | -0.38 | 1.727 | 2.114 | 152.12 | 42.5 |
| 7.2 | -2.75 | -0.97 | -1.04 | 1.53 | -0.03 | -0.10 | 6.00 | 6.01 | 8.42 | -0.01 | -0.29 | -0.50 | 1.644 | 2.071 | 151.14 | 42.4 |
| 7.3 | -2.43 | -0.76 | -2.02 | 1.44 | 0.13 | 0.22 | 5.74 | 6.84 | 7.74 | 0.96 | -0.31 | -0.56 | 1.621 | 2.089 | 154.58 | 43.6 |
| 7.4 | -2.21 | -1.43 | -2.00 | 0.67 | 0.31 | 0.54 | 5.75 | 7.48 | 6.51 | 1.49 | -0.18 | -0.31 | 1.575 | 2.089 | 156.66 | 43.6 |
| 7.5 | -2.28 | -2.33 | -1.21 | -0.05 | 0.32 | 0.54 | 6.01 | 7.45 | 6.34 | 1.24 | 0.03 | 0.06 | 1.571 | 2.100 | 159.66 | 43.1 |
| 7.6 | -2.81 | -2.91 | -1.02 | -0.08 | 0.20 | 0.33 | 5.93 | 7.15 | 6.95 | 1.03 | 0.19 | 0.32 | 1.549 | 2.156 | 166.05 | 44.8 |
| 7.7 | -3.15 | -3.86 | -1.63 | -0.58 | 0.03 | 0.04 | 5.49 | 6.72 | 7.39 | 1.06 | 0.18 | 0.30 | 1.460 | 2.239 | 174.70 | 47.6 |
| 7.8 | -3.11 | -3.91 | -2.35 | -0.67 | 0.01 | 0.03 | 4.95 | 5.37 | 7.35 | 0.39 | 0.08 | 0.13 | 1.331 | 2.212 | 174.84 | 49.0 |
| 7.9 | -3.02 | -3.38 | -3.18 | -0.32 | 0.05 | 0.10 | 4.69 | 5.10 | 7.10 | 0.39 | 0.13 | 0.21 | 1.281 | 2.198 | 176.01 | 49.3 |
| 8.0 | -2.66 | -3.33 | -3.79 | -0.60 | -0.06 | -0.09 | 4.53 | 5.14 | 6.39 | 0.50 | 0.21 | 0.36 | 1.226 | 2.182 | 176.95 | 49.2 |
| 8.1 | -2.93 | -3.57 | -4.08 | -0.54 | -0.22 | -0.38 | 5.04 | 5.03 | 5.51 | -0.01 | 0.09 | 0.16 | 1.172 | 2.214 | 181.76 | 51.1 |
| 8.2 | -3.86 | -4.07 | -4.09 | -0.18 | -0.17 | -0.30 | 4.44 | 4.81 | 4.88 | 0.33 | -0.13 | -0.22 | 1.043 | 2.257 | 187.57 | 55.0 |
| 8.3 | -3.54 | -4.34 | -4.17 | -0.69 | 0.04 | 0.06 | 3.38 | 3.85 | 4.15 | 0.42 | -0.15 | -0.26 | 0.868 | 2.184 | 183.77 | 57.8 |
| 8.4 | -3.01 | -3.93 | -3.89 | -0.80 | 0.11 | 0.18 | 3.18 | 3.12 | 3.29 | -0.04 | 0.00 | -0.01 | 0.778 | 2.053 | 174.79 | 57.3 |
| 8.5 | -2.79 | -3.42 | -3.25 | -0.55 | 0.01 | 0.03 | 3.19 | 2.85 | 2.89 | -0.29 | 0.12 | 0.20 | 0.769 | 1.935 | 166.74 | 55.4 |
| 8.6 | -2.82 | -3.25 | -3.04 | -0.37 | -0.13 | -0.22 | 3.12 | 2.79 | 2.73 | -0.28 | 0.04 | 0.07 | 0.757 | 1.900 | 165.59 | 54.9 |
| 8.7 | -2.74 | -3.05 | -2.58 | -0.27 | -0.08 | -0.14 | 2.77 | 2.46 | 2.25 | -0.27 | -0.09 | -0.16 | 0.689 | 1.807 | 159.35 | 55.2 |
| 8.8 | -2.41 | -2.69 | -1.91 | -0.24 | 0.01 | 0.01 | 2.70 | 2.43 | 2.34 | -0.23 | -0.09 | -0.16 | 0.734 | 1.696 | 151.29 | 50.1 |
| 8.9 | -2.44 | -2.63 | -1.71 | -0.17 | 0.04 | 0.08 | 2.71 | 2.41 | 2.68 | -0.26 | -0.05 | -0.10 | 0.770 | 1.689 | 152.35 | 48.7 |
| 9.0 | -2.21 | -2.42 | -1.69 | -0.19 | 0.04 | 0.08 | 2.39 | 2.21 | 2.73 | -0.15 | -0.01 | -0.02 | 0.748 | 1.632 | 148.86 | 48.0 |
| 9.1 | -1.89 | -2.22 | -1.61 | -0.29 | 0.04 | 0.06 | 2.74 | 2.37 | 2.98 | -0.32 | -0.03 | -0.05 | 0.835 | 1.614 | 148.87 | 44.7 |
| 9.2 | -2.25 | -2.34 | -1.93 | -0.09 | 0.09 | 0.16 | 2.86 | 2.29 | 3.03 | -0.49 | 0.02 | 0.02 | 0.811 | 1.683 | 156.89 | 47.7 |
| 9.3 | -2.38 | -2.21 | -2.13 | 0.14 | 0.02 | 0.04 | 2.57 | 2.10 | 2.81 | -0.41 | 0.09 | 0.16 | 0.745 | 1.672 | 157.64 | 49.6 |
| 9.4 | -2.26 | -1.99 | -2.13 | 0.23 | -0.04 | -0.07 | 2.45 | 2.11 | 2.39 | -0.30 | 0.05 | 0.08 | 0.713 | 1.623 | 154.64 | 48.8 |
| 9.5 | -2.46 | -2.05 | -1.84 | 0.36 | -0.04 | -0.06 | 2.39 | 2.24 | 2.29 | -0.13 | 0.00 | 0.00 | 0.711 | 1.620 | 156.01 | 48.5 |
| 9.6 | -2.47 | -2.15 | -1.84 | 0.27 | -0.01 | -0.01 | 1.94 | 2.05 | 2.25 | 0.09 | 0.01 | 0.01 | 0.648 | 1.604 | 156.07 | 51.0 |
| 9.7 | -2.16 | -2.00 | -1.79 | 0.14 | -0.03 | -0.05 | 1.69 | 1.90 | 2.10 | 0.18 | 0.00 | 0.01 | 0.616 | 1.538 | 151.20 | 50.8 |
| 9.8 | -1.95 | -2.03 | -1.66 | -0.06 | -0.02 | -0.03 | 1.67 | 1.94 | 1.92 | 0.23 | 0.00 | -0.01 | 0.613 | 1.502 | 149.21 | 49.7 |
| 9.9 | -1.77 | -2.05 | -1.44 | -0.24 | -0.03 | -0.06 | 1.58 | 1.63 | 1.88 | 0.04 | -0.01 | -0.03 | 0.585 | 1.448 | 145.34 | 49.2 |
| 10.0 | -1.57 | -1.74 | -1.32 | -0.15 | -0.02 | -0.04 | 1.79 | 1.56 | 1.97 | -0.20 | -0.04 | -0.07 | 0.636 | 1.395 | 141.36 | 45.5 |
| 10.1 | -1.89 | -1.77 | -1.41 | 0.10 | 0.01 | 0.02 | 1.81 | 1.61 | 2.02 | -0.17 | -0.05 | -0.08 | 0.628 | 1.443 | 147.72 | 47.2 |
| 10.2 | -1.74 | -1.65 | -1.41 | 0.08 | 0.03 | 0.04 | 1.40 | 1.41 | 1.79 | 0.01 | -0.03 | -0.05 | 0.555 | 1.381 | 142.77 | 48.9 |
| 10.3 | -1.46 | -1.47 | -1.21 | -0.01 | 0.04 | 0.07 | 1.48 | 1.46 | 1.77 | -0.01 | -0.02 | -0.04 | 0.596 | 1.318 | 137.54 | 44.5 |
| 10.4 | -1.47 | -1.46 | -1.12 | 0.01 | 0.05 | 0.09 | 1.51 | 1.48 | 1.71 | -0.02 | 0.01 | 0.02 | 0.598 | 1.307 | 137.82 | 44.0 |
| 10.5 | -1.33 | -1.37 | -0.91 | -0.03 | 0.02 | 0.04 | 1.51 | 1.45 | 1.88 | -0.05 | 0.05 | 0.09 | 0.636 | 1.268 | 134.98 | 41.2 |
| 10.6 | -1.41 | -1.37 | -1.13 | 0.03 | -0.03 | -0.05 | 1.63 | 1.50 | 1.99 | -0.11 | 0.03 | 0.06 | 0.650 | 1.314 | 141.22 | 42.0 |
| 10.7 | -1.49 | -1.36 | -1.10 | 0.11 | -0.01 | -0.02 | 1.50 | 1.44 | 1.84 | -0.05 | -0.01 | -0.01 | 0.613 | 1.301 | 141.04 | 43.2 |
| 10.8 | -1.47 | -1.37 | -1.09 | 0.09 | -0.01 | -0.02 | 1.36 | 1.43 | 1.89 | 0.06 | 0.00 | -0.01 | 0.603 | 1.294 | 141.63 | 43.8 |
| 10.9 | -1.29 | -1.29 | -1.15 | -0.01 | 0.02 | 0.03 | 1.26 | 1.34 | 1.83 | 0.07 | -0.01 | -0.02 | 0.585 | 1.260 | 139.21 | 43.6 |
| 11.0 | -1.19 | -1.25 | -1.11 | -0.05 | 0.02 | 0.03 | 1.41 | 1.40 | 1.78 | -0.01 | 0.02 | 0.04 | 0.612 | 1.249 | 139.28 | 41.5 |
| 11.1 | -1.36 | -1.33 | -1.16 | 0.03 | -0.01 | -0.02 | 1.43 | 1.36 | 1.81 | -0.06 | 0.03 | 0.05 | 0.597 | 1.281 | 144.11 | 43.4 |
| 11.5 | -1.15 | -1.20 | -1.22 | -0.05 | -0.01 | -0.02 | 1.05 | 1.03 | 1.56 | -0.02 | 0.01 | 0.02 | 0.505 | 1.201 | 139.99 | 46.2 |
| 12.0 | -1.06 | -1.00 | -1.01 | 0.05 | 0.00 | 0.01 | 1.02 | 1.01 | 1.11 | -0.01 | 0.00 | 0.00 | 0.470 | 1.114 | 135.49 | 44.8 |
| 12.5 | -0.76 | -0.77 | -0.79 | -0.01 | 0.02 | 0.03 | 0.75 | 0.77 | 0.84 | 0.01 | 0.01 | 0.02 | 0.406 | 0.967 | 122.56 | 44.3 |
| 13.0 | -0.57 | -0.65 | -0.54 | -0.07 | -0.01 | -0.02 | 0.65 | 0.69 | 0.67 | 0.04 | 0.00 | 0.01 | 0.389 | 0.858 | 113.04 | 41.5 |
| 13.5 | -0.50 | -0.51 | -0.53 | -0.01 | 0.01 | 0.02 | 0.63 | 0.65 | 0.81 | 0.02 | 0.00 | 0.00 | 0.420 | 0.830 | 113.53 | 38.1 |
| 14.0 | -0.34 | -0.37 | -0.41 | -0.03 | 0.00 | -0.01 | 0.54 | 0.48 | 0.66 | -0.05 | -0.01 | -0.02 | 0.387 | 0.724 | 102.71 | 37.2 |
| 14.5 | -0.28 | -0.24 | -0.34 | 0.03 | 0.03 | 0.06 | 0.48 | 0.47 | 0.55 | -0.01 | 0.00 | -0.01 | 0.380 | 0.656 | 96.46 | 34.8 |
| 15.0 | -0.16 | -0.18 | -0.16 | -0.02 | 0.01 | 0.02 | 0.44 | 0.45 | 0.62 | 0.00 | 0.01 | 0.01 | 0.425 | 0.591 | 89.89 | 29.0 |
| 15.5 | -0.09 | -0.11 | -0.11 | -0.02 | -0.01 | -0.03 | 0.42 | 0.44 | 0.50 | 0.02 | 0.00 | 0.00 | 0.423 | 0.533 | 83.73 | 26.7 |
| 16.0 | 0.00 | -0.02 | -0.04 | -0.01 | 0.00 | 0.00 | 0.43 | 0.44 | 0.46 | 0.01 | 0.00 | 0.00 | 0.460 | 0.481 | 77.96 | 22.1 |
| 16.5 | 0.05 | 0.02 | 0.07 | -0.02 | 0.00 | 0.00 | 0.38 | 0.40 | 0.41 | 0.01 | -0.01 | -0.01 | 0.473 | 0.421 | 70.36 | 19.4 |
| 17.0 | 0.13 | 0.12 | 0.13 | -0.01 | 0.01 | 0.02 | 0.37 | 0.36 | 0.46 | -0.01 | 0.00 | 0.01 | 0.519 | 0.380 | 65.43 | 15.4 |
| 17.5 | 0.10 | 0.12 | 0.09 | 0.01 | 0.00 | -0.01 | 0.38 | 0.37 | 0.43 | -0.01 | 0.00 | 0.00 | 0.505 | 0.388 | 68.77 | 16.4 |
| 18.0 | 0.15 | 0.17 | 0.15 | 0.02 | 0.00 | 0.00 | 0.30 | 0.31 | 0.39 | 0.01 | 0.00 | 0.00 | 0.513 | 0.326 | 59.41 | 14.4 |
| 18.5 | 0.24 | 0.24 | 0.20 | 0.00 | 0.00 | 0.00 | 0.30 | 0.32 | 0.33 | 0.02 | 0.00 | -0.01 | 0.556 | 0.285 | 53.44 | 11.1 |
| 19.0 | 0.24 | 0.23 | 0.22 | -0.01 | 0.00 | 0.00 | 0.33 | 0.33 | 0.32 | 0.01 | 0.00 | 0.01 | 0.562 | 0.291 | 56.03 | 10.9 |
| 19.5 | 0.24 | 0.22 | 0.27 | -0.02 | 0.00 | 0.00 | 0.31 | 0.30 | 0.30 | -0.01 | 0.00 | 0.00 | 0.562 | 0.271 | 53.55 | 10.6 |
| 20.0 | 0.30 | 0.28 | 0.29 | -0.02 | 0.00 | 0.01 | 0.25 | 0.23 | 0.26 | -0.02 | 0.00 | 0.00 | 0.582 | 0.215 | 43.57 | 8.7 |
| 20.5 | 0.35 | 0.35 | 0.35 | 0.01 | 0.00 | 0.00 | 0.23 | 0.21 | 0.24 | -0.01 | 0.00 | 0.00 | 0.620 | 0.182 | 37.85 | 6.7 |
| 21.0 | 0.39 | 0.39 | 0.40 | 0.00 | 0.00 | 0.00 | 0.24 | 0.24 | 0.30 | 0.00 | 0.00 | 0.00 | 0.660 | 0.197 | 42.03 | 5.5 |
| 21.5 | 0.38 | 0.37 | 0.36 | -0.01 | 0.00 | 0.00 | 0.22 | 0.23 | 0.28 | 0.01 | 0.00 | 0.01 | 0.638 | 0.192 | 41.74 | 6.2 |
| 22.0 | 0.41 | 0.39 | 0.39 | -0.02 | 0.00 | 0.00 | 0.23 | 0.23 | 0.26 | 0.00 | 0.00 | 0.00 | 0.653 | 0.181 | 40.34 | 5.5 |
| 22.5 | 0.42 | 0.40 | 0.39 | -0.02 | 0.00 | 0.00 | 0.19 | 0.18 | 0.21 | -0.01 | 0.00 | 0.00 | 0.651 | 0.147 | 33.45 | 5.2 |
| 23.0 | 0.45 | 0.44 | 0.41 | 0.00 | 0.00 | 0.00 | 0.18 | 0.17 | 0.18 | -0.01 | 0.00 | 0.00 | 0.672 | 0.133 | 31.00 | 4.5 |
| 23.5 | 0.46 | 0.46 | 0.45 | 0.00 | 0.00 | 0.00 | 0.16 | 0.15 | 0.17 | -0.01 | 0.00 | 0.00 | 0.685 | 0.119 | 28.28 | 4.0 |
| 24.0 | 0.49 | 0.49 | 0.48 | 0.01 | 0.00 | 0.00 | 0.14 | 0.14 | 0.15 | 0.00 | 0.00 | 0.00 | 0.703 | 0.100 | 24.36 | 3.4 |

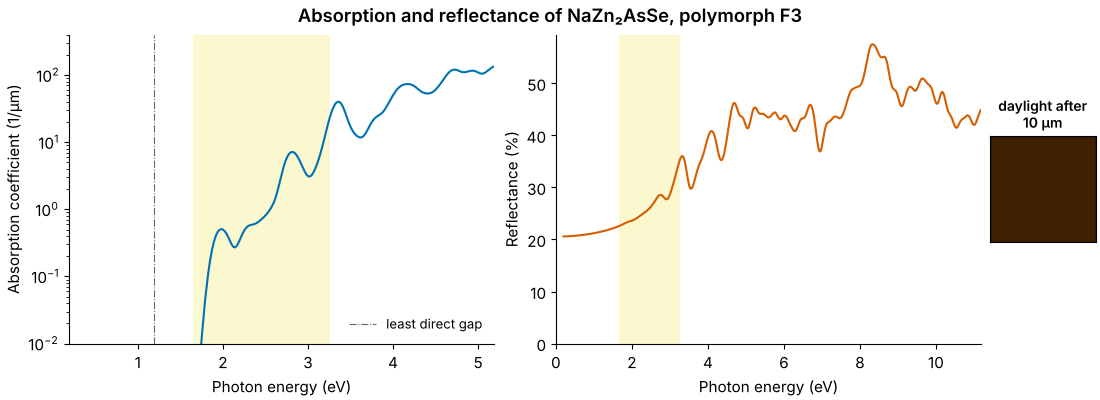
Ordering F3-1 (Cm). The absorption coefficient of the mean permittivity (left), and the reflectance face on as a mean over polarisations, smoothed by 0.05 eV (middle), moved up by 0.39 eV to HSE06's gap. Yellow marks the visible range. The square is the colour of daylight after 10 µm of the crystal, with no loss to reflection.

Daylight that has passed 10 µm of the crystal has the CIELAB coordinates L* 16, a* 12, b* 27, which is dark orange. With no shift it has L* 1, a* 6, b* 2, which is black. Daylight and the eye are the CIE's standards, D65 and the observer of 1931.

These are the most prominent peaks of the mean ε₂ between bands below 11 eV, after smoothing by 0.1 eV. The shares are those of the transitions within 0.25 eV of each, by the shells on which they start and end.

| Energy (eV) | ε₂ | Largest shares |
| --- | --- | --- |
| 3.34 | 5.74 | As p → Zn s 17%, Se p → Zn s 13% and As p → Se p 9% |
| 4.14 | 11.48 | As p → Zn s 16% and As p → Zn p 9% |
| 4.70 | 15.82 | As p → Zn s 12%, Se p → Zn s 9% and As p → Zn p 8% |

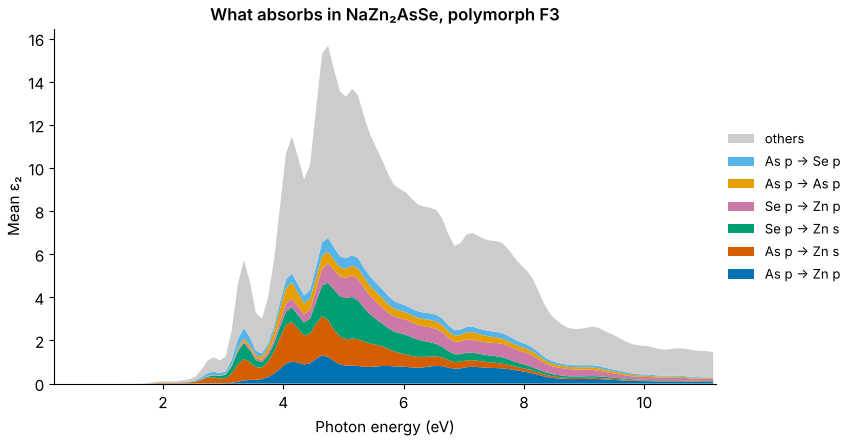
Ordering F3-1 (Cm). The mean ε₂, moved up by 0.39 eV to HSE06's gap, smoothed by 0.1 eV and split by the shells on which its transitions start and end. The shares are those at the coarser mesh's points, by the states' weights in the atoms' spheres.

#### Energy loss and films

A fast electron loses energy in proportion to −Im(1/ε), which peaks at a plasmon, where ε₁ passes through zero. A peak at which ε₁ stays far from zero comes from transitions between bands, and the main plasmon can lie above the range shown. Local fields, which are left out, move such peaks, and transitions above 30 eV count here only by their static part.

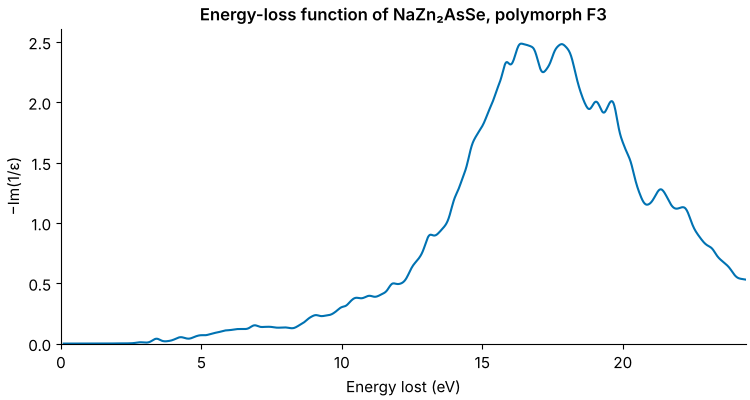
Ordering F3-1 (Cm). The loss function of the mean permittivity, as fast electrons would see it at small angles, moved up by 0.39 eV to HSE06's gap, smoothed by 0.1 eV.

| Peak (eV) | −Im(1/ε) | ε₁ there | ε₂ there |
| --- | --- | --- | --- |
| 16.38 | 2.49 | 0.03 | 0.40 |

A free-standing film of thickness d passes the share |(1 − r²) e^(iδ) / (1 − r² e^(2iδ))|² of the light, with r = (√ε − 1)/(√ε + 1) and δ = 2π √ε d/λ. The table gives it in %, for the mean permittivity.

| Wavelength (nm) | 50 nm | 200 nm | 1000 nm |
| --- | --- | --- | --- |
| 193 | 0.1 | 0.0 | 0.0 |
| 248 | 0.2 | 0.0 | 0.0 |
| 355 | 26.9 | 1.5 | 0.0 |
| 405 | 55.7 | 18.4 | 1.5 |
| 486 | 37.4 | 31.1 | 24.4 |
| 589 | 37.2 | 90.6 | 60.0 |
| 656 | 38.9 | 53.5 | 44.4 |
| 1064 | 57.9 | 99.1 | 81.8 |
| 1550 | 73.4 | 52.6 | 42.8 |
| 2500 | 87.4 | 44.4 | 81.0 |

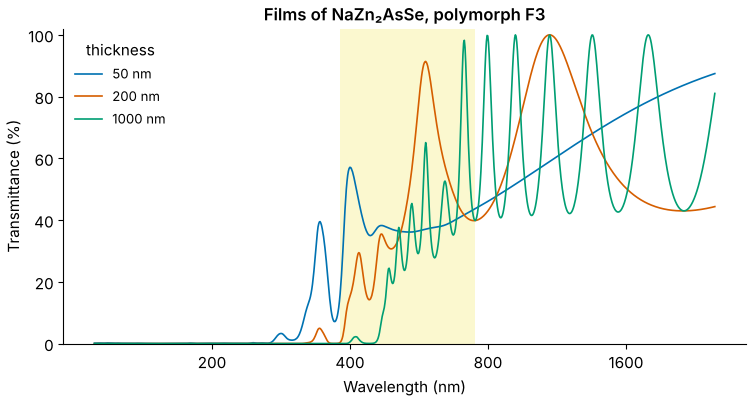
Ordering F3-1 (Cm). The transmittance of free-standing films of fine grains, with their interference fringes, moved up by 0.39 eV to HSE06's gap. Yellow marks the visible range.

#### Refractive index

Under the gap the principal indices are the roots of the tensor's eigenvalues, and the birefringence is the greatest less the least. The lattice's part, which lowers the index in the infrared, is left out.

| Wavelength (nm) | Least | Middle | Greatest | Mean | Birefringence |
| --- | --- | --- | --- | --- | --- |
| 1550 | 2.557 | 2.692 | 2.820 | 2.690 | 0.263 |
| 2500 | 2.541 | 2.675 | 2.797 | 2.671 | 0.256 |
| 5000 | 2.533 | 2.667 | 2.786 | 2.662 | 0.253 |

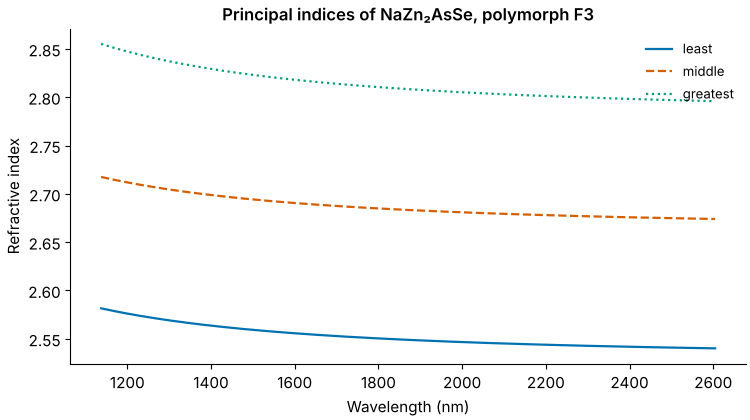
Ordering F3-1 (Cm). The three principal refractive indices where the crystal doesn't absorb by direct transitions, moved up by 0.39 eV to HSE06's gap. The lattice's part is left out.

Up to 0.89 eV the mean permittivity fits Sellmeier's form n² = 2.9950 + 4.0878 λ²/(λ² − 0.09316), with λ in µm, and misses by 9.6e-06 as a root mean square. From it come the group index, n − λ dn/dλ, and the dispersion of the group velocity, λ³/(2πc²) d²n/dλ². The lattice's part, which turns the dispersion negative in the infrared, is left out.

| Wavelength (nm) | Index | Group index | Dispersion (fs²/mm) |
| --- | --- | --- | --- |
| 1550 | 2.692 | 2.756 | 549 |
| 2500 | 2.673 | 2.696 | 317 |

#### Excitons

The band structure's run gave the edges' curvatures along x, y and z, as inverse masses in units of the free electron's: 6.116, 6.110, 0.005 for holes and 6.751, 6.751, 4.116 for electrons. Their means are 4.077 and 5.873, so the reduced mass is μ = 1/(4.077 + 5.873) = 0.101. With the electronic permittivity ε = 7.08, the hydrogen model binds an exciton by 13.606 eV × μ/ε² = 27 meV, at a radius of 0.529 Å × ε/μ = 37.3 Å. The model leaves out the masses' anisotropy, and the lattice's own screening, which would lower the binding. kT at 300 K is 25.9 meV.

#### As a solar absorber

A film of thickness d with a mirror behind it absorbs the share 1 − exp(−2αd) of each energy in the standard spectrum AM1.5G (ASTM G173, 1000 W/m²), which gives its short-circuit current J. Its dark current is taken as the emission of a perfect absorber with its gap of 1.1901 eV, without spin–orbit coupling, at 300 K: J₀ = 2πq (kT)³ (x² + 2x + 2) exp(−x)/(h³c²) = 6.16e-15 mA/cm², with q the electron's charge and x the gap over kT. So a weak edge lowers the current, and isn't allowed to raise the open-circuit voltage, V = kT ln(J/J₀ + 1)/q. The efficiency is the greatest power on the diode's curve, J × V × the fill factor, over the sunlight's. All the sunlight above the gap would give 40.5 mA/cm² and 33.4%, which is Shockley and Queisser's limit. Defects, reflection and transport are left out.

| Thickness (nm) | J (mA/cm²) | Share of the light above the gap (%) | V (V) | Fill factor | Efficiency (%) |
| --- | --- | --- | --- | --- | --- |
| 50 | 2.97 | 7 | 0.874 | 0.869 | 2.3 |
| 100 | 4.55 | 11 | 0.885 | 0.871 | 3.5 |
| 200 | 6.59 | 16 | 0.895 | 0.872 | 5.1 |
| 500 | 10.06 | 25 | 0.906 | 0.873 | 8.0 |
| 1000 | 13.32 | 33 | 0.913 | 0.874 | 10.6 |
| 2000 | 16.58 | 41 | 0.919 | 0.874 | 13.3 |
| 5000 | 19.28 | 48 | 0.922 | 0.875 | 15.5 |

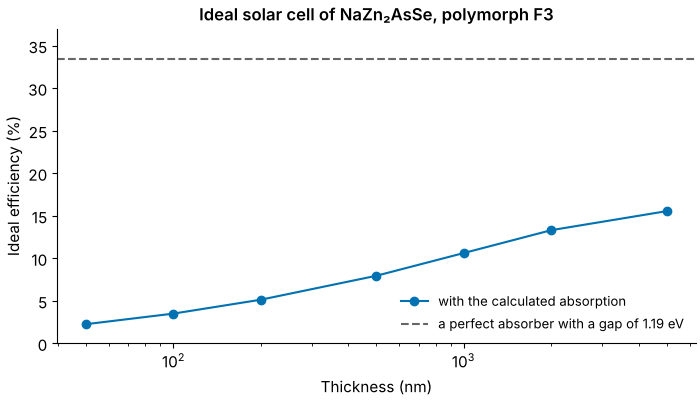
Ordering F3-1 (Cm). An ideal solar cell's efficiency against the film's thickness, with two passes of the light and a perfect absorber's dark current.

#### Error bars

Each value was found again from the coarser mesh's spectrum, and with the gap raised by its own error bar. Its error bar is the root of the sum of the two changes' squares. That covers the sampling of the Brillouin zone alone, and not along a₃, where both meshes have the same count. The last column has each value with r²SCAN+rVV10's own gap, and so shows how much it hangs on the functional. Neither covers excitons, local fields or the lattice's motion.

|  | Finer mesh | Coarser mesh | Gap raised by its error bar | ± | With no shift |
| --- | --- | --- | --- | --- | --- |
| Mean electronic permittivity after the shift | 7.083 | 6.843 | 6.898 | 0.303 | 7.583 |
| Least principal permittivity | 6.405 | 6.368 | 6.248 | 0.161 | 6.829 |
| Greatest principal permittivity | 7.745 | 7.152 | 7.528 | 0.631 | 8.338 |
| Mean index at 1550 nm | 2.6900 | 2.6420 | 2.6522 | 0.0612 | – |
| Birefringence at 1550 nm without local fields | 0.2630 | 0.1545 | 0.2535 | 0.1090 | – |
| Energy at which absorption first reaches 1 per µm (eV) | 2.555 | 2.928 | 2.704 | 0.401 | 2.195 |
| Absorption 0.5 eV above the least direct gap (1/µm) | 0.00 | 0.00 | 0.00 | 0.00 | 0.00 |
| Absorption 1 eV above the least direct gap (1/µm) | 0.33 | 0.00 | 0.36 | 0.33 | 0.27 |
| Ideal solar efficiency of a 500 nm film (%) | 7.95 | 2.99 | 7.33 | 5.00 | 7.47 |
| Ideal solar efficiency of a 2 µm film (%) | 13.31 | 4.80 | 12.50 | 8.55 | 12.09 |
| Solar limit of a perfect absorber with the same gap (%) | 33.39 | 33.39 | 33.65 | 0.26 | 25.87 |
| Reflectance at 589 nm (%) | 23.96 | 22.95 | 23.29 | 1.21 | 26.69 |

The error bar of HSE06's gaps is the 0.1642 eV between its two meshes, and covers the mesh alone.

### Means over the orderings

The weights are scaled to add to one: 0.607, 0.202 and 0.191. The spread is the weighted standard deviation, and the error bar is the weighted mean of the orderings' own.

|  | F3-43 (P1) | F3-9 (P1) | F3-1 (Cm) | Weighted mean | Spread |
| --- | --- | --- | --- | --- | --- |
| Gap in r²SCAN+rVV10 (eV) | 0.94 | 0.90 | 0.80 | 0.90 | 0.05 |
| Least direct gap in r²SCAN+rVV10 (eV) | 0.94 | 0.90 | 0.80 | 0.90 | 0.05 |
| Gap in HSE06 (eV) | 1.37 | 1.31 | 1.19 | 1.32 ± 0.15 | 0.07 |
| Least direct gap after the shift (eV) | 1.37 | 1.31 | 1.19 | 1.32 ± 0.15 | 0.07 |
| Change of the gap by spin–orbit coupling (eV) | -0.08 | -0.08 | -0.09 | -0.08 | 0.00 |
| Gap in HSE06 with r²SCAN's spin–orbit change (eV) | 1.28 | 1.22 | 1.10 | 1.24 ± 0.15 | 0.07 |
| Mean electronic permittivity after the shift | 7.11 | 7.10 | 7.08 | 7.10 ± 0.29 | 0.01 |
| Most that the missing bands could add to it, by the sum rule | 0.71 | 0.72 | 0.72 | 0.72 | 0.00 |
| Least principal permittivity | 6.49 | 6.47 | 6.41 | 6.47 ± 0.16 | 0.03 |
| Greatest principal permittivity | 7.73 | 7.73 | 7.74 | 7.73 ± 0.60 | 0.01 |
| Mean permittivity with no shift | 7.66 | 7.62 | 7.58 | 7.64 | 0.03 |
| Mean index at 1550 nm | 2.695 | 2.694 | 2.690 | 2.694 ± 0.059 | 0.002 |
| Birefringence at 1550 nm without local fields | 0.242 | 0.246 | 0.263 | 0.247 ± 0.104 | 0.008 |
| Energy at which absorption first reaches 1 per µm (eV) | 2.52 | 2.37 | 2.56 | 2.50 ± 0.34 | 0.07 |
| Absorption 0.5 eV above the least direct gap (1/µm) | 0.0 | 0.0 | 0.0 | 0.0 ± 0.1 | 0.0 |
| Absorption 1 eV above the least direct gap (1/µm) | 0.1 | 0.7 | 0.3 | 0.3 ± 0.3 | 0.3 |
| Exciton's binding in the hydrogen model (meV) | 38 | 37 | 27 | 36 | 4 |
| Exciton's radius in the hydrogen model (Å) | 26.8 | 27.1 | 37.3 | 28.9 | 4.1 |
| Ideal solar efficiency of a 500 nm film (%) | 7.8 | 9.2 | 8.0 | 8.1 ± 5.4 | 0.5 |
| Ideal solar efficiency of a 2 µm film (%) | 11.3 | 13.1 | 13.3 | 12.1 ± 8.1 | 0.9 |
| Solar limit of a perfect absorber with the same gap (%) | 33.6 | 33.2 | 33.4 | 33.5 ± 1.2 | 0.2 |
| Reflectance at 589 nm (%) | 24.3 | 24.3 | 24.0 | 24.2 ± 1.4 | 0.1 |

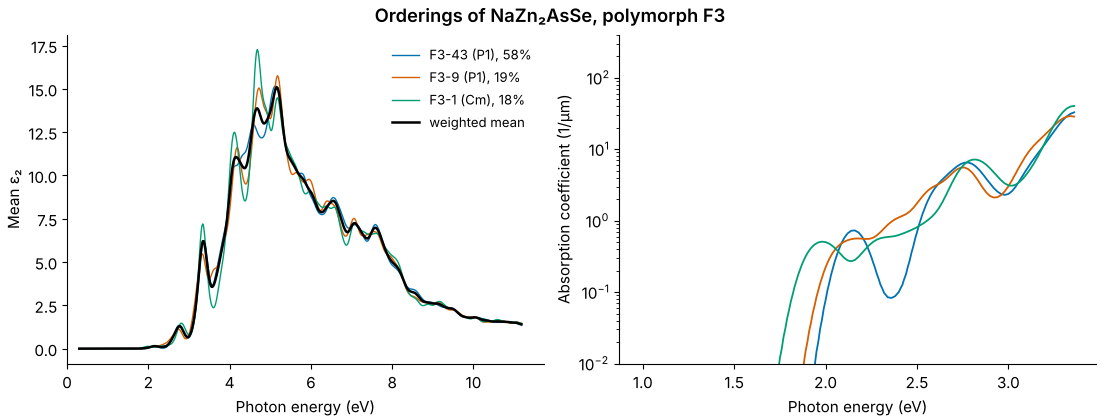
The mean ε₂ of each ordering, with the weight that it stands for at 300 K, and their weighted mean, smoothed by 0.05 eV (left), and each one's absorption near its edge (right). Any shift is each ordering's own.

### Limits

The shift rests on HSE06. Another hybrid can give another gap, which the error bars don't cover.

Local fields differ between the axes, so they can change the birefringence by far more than its error bar here. A self-consistent response to a field includes them, and this spectrum doesn't.

Gaussians at a few k-points give the absorption just above the edge as separate bumps, and what they spill under the least direct gap is cut from ε₂ but kept in ε₁. So the onset and any thin film's efficiency are rough.



Further known sources of error: the limited number of empty bands.

## Carrier masses and polarons

The bands are VASP's, in r²SCAN, with a Hubbard U where the polymorph has one.

### Carrier masses and polarons of NaZn2AsSe (F3)

The values are means over the orderings F3-1 (18%), F3-43 (58%) and F3-9 (19%), by the shares that they stand for at 300 K. The other 4% of the polymorph is left out, and may differ. Each is treated as a perfect crystal, so the scattering by disorder among them is left out.

### Ordering F3-1

#### The bands

The cell, in Å, is the one relaxed in r²SCAN+rVV10, with 60 atoms. Tensors below are in its Cartesian frame, directions in square brackets are the nearest short multiples of its vectors, within 8°, and k-points are fractions of its reciprocal vectors.

```
    7.0797    -0.0004     0.0001
   -3.5397     6.1321     0.0001
   -0.0010    -0.0010    29.1398
```

The density was found in r²SCAN without spin–orbit coupling, in VASP, with plane waves to 500 eV on a 4×4×2 mesh. rVV10, which serves the forces, is left out.

VASP printed these iterations, with the energy, its change and the residuals:

```
       N       E                     dE             d eps       ncg     rms          rms(c)
DAV:   1    -0.647070290384E+03   -0.64707E+03   -0.16309E+01 21015   0.204E+01    0.442E+00
DAV:   2    -0.646535966335E+03    0.53432E+00   -0.33596E+00 20415   0.183E+01    0.164E+00
DAV:   3    -0.646520805654E+03    0.15161E-01   -0.64636E-01 21975   0.999E+00    0.710E-01
DAV:   4    -0.646516832942E+03    0.39727E-02   -0.14459E-01 21180   0.467E+00    0.272E-01
DAV:   5    -0.646518205848E+03   -0.13729E-02   -0.30573E-02 21660   0.123E+00    0.152E-01
DAV:   6    -0.646517574792E+03    0.63106E-03   -0.59012E-03 18120   0.859E-01    0.834E-02
DAV:   7    -0.646516779781E+03    0.79501E-03   -0.14535E-03 17715   0.454E-01    0.348E-02
DAV:   8    -0.646516459941E+03    0.31984E-03   -0.42886E-04 12210   0.188E-01    0.165E-02
DAV:   9    -0.646516343507E+03    0.11643E-03   -0.98619E-05  9570   0.145E-01    0.728E-03
DAV:  10    -0.646516324319E+03    0.19188E-04   -0.42094E-05  9390   0.724E-02    0.256E-03
DAV:  11    -0.646516317087E+03    0.72315E-05   -0.29094E-05  9360   0.369E-02
   1 F= -.64651632E+03 E0= -.64651632E+03  d E =-.698454E-15
```

Transport needs the bands' slopes within a few kT of each edge, which a uniform mesh smooths over where a valley is narrow. So the levels were found on an 8×8×2 mesh, and its spacing was then halved, up to three times, wherever a band bends sharply near an edge. That gave 161 distinct k-points, 68 of them on the uniform mesh. 9 valence and 9 conduction bands come within 1.2 eV of the edges, and BoltzTraP2 fitted each by a Fourier series that reaches 215 Å in real space. The density, the levels and the fit took 151 minutes on 60 CPUs.

These are the levels in eV that VASP returned at the 113 k-points that come nearest to either edge, with the nearest first. V1 is the highest valence level and C1 the lowest conduction level.

| k | V3 | V2 | V1 | C1 | C2 | C3 |
| --- | --- | --- | --- | --- | --- | --- |
| (0, 0, 0) | 2.9802 | 3.0719 | 3.0728 | 3.9021 | 4.2490 | 4.3737 |
| (0, 0, 0.5) | 2.9803 | 3.0719 | 3.0728 | 4.0025 | 4.1863 | 4.3344 |
| (0, 0, 0.25) | 2.9803 | 3.0719 | 3.0728 | 3.9449 | 4.2276 | 4.3516 |
| (0, 0, 0.125) | 2.9802 | 3.0719 | 3.0728 | 3.9138 | 4.2440 | 4.3669 |
| (0, 0, 0.375) | 2.9803 | 3.0719 | 3.0728 | 3.9829 | 4.2017 | 4.3388 |
| (0, 0.031, 0) | 2.9731 | 3.0301 | 3.0657 | 3.9287 | 4.2782 | 4.3987 |
| (0, 0.031, 0.125) | 2.9731 | 3.0302 | 3.0657 | 3.9399 | 4.2725 | 4.3928 |
| (0, 0.031, 0.25) | 2.9731 | 3.0304 | 3.0657 | 3.9699 | 4.2543 | 4.3798 |
| (0, 0.031, 0.375) | 2.9731 | 3.0307 | 3.0657 | 4.0066 | 4.2270 | 4.3692 |
| (0, 0.031, 0.5) | 2.9731 | 3.0308 | 3.0657 | 4.0254 | 4.2114 | 4.3655 |
| (0, 0.031, −0.375) | 2.9731 | 3.0307 | 3.0657 | 4.0065 | 4.2271 | 4.3691 |
| (0, 0.031, −0.25) | 2.9731 | 3.0304 | 3.0657 | 3.9699 | 4.2544 | 4.3796 |
| (0, 0.031, −0.125) | 2.9731 | 3.0302 | 3.0657 | 3.9399 | 4.2725 | 4.3927 |
| (0.031, −0.031, 0) | 2.9724 | 3.0301 | 3.0657 | 3.9287 | 4.2782 | 4.3987 |
| (0.031, −0.031, 0.125) | 2.9724 | 3.0302 | 3.0657 | 3.9399 | 4.2725 | 4.3927 |
| (0.031, −0.031, 0.25) | 2.9724 | 3.0304 | 3.0657 | 3.9699 | 4.2544 | 4.3796 |
| (0.031, −0.031, 0.375) | 2.9724 | 3.0307 | 3.0657 | 4.0066 | 4.2271 | 4.3691 |
| (0.031, −0.031, 0.5) | 2.9724 | 3.0308 | 3.0657 | 4.0254 | 4.2114 | 4.3655 |
| (0.031, −0.031, −0.375) | 2.9724 | 3.0307 | 3.0657 | 4.0066 | 4.2270 | 4.3692 |
| (0.031, −0.031, −0.25) | 2.9724 | 3.0304 | 3.0657 | 3.9699 | 4.2543 | 4.3797 |
| (0.031, −0.031, −0.125) | 2.9724 | 3.0302 | 3.0657 | 3.9399 | 4.2725 | 4.3927 |
| (0.031, 0, 0) | 2.9718 | 3.0307 | 3.0651 | 3.9287 | 4.2782 | 4.3987 |
| (0.031, 0, 0.125) | 2.9718 | 3.0308 | 3.0651 | 3.9400 | 4.2725 | 4.3927 |
| (0.031, 0, 0.25) | 2.9718 | 3.0311 | 3.0651 | 3.9699 | 4.2543 | 4.3797 |
| (0.031, 0, 0.375) | 2.9718 | 3.0313 | 3.0651 | 4.0066 | 4.2270 | 4.3691 |
| (0.031, 0, 0.5) | 2.9718 | 3.0314 | 3.0651 | 4.0254 | 4.2114 | 4.3655 |
| (0.031, 0, −0.375) | 2.9718 | 3.0313 | 3.0651 | 4.0066 | 4.2271 | 4.3691 |
| (0.031, 0, −0.25) | 2.9718 | 3.0311 | 3.0651 | 3.9699 | 4.2544 | 4.3797 |
| (0.031, 0, −0.125) | 2.9718 | 3.0308 | 3.0651 | 3.9399 | 4.2725 | 4.3927 |
| (0, 0.062, 0) | 2.9157 | 2.9518 | 3.0451 | 4.0024 | 4.3584 | 4.4680 |
| (0, 0.062, 0.25) | 2.9167 | 2.9518 | 3.0451 | 4.0401 | 4.3281 | 4.4571 |
| (0, 0.062, 0.5) | 2.9176 | 2.9518 | 3.0451 | 4.0906 | 4.2820 | 4.4496 |
| (0, 0.062, −0.25) | 2.9167 | 2.9518 | 3.0451 | 4.0401 | 4.3283 | 4.4569 |
| (0.062, −0.062, 0) | 2.9157 | 2.9511 | 3.0451 | 4.0024 | 4.3584 | 4.4679 |
| (0.062, −0.062, 0.25) | 2.9166 | 2.9511 | 3.0451 | 4.0401 | 4.3283 | 4.4569 |
| (0.062, −0.062, 0.5) | 2.9176 | 2.9511 | 3.0451 | 4.0906 | 4.2820 | 4.4496 |
| (0.062, −0.062, −0.25) | 2.9167 | 2.9511 | 3.0451 | 4.0401 | 4.3282 | 4.4571 |
| (0.062, 0, 0) | 2.9163 | 2.9505 | 3.0445 | 4.0025 | 4.3584 | 4.4680 |
| (0.062, 0, 0.25) | 2.9173 | 2.9505 | 3.0445 | 4.0401 | 4.3282 | 4.4570 |
| (0.062, 0, 0.5) | 2.9182 | 2.9505 | 3.0445 | 4.0906 | 4.2820 | 4.4496 |
| (0.062, 0, −0.25) | 2.9173 | 2.9505 | 3.0445 | 4.0401 | 4.3283 | 4.4570 |
| (0.062, −0.125, 0) | 2.7323 | 2.8985 | 2.9935 | 4.1704 | 4.5382 | 4.6250 |
| (0.062, −0.125, 0.25) | 2.7323 | 2.8985 | 2.9935 | 4.2020 | 4.4974 | 4.6294 |
| (0.062, −0.125, 0.5) | 2.7323 | 2.8985 | 2.9935 | 4.2451 | 4.4464 | 4.6327 |
| (0.062, −0.125, −0.25) | 2.7323 | 2.8985 | 2.9935 | 4.2032 | 4.4951 | 4.6303 |
| (0.062, 0.062, 0) | 2.7330 | 2.8979 | 2.9929 | 4.1705 | 4.5381 | 4.6251 |
| (0.062, 0.062, 0.25) | 2.7330 | 2.8979 | 2.9929 | 4.2021 | 4.4971 | 4.6296 |
| (0.062, 0.062, 0.5) | 2.7329 | 2.8979 | 2.9929 | 4.2451 | 4.4464 | 4.6326 |
| (0.062, 0.062, −0.25) | 2.7330 | 2.8979 | 2.9929 | 4.2032 | 4.4953 | 4.6301 |
| (0.125, −0.062, 0) | 2.7316 | 2.8971 | 2.9928 | 4.1705 | 4.5382 | 4.6250 |
| (0.125, −0.062, 0.25) | 2.7315 | 2.8972 | 2.9928 | 4.2032 | 4.4952 | 4.6302 |
| (0.125, −0.062, 0.5) | 2.7315 | 2.8972 | 2.9928 | 4.2451 | 4.4464 | 4.6326 |
| (0.125, −0.062, −0.25) | 2.7315 | 2.8972 | 2.9928 | 4.2020 | 4.4973 | 4.6295 |
| (0.125, −0.125, 0) | 2.7019 | 2.8652 | 2.9627 | 4.2449 | 4.6173 | 4.6945 |
| (0.125, −0.125, 0.5) | 2.7018 | 2.8652 | 2.9627 | 4.3149 | 4.5200 | 4.7117 |
| (0.125, −0.125, 0.25) | 2.7018 | 2.8652 | 2.9627 | 4.2752 | 4.5707 | 4.7056 |
| (0.125, −0.125, −0.25) | 2.7018 | 2.8652 | 2.9627 | 4.2751 | 4.5707 | 4.7057 |
| (0, 0.125, 0) | 2.7034 | 2.8659 | 2.9626 | 4.2449 | 4.6172 | 4.6947 |
| (0, 0.125, 0.5) | 2.7033 | 2.8659 | 2.9626 | 4.3150 | 4.5200 | 4.7118 |
| (0, 0.125, 0.25) | 2.7034 | 2.8659 | 2.9626 | 4.2752 | 4.5706 | 4.7059 |
| (0, 0.125, −0.25) | 2.7034 | 2.8659 | 2.9626 | 4.2751 | 4.5708 | 4.7056 |
| (0.125, 0, 0) | 2.7027 | 2.8646 | 2.9621 | 4.2449 | 4.6172 | 4.6946 |
| (0.125, 0, 0.25) | 2.7026 | 2.8646 | 2.9621 | 4.2752 | 4.5706 | 4.7057 |
| (0.125, 0, −0.25) | 2.7026 | 2.8646 | 2.9621 | 4.2752 | 4.5707 | 4.7056 |
| (0.125, 0, 0.5) | 2.7026 | 2.8647 | 2.9620 | 4.3150 | 4.5200 | 4.7117 |
| (0.125, −0.188, 0) | 2.6276 | 2.7926 | 2.8918 | 4.4368 | 4.8190 | 4.8726 |
| (0.125, −0.188, 0.25) | 2.6275 | 2.7927 | 2.8918 | 4.4617 | 4.7643 | 4.8972 |
| (0.125, −0.188, −0.25) | 2.6275 | 2.7927 | 2.8918 | 4.4642 | 4.7589 | 4.8993 |
| (0.125, −0.188, 0.5) | 2.6275 | 2.7927 | 2.8917 | 4.4969 | 4.7104 | 4.9103 |
| (0.062, −0.188, 0) | 2.6282 | 2.7929 | 2.8916 | 4.4368 | 4.8189 | 4.8727 |
| (0.062, −0.188, 0.25) | 2.6282 | 2.7929 | 2.8916 | 4.4617 | 4.7643 | 4.8972 |
| (0.062, −0.188, 0.5) | 2.6281 | 2.7929 | 2.8916 | 4.4969 | 4.7104 | 4.9103 |
| (0.062, −0.188, −0.25) | 2.6282 | 2.7929 | 2.8916 | 4.4643 | 4.7588 | 4.8993 |
| (0.062, 0.125, 0) | 2.6285 | 2.7925 | 2.8912 | 4.4369 | 4.8187 | 4.8728 |
| (0.062, 0.125, 0.25) | 2.6285 | 2.7925 | 2.8912 | 4.4619 | 4.7641 | 4.8974 |
| (0.062, 0.125, 0.5) | 2.6284 | 2.7926 | 2.8912 | 4.4970 | 4.7103 | 4.9102 |
| (0.062, 0.125, −0.25) | 2.6285 | 2.7925 | 2.8912 | 4.4644 | 4.7589 | 4.8991 |
| (0.125, 0.062, 0) | 2.6283 | 2.7920 | 2.8911 | 4.4369 | 4.8186 | 4.8728 |
| (0.125, 0.062, 0.25) | 2.6282 | 2.7921 | 2.8911 | 4.4619 | 4.7641 | 4.8973 |
| (0.125, 0.062, 0.5) | 2.6281 | 2.7921 | 2.8911 | 4.4970 | 4.7103 | 4.9101 |
| (0.125, 0.062, −0.25) | 2.6282 | 2.7921 | 2.8911 | 4.4644 | 4.7589 | 4.8991 |
| (0.188, −0.125, 0) | 2.6270 | 2.7917 | 2.8911 | 4.4368 | 4.8189 | 4.8726 |
| (0.188, −0.125, 0.25) | 2.6269 | 2.7917 | 2.8911 | 4.4642 | 4.7590 | 4.8991 |
| (0.188, −0.125, 0.5) | 2.6269 | 2.7917 | 2.8911 | 4.4968 | 4.7105 | 4.9102 |
| (0.188, −0.125, −0.25) | 2.6269 | 2.7917 | 2.8911 | 4.4617 | 4.7643 | 4.8972 |
| (0.188, −0.062, 0) | 2.6274 | 2.7914 | 2.8908 | 4.4368 | 4.8188 | 4.8727 |
| (0.188, −0.062, 0.25) | 2.6273 | 2.7915 | 2.8908 | 4.4643 | 4.7589 | 4.8991 |
| (0.188, −0.062, 0.5) | 2.6273 | 2.7915 | 2.8908 | 4.4968 | 4.7105 | 4.9101 |
| (0.188, −0.062, −0.25) | 2.6273 | 2.7915 | 2.8908 | 4.4617 | 4.7643 | 4.8972 |
| (0.188, −0.188, 0) | 2.5629 | 2.7228 | 2.8276 | 4.5517 | 4.9417 | 4.9799 |
| (0.188, −0.188, 0.25) | 2.5628 | 2.7229 | 2.8275 | 4.5759 | 4.8765 | 5.0109 |
| (0.188, −0.188, 0.5) | 2.5626 | 2.7229 | 2.8275 | 4.6067 | 4.8252 | 5.0122 |
| (0.188, −0.188, −0.25) | 2.5628 | 2.7229 | 2.8275 | 4.5758 | 4.8765 | 5.0109 |
| (0, 0.188, 0) | 2.5643 | 2.7234 | 2.8273 | 4.5518 | 4.9415 | 4.9802 |
| (0, 0.188, 0.25) | 2.5642 | 2.7234 | 2.8273 | 4.5760 | 4.8763 | 5.0104 |
| (0, 0.188, 0.5) | 2.5641 | 2.7235 | 2.8273 | 4.6069 | 4.8251 | 5.0117 |
| (0, 0.188, −0.25) | 2.5642 | 2.7234 | 2.8273 | 4.5760 | 4.8765 | 5.0105 |
| (0.188, 0, 0) | 2.5636 | 2.7223 | 2.8269 | 4.5519 | 4.9413 | 4.9802 |
| (0.188, 0, 0.25) | 2.5635 | 2.7223 | 2.8269 | 4.5760 | 4.8764 | 5.0100 |
| (0.188, 0, 0.5) | 2.5634 | 2.7223 | 2.8269 | 4.6068 | 4.8252 | 5.0112 |
| (0.188, 0, −0.25) | 2.5635 | 2.7223 | 2.8269 | 4.5760 | 4.8765 | 5.0099 |
| (0.125, −0.25, 0) | 2.5175 | 2.6838 | 2.7851 | 4.6860 | 5.0744 | 5.0911 |
| (0.125, −0.25, 0.5) | 2.5174 | 2.6839 | 2.7850 | 4.7337 | 4.9574 | 5.0913 |
| (0.125, 0.125, 0) | 2.5179 | 2.6832 | 2.7846 | 4.6862 | 5.0739 | 5.0902 |
| (0.125, 0.125, 0.5) | 2.5177 | 2.6833 | 2.7845 | 4.7340 | 4.9572 | 5.0903 |
| (0.25, −0.125, 0) | 2.5167 | 2.6825 | 2.7842 | 4.6859 | 5.0744 | 5.0907 |
| (0.25, −0.125, 0.5) | 2.5166 | 2.6826 | 2.7842 | 4.7335 | 4.9576 | 5.0909 |
| (0.25, −0.25, 0) | 2.3752 | 2.5299 | 2.6452 | 4.8715 | 4.9779 | 5.2626 |
| (0.25, −0.25, 0.5) | 2.3746 | 2.5300 | 2.6451 | 4.9118 | 4.9803 | 5.1430 |
| (0, 0.25, 0) | 2.3764 | 2.5304 | 2.6449 | 4.8718 | 4.9772 | 5.2618 |
| (0, 0.25, 0.5) | 2.3759 | 2.5305 | 2.6448 | 4.9123 | 4.9793 | 5.1427 |
| (0.25, 0, 0) | 2.3758 | 2.5294 | 2.6446 | 4.8718 | 4.9763 | 5.2627 |
| (0.25, 0, 0.5) | 2.3753 | 2.5295 | 2.6445 | 4.9121 | 4.9783 | 5.1429 |

BoltzTraP2 returned 3.0728 eV for the valence band's top and 3.9021 eV for the conduction band's bottom. Their difference is a gap of 0.829 eV, against 0.796 eV in the run that relaxed the cell, which had rVV10 and other settings. A semilocal gap is too narrow, and a hybrid functional widens it by mixing in exact exchange. In separate runs in our DFT code, the dielectric-dependent hybrid of r²SCAN made this state's gap 0.720 eV wider than r²SCAN did, so for transport the two sides were moved that much further apart. That matters only for carriers that heat excites across it, and leaves the masses as they are.

A series can swing between its points, so 24 further k-points beside the edges were calculated and kept out of the fit:

| k | V1 calculated | V1 fitted | C1 calculated | C1 fitted |
| --- | --- | --- | --- | --- |
| (0.004, −0.013, −0.022) | 3.0719 | 3.0719 | 3.9059 | 3.9059 |
| (−0.02, 0.013, 0.056) | 3.0702 | 3.0705 | 3.9128 | 3.9129 |
| (−0.012, 0.036, −0.141) | 3.0657 | 3.0657 | 3.9437 | 3.9437 |
| (−0.051, 0.095, 0.114) | 3.0260 | 3.0259 | 4.0770 | 4.0769 |
| (0.004, −0.013, 0.478) | 3.0719 | 3.0719 | 4.0048 | 4.0048 |
| (−0.02, 0.013, −0.444) | 3.0702 | 3.0705 | 4.0052 | 4.0052 |
| (−0.012, 0.036, 0.359) | 3.0657 | 3.0657 | 4.0028 | 4.0028 |
| (−0.051, 0.095, −0.387) | 3.0260 | 3.0259 | 4.1375 | 4.1383 |
| (0.004, 0.113, −0.022) | 2.9805 | 2.9806 | 4.1975 | 4.1985 |
| (−0.02, 0.138, 0.056) | 2.9557 | 2.9557 | 4.2669 | 4.2662 |
| (−0.012, 0.161, −0.141) | 2.9039 | 2.9039 | 4.3985 | 4.3938 |
| (−0.051, 0.22, 0.114) | 2.8063 | 2.8062 | 4.6164 | 4.6224 |
| (0.004, 0.113, 0.478) | 2.9805 | 2.9806 | 4.2697 | 4.2707 |
| (−0.02, 0.138, −0.444) | 2.9557 | 2.9557 | 4.3310 | 4.3303 |
| (−0.012, 0.161, 0.359) | 2.9039 | 2.9039 | 4.4375 | 4.4333 |
| (−0.051, 0.22, −0.387) | 2.8063 | 2.8062 | 4.6535 | 4.6597 |
| (0.129, −0.013, −0.022) | 2.9661 | 2.9662 | 4.2353 | 4.2355 |
| (0.105, 0.013, 0.056) | 2.9832 | 2.9834 | 4.1910 | 4.1918 |
| (0.113, 0.036, −0.141) | 2.9478 | 2.9478 | 4.2992 | 4.2981 |
| (0.074, 0.095, 0.114) | 2.9300 | 2.9299 | 4.3519 | 4.3513 |
| (0.129, −0.137, −0.022) | 2.9480 | 2.9480 | 4.2834 | 4.2822 |
| (0.105, −0.112, 0.056) | 2.9895 | 2.9895 | 4.1749 | 4.1760 |
| (0.113, −0.089, −0.141) | 2.9986 | 2.9986 | 4.1599 | 4.1606 |
| (0.074, −0.03, 0.114) | 3.0433 | 3.0431 | 4.0166 | 4.0164 |

Over all the bands, weighted by how near each level is to its edge, the root mean square miss is 3.5 meV. The series doesn't overshoot the calculated edges.

#### Valleys and band edges

A valley is a minimum of a band's distance from the gap. Minima with a barrier of under 15 meV between them count as one valley, which is placed at a point of symmetry if it holds one, and its depth is that of its lowest point. These lie within 0.3 eV of their edge. Copies are those that symmetry makes, less any that are joined in that way, and more copies or bands hold more carriers at the same energy.

| Carriers | k | Depth (eV) | Copies | Bands |
| --- | --- | --- | --- | --- |
| holes | (0, 0, 0) | 0.000 | 1 | 1 |
| holes | (0, 0, 0.5) | 0.001 | 1 | 1 |
| holes | (0, 0, 0.5) | 0.092 | 1 | 2 |
| holes | (0, 0, 0) | 0.258 | 1 | 2 |
| electrons | (0, 0, 0) | 0.000 | 1 | 1 |
| electrons | (0, 0, 0.5) | 0.284 | 1 | 1 |

The highest valence band is 1.20 eV wide among the calculated points, and the lowest conduction band 1.07 eV.

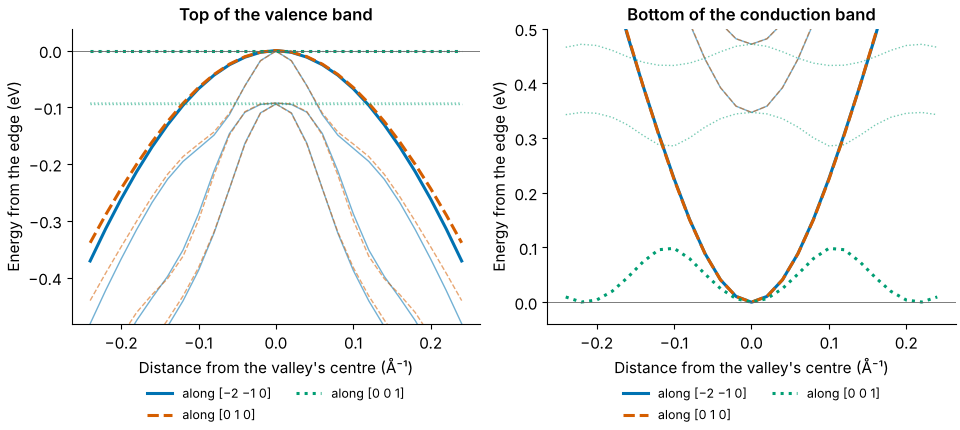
The interpolated bands of ordering F3-1 of NaZn2AsSe (F3) near each edge, in r²SCAN, along the three principal axes of that side's conductivity. Thick lines are the band at the edge, and thin ones any of the next three that come into view. The two panels have their own scales.

The band at the holes' edge, in eV from that edge, through k = (0, 0, 0):

| Distance (Å⁻¹) | Along [−2 −1 0] | Along [0 1 0] | Along [0 0 1] |
| --- | --- | --- | --- |
| −0.24 | −0.3708 | −0.3388 | 0.0000 |
| −0.22 | −0.3142 | −0.2896 | 0.0000 |
| −0.20 | −0.2617 | −0.2434 | 0.0000 |
| −0.18 | −0.2135 | −0.2006 | 0.0000 |
| −0.16 | −0.1698 | −0.1611 | 0.0000 |
| −0.14 | −0.1308 | −0.1251 | 0.0000 |
| −0.12 | −0.0965 | −0.0930 | 0.0000 |
| −0.10 | −0.0673 | −0.0652 | 0.0000 |
| −0.08 | −0.0434 | −0.0422 | 0.0000 |
| −0.06 | −0.0250 | −0.0240 | 0.0000 |
| −0.04 | −0.0117 | −0.0108 | 0.0000 |
| −0.02 | −0.0031 | −0.0027 | 0.0000 |
| 0.00 | 0.0000 | 0.0000 | 0.0000 |
| 0.02 | −0.0031 | −0.0027 | 0.0000 |
| 0.04 | −0.0117 | −0.0108 | 0.0000 |
| 0.06 | −0.0250 | −0.0240 | 0.0000 |
| 0.08 | −0.0434 | −0.0422 | 0.0000 |
| 0.10 | −0.0673 | −0.0652 | 0.0000 |
| 0.12 | −0.0965 | −0.0930 | 0.0000 |
| 0.14 | −0.1308 | −0.1251 | 0.0000 |
| 0.16 | −0.1698 | −0.1611 | 0.0000 |
| 0.18 | −0.2135 | −0.2006 | 0.0000 |
| 0.20 | −0.2617 | −0.2434 | 0.0000 |
| 0.22 | −0.3142 | −0.2896 | 0.0000 |
| 0.24 | −0.3708 | −0.3388 | 0.0000 |

Its rise is its mean move away from the gap at ±0.04 Å⁻¹, and a parabola has m/mₑ = 3.81 eV Å² × k² over that rise. These masses are the fitted series' at this one point, and the next section's average over all the warm carriers.

| Along | Rise (meV) | Mass (mₑ) |
| --- | --- | --- |
| [−2 −1 0] | 11.70 | 0.52 |
| [0 1 0] | 10.80 | 0.56 |
| [0 0 1] | 0.00 | flat |

The band at the electrons' edge, in eV from that edge, through k = (0, 0, 0):

| Distance (Å⁻¹) | Along [−2 −1 0] | Along [0 1 0] | Along [0 0 1] |
| --- | --- | --- | --- |
| −0.24 | 0.9015 | 0.8651 | 0.0096 |
| −0.22 | 0.8023 | 0.7777 | 0.0003 |
| −0.20 | 0.6929 | 0.6831 | 0.0040 |
| −0.18 | 0.5859 | 0.5857 | 0.0200 |
| −0.16 | 0.4868 | 0.4889 | 0.0452 |
| −0.14 | 0.3950 | 0.3951 | 0.0739 |
| −0.12 | 0.3079 | 0.3065 | 0.0959 |
| −0.10 | 0.2257 | 0.2244 | 0.0985 |
| −0.08 | 0.1514 | 0.1508 | 0.0797 |
| −0.06 | 0.0888 | 0.0886 | 0.0514 |
| −0.04 | 0.0409 | 0.0409 | 0.0249 |
| −0.02 | 0.0106 | 0.0106 | 0.0065 |
| 0.00 | 0.0000 | 0.0000 | 0.0000 |
| 0.02 | 0.0106 | 0.0106 | 0.0065 |
| 0.04 | 0.0409 | 0.0409 | 0.0249 |
| 0.06 | 0.0888 | 0.0886 | 0.0514 |
| 0.08 | 0.1514 | 0.1508 | 0.0797 |
| 0.10 | 0.2257 | 0.2244 | 0.0985 |
| 0.12 | 0.3079 | 0.3065 | 0.0959 |
| 0.14 | 0.3950 | 0.3951 | 0.0739 |
| 0.16 | 0.4868 | 0.4889 | 0.0452 |
| 0.18 | 0.5859 | 0.5857 | 0.0200 |
| 0.20 | 0.6929 | 0.6831 | 0.0040 |
| 0.22 | 0.8023 | 0.7777 | 0.0003 |
| 0.24 | 0.9015 | 0.8651 | 0.0096 |

Its rises and masses are found in the same way.

| Along | Rise (meV) | Mass (mₑ) |
| --- | --- | --- |
| [−2 −1 0] | 40.90 | 0.15 |
| [0 1 0] | 40.90 | 0.15 |
| [0 0 1] | 24.90 | 0.24 |

#### Effective masses

The mass that counts for conduction averages over every valley and band that the carriers occupy. With one time τ between collisions, σ = ne²τ/m, so the calculated σ/τ and n give the tensor 1/m without any knowledge of τ.

For holes at 300 K, BoltzTraP2 returned these densities and conductivities, with σ/τ in 10¹⁶ S/(m s):

| Fermi level into the band (eV) | Holes per cm³ | xx | xy | xz | yy | yz | zz |
| --- | --- | --- | --- | --- | --- | --- | --- |
| −0.200 | 1.09×10¹⁶ | 0.0851 | 0.0001 | 0.0000 | 0.0849 | 0.0000 | 0.0000 |
| −0.180 | 2.37×10¹⁶ | 0.1844 | 0.0003 | 0.0000 | 0.1839 | 0.0000 | 0.0000 |
| −0.160 | 5.13×10¹⁶ | 0.3996 | 0.0006 | 0.0000 | 0.3986 | 0.0000 | 0.0000 |
| −0.140 | 1.11×10¹⁷ | 0.8652 | 0.0013 | 0.0000 | 0.8629 | 0.0000 | 0.0000 |
| −0.120 | 2.40×10¹⁷ | 1.8707 | 0.0027 | 0.0000 | 1.8658 | 0.0000 | 0.0001 |
| −0.100 | 5.18×10¹⁷ | 4.0326 | 0.0058 | 0.0001 | 4.0221 | 0.0001 | 0.0001 |
| −0.080 | 1.11×10¹⁸ | 8.6386 | 0.0121 | 0.0001 | 8.6163 | 0.0002 | 0.0002 |
| −0.060 | 2.35×10¹⁸ | 18.2661 | 0.0248 | 0.0002 | 18.2192 | 0.0005 | 0.0005 |
| −0.040 | 4.86×10¹⁸ | 37.6420 | 0.0474 | 0.0005 | 37.5458 | 0.0010 | 0.0011 |
| −0.020 | 9.60×10¹⁸ | 74.0450 | 0.0822 | 0.0010 | 73.8550 | 0.0020 | 0.0022 |
| 0.000 | 1.77×10¹⁹ | 135.4570 | 0.1263 | 0.0018 | 135.0960 | 0.0036 | 0.0045 |
| +0.020 | 2.99×10¹⁹ | 225.9810 | 0.1826 | 0.0029 | 225.3180 | 0.0060 | 0.0089 |
| +0.040 | 4.61×10¹⁹ | 343.6140 | 0.2749 | 0.0045 | 342.4660 | 0.0091 | 0.0168 |
| +0.060 | 6.61×10¹⁹ | 484.8020 | 0.4263 | 0.0063 | 483.0110 | 0.0129 | 0.0301 |
| +0.080 | 8.97×10¹⁹ | 649.9530 | 0.6041 | 0.0085 | 647.5390 | 0.0173 | 0.0503 |

Between those rows, the 1.0×10¹⁷ holes per cm³ of a net doping of 10¹⁷ have this σ/τ, in the same unit:

```
    0.7782     0.0011     0.0000
    0.0011     0.7762     0.0000
    0.0000     0.0000     0.0000
```

Dividing by ne²/mₑ = 0.2818, also in that unit, gives 1/m in 1/mₑ:

```
    2.762     0.004     0.000
    0.004     2.754     0.000
    0.000     0.000     0.000
```

Its principal masses are 0.36 along [2 1 0], 0.36 along [0 1 0] and over 30 along [0 0 1]. The conductivity mass of grains side by side is their harmonic mean, 0.544 mₑ. The Fermi level lies 0.143 eV from the edge, inside the gap, where one parabolic band of free electrons would hold 1.00×10¹⁷ per cm³. The density-of-states mass is therefore (1.00×10¹⁷/1.00×10¹⁷)^(2/3) = 0.999 mₑ.

With four different tenths of the k-points left out of the fit, though never the two at the edges, the conductivity mass is 0.5471, 0.5467, 0.5443 and 0.5451. Its largest change, 0.0033 mₑ, is taken as the error from the sampling.

For electrons at 300 K, BoltzTraP2 returned these densities and conductivities, with σ/τ in 10¹⁶ S/(m s):

| Fermi level into the band (eV) | Electrons per cm³ | xx | xy | xz | yy | yz | zz |
| --- | --- | --- | --- | --- | --- | --- | --- |
| −0.129 | 1.31×10¹⁶ | 0.2328 | 0.0002 | 0.0001 | 0.2326 | 0.0001 | 0.1154 |
| −0.109 | 2.84×10¹⁶ | 0.5032 | 0.0003 | 0.0002 | 0.5029 | 0.0001 | 0.2493 |
| −0.089 | 6.13×10¹⁶ | 1.0845 | 0.0007 | 0.0004 | 1.0838 | 0.0003 | 0.5367 |
| −0.069 | 1.31×10¹⁷ | 2.3220 | 0.0015 | 0.0009 | 2.3205 | 0.0006 | 1.1469 |
| −0.049 | 2.78×10¹⁷ | 4.9057 | 0.0032 | 0.0017 | 4.9026 | 0.0011 | 2.4127 |
| −0.029 | 5.73×10¹⁷ | 10.1013 | 0.0065 | 0.0032 | 10.0951 | 0.0022 | 4.9247 |
| −0.009 | 1.13×10¹⁸ | 19.8936 | 0.0121 | 0.0054 | 19.8821 | 0.0037 | 9.5355 |
| +0.011 | 2.11×10¹⁸ | 36.6858 | 0.0202 | 0.0072 | 36.6672 | 0.0053 | 17.0542 |
| +0.031 | 3.63×10¹⁸ | 62.4609 | 0.0292 | 0.0073 | 62.4358 | 0.0063 | 27.6036 |
| +0.051 | 5.77×10¹⁸ | 98.1097 | 0.0369 | 0.0050 | 98.0827 | 0.0062 | 40.1589 |
| +0.071 | 8.57×10¹⁸ | 143.4750 | 0.0435 | 0.0017 | 143.4500 | 0.0064 | 52.7591 |
| +0.091 | 1.20×10¹⁹ | 197.6180 | 0.0496 | 0.0004 | 197.5930 | 0.0105 | 63.2828 |
| +0.111 | 1.60×10¹⁹ | 258.8130 | 0.0527 | 0.0025 | 258.7860 | 0.0175 | 70.3796 |
| +0.131 | 2.04×10¹⁹ | 324.7440 | 0.0499 | 0.0062 | 324.7310 | 0.0206 | 74.0231 |
| +0.151 | 2.52×10¹⁹ | 393.1510 | 0.0438 | 0.0085 | 393.1770 | 0.0199 | 75.1804 |
| +0.171 | 3.02×10¹⁹ | 462.2560 | 0.0385 | 0.0107 | 462.3310 | 0.0204 | 74.9655 |

Between those rows, the 1.0×10¹⁷ electrons per cm³ of a net doping of 10¹⁷ have this σ/τ, in the same unit:

```
    1.7693     0.0012     0.0007
    0.0012     1.7681     0.0004
    0.0007     0.0004     0.8746
```

Dividing by ne²/mₑ = 0.2818, also in that unit, gives 1/m in 1/mₑ:

```
    6.279     0.004     0.002
    0.004     6.275     0.002
    0.002     0.002     3.104
```

Its principal masses are 0.16 along [2 1 0], 0.16 along [0 1 0] and 0.32 along [0 0 1]. The conductivity mass of grains side by side is their harmonic mean, 0.192 mₑ. The Fermi level lies 0.076 eV from the edge, inside the gap, where one parabolic band of free electrons would hold 1.28×10¹⁸ per cm³. The density-of-states mass is therefore (1.00×10¹⁷/1.28×10¹⁸)^(2/3) = 0.183 mₑ.

With four different tenths of the k-points left out of the fit, though never the two at the edges, the conductivity mass is 0.1910, 0.1917, 0.1916 and 0.1915. Its largest change, 5.7×10⁻⁴ mₑ, is taken as the error from the sampling. BoltzTraP2's four fits and sums, for both carriers, took 42 s on 4 CPUs (Intel Xeon @ 2.80GHz).

Hotter carriers reach further from the edge, where a band is no longer a parabola and other valleys begin:

| Carriers | T (K) | Lightest | Middle | Heaviest | Conductivity mass | Density-of-states mass |
| --- | --- | --- | --- | --- | --- | --- |
| holes | 300 | 0.362 | 0.363 | over 30 | 0.544 | 0.999 |
| holes | 600 | 0.384 | 0.385 | over 30 | 0.576 | 0.877 |
| holes | 900 | 0.398 | 0.399 | over 30 | 0.598 | 0.849 |
| electrons | 300 | 0.159 | 0.159 | 0.322 | 0.192 | 0.183 |
| electrons | 600 | 0.172 | 0.172 | 0.512 | 0.221 | 0.194 |
| electrons | 900 | 0.184 | 0.185 | 0.760 | 0.247 | 0.201 |

#### Polarons

A carrier in a polar crystal polarises the ions round it, and drags that cloud along. The coupling comes from the gap between the electronic permittivity ε∞ and the static one ε₀, which were calculated with the infrared response:

```
    8.236     0.000     0.000
    0.000     8.197     0.000
    0.000     0.000     5.817
```

```
   13.594     0.000     0.000
    0.000    13.517     0.000
    0.000     0.000    11.980
```

For long waves along x, y and z the longitudinal modes are the zeros of ε(ω), and each contributes a part of 1/ε∞ − 1/ε₀, here divided by three for the mean over the directions. The strongest are:

| Wave along | Energy (meV) | Frequency (THz) | Part of 1/ε∞ − 1/ε₀ |
| --- | --- | --- | --- |
| y | 22.5 | 5.44 | 0.0098 |
| x | 22.5 | 5.44 | 0.0097 |
| z | 28.2 | 6.81 | 0.0080 |
| x | 36.5 | 8.82 | 0.0050 |
| y | 36.4 | 8.81 | 0.0050 |
| z | 25.9 | 6.26 | 0.0050 |
| z | 29.6 | 7.15 | 0.0049 |
| z | 25.3 | 6.11 | 0.0042 |
| z | 8.5 | 2.06 | 0.0025 |
| z | 9.3 | 2.25 | 0.0019 |
| z | 10.1 | 2.45 | 0.0010 |
| y | 32.3 | 7.81 | 0.0005 |
| x | 32.3 | 7.81 | 0.0005 |
| z | 18.3 | 4.41 | 0.0005 |
| z | 25.4 | 6.14 | 0.0005 |
| y | 33.8 | 8.18 | 0.0005 |
| x | 33.8 | 8.18 | 0.0004 |
| z | 28.3 | 6.84 | 0.0003 |
| z | 9.4 | 2.28 | 0.0003 |

All of them add up to 0.0614. They are replaced by the one phonon that a slow carrier would absorb as often, which is 23.4 meV at 300 K.

For holes, with their conductivity mass at 300 K, Fröhlich's coupling is α = (1/ε∞ − 1/ε₀) √(m Ry/ħω) = 0.0614 × √(0.544 × 13.606/0.0234) = 1.09. Feynman's model ties the carrier by a spring to a second particle that stands for the cloud, and chooses its two frequencies v and w, in units of ω, to make the energy least. At 0 K they are 3.12 and 2.86, which binds the polaron by 25.9 meV. At 300 K the free energy is least for 7.92 and 7.12. The length √(ħ/mω) is 24.5 Å, so the radius is 24.5 × √(3v/(2(v² − w²))) = 24 Å. That spans many atoms, so the continuum applies. The mass rises by a factor of about (v/w)² = 1.24, and Hellwarth and Biaggio's formula gives a mobility of 53 cm²/(V s).

For electrons, with their conductivity mass at 300 K, Fröhlich's coupling is α = (1/ε∞ − 1/ε₀) √(m Ry/ħω) = 0.0614 × √(0.192 × 13.606/0.0234) = 0.65. Feynman's model ties the carrier by a spring to a second particle that stands for the cloud, and chooses its two frequencies v and w, in units of ω, to make the energy least. At 0 K they are 3.07 and 2.92, which binds the polaron by 15.3 meV. At 300 K the free energy is least for 7.72 and 7.25. The length √(ħ/mω) is 41.2 Å, so the radius is 41.2 × √(3v/(2(v² − w²))) = 53 Å. That spans many atoms, so the continuum applies. The mass rises by a factor of about (v/w)² = 1.13, and Hellwarth and Biaggio's formula gives a mobility of 280 cm²/(V s).

| Carriers | T (K) | Phonon (meV) | α | v | w | Radius (Å) | Mobility (cm²/(V s)) |
| --- | --- | --- | --- | --- | --- | --- | --- |
| holes | 300 | 23.4 | 1.09 | 7.92 | 7.12 | 24 | 53 |
| holes | 600 | 23.4 | 1.09 | 15.11 | 13.98 | 20 | 35 |
| holes | 900 | 23.4 | 1.09 | 22.38 | 21.00 | 18 | 28 |
| electrons | 300 | 23.4 | 0.65 | 7.72 | 7.25 | 53 | 280 |
| electrons | 600 | 23.4 | 0.65 | 14.82 | 14.17 | 44 | 180 |
| electrons | 900 | 23.4 | 0.65 | 22.04 | 21.23 | 40 | 140 |

The model takes one round, parabolic band, with its mass at 300 K in every row, and one phonon, and leaves out the short-range pull of the lattice, which can trap a carrier even where the radius is large.

#### Deformation potentials

A sound wave scatters a carrier by moving its level. So the cell was stretched and sheared by 1% in each of the six ways, which takes 6 distinct runs, and every level was followed on a 4×4×3 mesh, without spin–orbit coupling. The atoms shift with each strain, as they would in a sound wave, by the linear response of the potential PET-MAD, at most 0.017 Å here. Without rVV10 the cell isn't quite at rest, so a strain can lower the energy. A periodic cell has no vacuum to measure from, so levels are measured from the mean electrostatic potential at the atoms' cores. The table has the highest valence and lowest conduction levels on that mesh. The first strained cell took 1155 s on 60 CPUs (AMD EPYC).

For the unstrained cell VASP printed:

```
       N       E                     dE             d eps       ncg     rms          rms(c)
DAV:   1    -0.647063502014E+03   -0.64706E+03   -0.16262E+01 27675   0.207E+01    0.440E+00
DAV:   2    -0.646528611325E+03    0.53489E+00   -0.32268E+00 26535   0.188E+01    0.168E+00
DAV:   3    -0.646521339933E+03    0.72714E-02   -0.76970E-01 28230   0.111E+01    0.718E-01
DAV:   4    -0.646516932226E+03    0.44077E-02   -0.15680E-01 28170   0.533E+00    0.279E-01
DAV:   5    -0.646518060966E+03   -0.11287E-02   -0.36331E-02 28455   0.144E+00    0.152E-01
DAV:   6    -0.646517599079E+03    0.46189E-03   -0.77449E-03 23415   0.100E+00    0.899E-02
DAV:   7    -0.646516855079E+03    0.74400E-03   -0.17616E-03 22035   0.507E-01    0.379E-02
DAV:   8    -0.646516495524E+03    0.35956E-03   -0.66653E-04 16230   0.240E-01    0.170E-02
DAV:   9    -0.646516397926E+03    0.97597E-04   -0.11588E-04 12330   0.131E-01    0.682E-03
DAV:  10    -0.646516375115E+03    0.22812E-04   -0.48583E-05 12180   0.711E-02    0.373E-03
DAV:  11    -0.646516361922E+03    0.13192E-04   -0.28804E-05 12120   0.462E-02    0.246E-03
DAV:  12    -0.646516356324E+03    0.55985E-05   -0.19387E-05 12045   0.329E-02
   1 F= -.64651636E+03 E0= -.64651636E+03  d E =-.157334E-15
```

Its potentials at the cores, in eV, are Na −51.5627, Na −51.4641, Na −51.5014, Na −51.8049, Na −51.5626, Na −51.4641, Na −51.5014, Na −51.8049, Na −51.5626, Na −51.4642, Na −51.5014, Na −51.8049, Zn −71.0034, Zn −71.0141, Zn −71.2551, Zn −71.0805, Zn −71.2557, Zn −71.4361, Zn −71.3312, Zn −71.2132, Zn −71.0033, Zn −71.0143, Zn −71.2556, Zn −71.0803, Zn −71.2557, Zn −71.4360, Zn −71.3312, Zn −71.2132, Zn −71.0032, Zn −71.0141, Zn −71.2552, Zn −71.0804, Zn −71.2556, Zn −71.4360, Zn −71.3313, Zn −71.2132, As −37.7836, As −37.7084, As −38.0348, As −37.9314, As −37.7835, As −37.7083, As −38.0347, As −37.9313, As −37.7837, As −37.7084, As −38.0345, As −37.9313, Se −59.1591, Se −59.4094, Se −59.4817, Se −59.6755, Se −59.1592, Se −59.4095, Se −59.4815, Se −59.6756, Se −59.1591, Se −59.4095, Se −59.4817 and Se −59.6750. A shift in the table is the change in a level less the change in their mean.

| Strain | Energy change (meV) | Core potential (eV) | Valence top (eV) | Conduction bottom (eV) | Top's shift (meV) | Bottom's shift (meV) |
| --- | --- | --- | --- | --- | --- | --- |
| none | 0.0 | −58.2553 | 3.0728 | 3.9020 | 0.0 | 0.0 |
| +xx | −22.3 | −58.3248 | 2.9882 | 3.7749 | −15.1 | −57.6 |
| +yy | −22.1 | −58.3249 | 2.9868 | 3.7749 | −16.4 | −57.5 |
| +zz | −46.0 | −58.3235 | 2.9921 | 3.8243 | −12.5 | −9.5 |
| +yz | 7.7 | −58.2551 | 3.0741 | 3.9023 | +1.1 | +0.1 |
| +xz | 7.5 | −58.2551 | 3.0733 | 3.9025 | +0.3 | +0.3 |
| +xy | 15.7 | −58.2551 | 3.1101 | 3.9016 | +37.1 | −0.6 |

A deformation potential is the size of a level's shift over the strain. AMSET takes each level's own. To sum them up, each level counts by exp(−ΔE/30 meV), where ΔE is its distance from the edge. These levels have 100% of the weight at the holes' edge, with their potentials in eV:

| Level | k | ΔE (meV) | Weight | xx | yy | zz | yz | xz | xy |
| --- | --- | --- | --- | --- | --- | --- | --- | --- | --- |
| V1 | (0, 0, 0) | 0 | 0.162 | 1.51 | 1.64 | 1.25 | 0.11 | 0.03 | 3.71 |
| V1 | (0, 0, 0.333) | 0 | 0.162 | 1.52 | 1.64 | 1.25 | 0.11 | 0.03 | 3.71 |
| V1 | (0, 0, −0.333) | 0 | 0.162 | 1.52 | 1.64 | 1.25 | 0.11 | 0.03 | 3.71 |
| V2 | (0, 0, 0) | 1 | 0.157 | 7.40 | 7.36 | 1.24 | 0.12 | 0.12 | 3.77 |
| V2 | (0, 0, 0.333) | 1 | 0.157 | 7.40 | 7.36 | 1.24 | 0.12 | 0.12 | 3.78 |
| V2 | (0, 0, −0.333) | 1 | 0.157 | 7.40 | 7.36 | 1.24 | 0.12 | 0.12 | 3.78 |
| V3 | (0, 0, 0) | 93 | 0.007 | 0.12 | 0.23 | 2.19 | 0.04 | 0.02 | 3.94 |
| V3 | (0, 0, 0.333) | 93 | 0.007 | 0.12 | 0.23 | 2.19 | 0.04 | 0.01 | 3.94 |
| V3 | (0, 0, −0.333) | 93 | 0.007 | 0.12 | 0.23 | 2.19 | 0.04 | 0.01 | 3.94 |
| V4 | (0, 0, 0.333) | 94 | 0.007 | 5.94 | 5.92 | 2.19 | 0.03 | 0.05 | 3.88 |
| V4 | (0, 0, −0.333) | 94 | 0.007 | 5.94 | 5.92 | 2.19 | 0.03 | 0.05 | 3.88 |
| V4 | (0, 0, 0) | 94 | 0.007 | 5.93 | 5.91 | 2.19 | 0.02 | 0.05 | 3.88 |

The mean over all the levels is:

```
    4.35     3.75     0.07
    3.75     4.40     0.11
    0.07     0.11     1.29
```

These levels have 100% of the weight at the electrons' edge, with their potentials in eV:

| Level | k | ΔE (meV) | Weight | xx | yy | zz | yz | xz | xy |
| --- | --- | --- | --- | --- | --- | --- | --- | --- | --- |
| C1 | (0, 0, 0) | 0 | 0.831 | 5.76 | 5.75 | 0.95 | 0.01 | 0.03 | 0.06 |
| C1 | (0, 0, 0.333) | 69 | 0.084 | 5.88 | 5.86 | 0.60 | 0.03 | 0.04 | 0.06 |
| C1 | (0, 0, −0.333) | 69 | 0.084 | 5.88 | 5.86 | 0.60 | 0.03 | 0.04 | 0.06 |

The mean over all the levels is:

```
    5.78     0.06     0.03
    0.06     5.77     0.02
    0.03     0.02     0.89
```

#### The undoped crystal, and its dopants

A band holds carriers as N = 2(m kT/2πħ²)^(3/2) levels at its edge would, with m the density-of-states mass above. Heat then excites nᵢ = √(N_c N_v) exp(−E_g/2kT) of each kind. The gap is 0.829 + 0.720 = 1.549 eV, with the correction from the dielectric-dependent hybrid of r²SCAN, and is kept at its value for atoms at rest. Hybrids differ in how much exact exchange they mix in, and so in the gap. In the calculation of this polymorph's optics, HSE06 widens it by 1.321 − 0.903 = 0.418 eV. That would multiply nᵢ at 300 K by exp((0.720 − 0.418) eV/2kT), which is about 340, and shows how uncertain nᵢ is.

| T (K) | N_c (per cm³) | N_v (per cm³) | E_g/2kT | nᵢ (per cm³) | Fermi level above the valence top (eV) |
| --- | --- | --- | --- | --- | --- |
| 300 | 1.96×10¹⁸ | 2.50×10¹⁹ | 29.96 | 6.79×10⁵ | 0.808 |
| 600 | 6.06×10¹⁸ | 5.83×10¹⁹ | 14.98 | 5.85×10¹² | 0.833 |
| 900 | 1.18×10¹⁹ | 1.02×10²⁰ | 9.99 | 1.59×10¹⁵ | 0.858 |

A singly charged acceptor that kept the band's shape would hold one of its holes as a hydrogen atom does. With the mean static permittivity of 13.03, it is bound by 13.606 eV × 0.544/13.03² = 43.6 meV, at a radius of 0.529 Å × 13.03/0.544 = 13 Å. The band is far from round, and a carrier that can't spread along one axis is bound more tightly, so this is rough.

A singly charged donor that kept the band's shape would hold one of its electrons as a hydrogen atom does. With the mean static permittivity of 13.03, it is bound by 13.606 eV × 0.192/13.03² = 15.4 meV, at a radius of 0.529 Å × 13.03/0.192 = 36 Å.

Doping fills the band, which moves the absorption edge up once the Fermi level is inside it, and the free carriers reflect light below their plasma energy ħ√((σ/τ)/(ε_vac ε∞)), where ε_vac is the vacuum's permittivity. Carriers with a mass over 3 are left out. With a mean ε∞ of 7.42, at 300 K:

| Carriers | Per cm³ | Fermi level into the band (eV) | Mean σ/τ (10¹⁶ S/(m s)) | Plasma energy (eV) |
| --- | --- | --- | --- | --- |
| holes | 10¹⁸ | −0.083 | 5.18 | 0.0185 |
| holes | 10¹⁹ | −0.019 | 51.3 | 0.0582 |
| holes | 10²⁰ | +0.088 | 481 | 0.178 |
| holes | 10²¹ | +0.420 | 4190 | 0.526 |
| electrons | 10¹⁸ | −0.013 | 14.5 | 0.0309 |
| electrons | 10¹⁹ | +0.080 | 130 | 0.0927 |
| electrons | 10²⁰ | +0.369 | 893 | 0.243 |

#### The Hall effect

With one kind of carrier alone, a Hall measurement gives n/r in place of the carriers' density n. With one time between collisions, the factor r is 1 for a single parabolic band, and departs from it where bands are warped or where light and heavy carriers conduct together. The sums were taken on a mesh of 81×81×21. For each carrier, S is the sum of v²(−∂f/∂E) along an axis, in 1/mₑ, and A is that of the slopes times the band's curvature in the plane of two axes, in 1/mₑ². For a field along axis 3, r₃ = A₁₂/(S₁S₂), and likewise for the others. None is given where the carriers would have to move along an axis with a mass over 3, since they would hop. A time that changes with energy would raise r. The fit and these sums took 9 s on 16 CPUs (AMD EPYC).

For holes, axes 1, 2 and 3 lie along (−0.94, −0.34, 0.00), (−0.34, 0.94, 0.00) and [0 0 1].

| T (K) | Per cm³ | S₁ | S₂ | S₃ | A₂₃ | A₁₃ | A₁₂ | r₃ |
| --- | --- | --- | --- | --- | --- | --- | --- | --- |
| 300 | 10¹⁷ | 2.762 | 2.754 | 7.383×10⁻⁵ | −1.408×10⁻⁵ | −6.190×10⁻⁵ | 14.35 | 1.89 |
| 300 | 10¹⁹ | 2.737 | 2.729 | 8.269×10⁻⁵ | −3.316×10⁻⁵ | −8.735×10⁻⁵ | 13.86 | 1.86 |
| 300 | 10²⁰ | 2.563 | 2.553 | 2.126×10⁻⁴ | 2.001×10⁻⁴ | 4.257×10⁻⁵ | 10.71 | 1.64 |
| 600 | 10¹⁷ | 2.607 | 2.601 | 1.418×10⁻⁴ | 2.192×10⁻⁴ | 1.392×10⁻⁴ | 11.81 | 1.74 |
| 600 | 10¹⁹ | 2.596 | 2.590 | 1.466×10⁻⁴ | 2.372×10⁻⁴ | 1.550×10⁻⁴ | 11.63 | 1.73 |
| 600 | 10²⁰ | 2.521 | 2.517 | 1.728×10⁻⁴ | 4.535×10⁻⁴ | 3.720×10⁻⁴ | 10.59 | 1.67 |
| 900 | 10¹⁷ | 2.512 | 2.508 | 1.492×10⁻⁴ | 2.816×10⁻⁴ | 2.203×10⁻⁴ | 10.55 | 1.68 |
| 900 | 10¹⁹ | 2.505 | 2.502 | 1.503×10⁻⁴ | 2.888×10⁻⁴ | 2.281×10⁻⁴ | 10.47 | 1.67 |
| 900 | 10²⁰ | 2.459 | 2.457 | 1.521×10⁻⁴ | 3.304×10⁻⁴ | 2.814×10⁻⁴ | 9.871 | 1.63 |

For electrons, axes 1, 2 and 3 lie along [−2 −1 0], [0 1 0] and [0 0 1].

| T (K) | Per cm³ | S₁ | S₂ | S₃ | A₂₃ | A₁₃ | A₁₂ | r₁ | r₂ | r₃ |
| --- | --- | --- | --- | --- | --- | --- | --- | --- | --- | --- |
| 300 | 10¹⁷ | 6.273 | 6.267 | 3.105 | 19.75 | 19.77 | 39.43 | 1.02 | 1.02 | 1.00 |
| 300 | 10¹⁹ | 5.903 | 5.900 | 2.049 | 12.35 | 12.36 | 34.91 | 1.02 | 1.02 | 1.00 |
| 300 | 10²⁰ | 4.567 | 4.567 | 0.3784 | 1.720 | 1.720 | 21.24 | 1.00 | 1.00 | 1.02 |
| 600 | 10¹⁷ | 5.805 | 5.802 | 1.952 | 11.90 | 11.91 | 33.96 | 1.05 | 1.05 | 1.01 |
| 600 | 10¹⁹ | 5.585 | 5.583 | 1.429 | 8.412 | 8.419 | 31.44 | 1.05 | 1.05 | 1.01 |
| 600 | 10²⁰ | 4.544 | 4.544 | 0.3619 | 1.628 | 1.629 | 21.12 | 0.99 | 0.99 | 1.02 |
| 900 | 10¹⁷ | 5.419 | 5.417 | 1.316 | 7.740 | 7.746 | 29.87 | 1.09 | 1.09 | 1.02 |
| 900 | 10¹⁹ | 5.264 | 5.263 | 1.049 | 5.994 | 5.998 | 28.22 | 1.09 | 1.09 | 1.02 |

### Ordering F3-43

#### The bands

The cell, in Å, is the one relaxed in r²SCAN+rVV10, with 60 atoms. Tensors below are in its Cartesian frame, directions in square brackets are the nearest short multiples of its vectors, within 8°, and k-points are fractions of its reciprocal vectors.

```
    7.0791     0.0019     0.0073
    3.5357     6.1327     0.0042
    2.3244     0.0290    29.1347
```

The density was found in r²SCAN without spin–orbit coupling, in VASP, with plane waves to 500 eV on a 4×4×2 mesh. rVV10, which serves the forces, is left out.

VASP printed these iterations, with the energy, its change and the residuals:

```
       N       E                     dE             d eps       ncg     rms          rms(c)
DAV:   1    -0.646880003166E+03   -0.64688E+03   -0.16038E+01 21195   0.203E+01    0.433E+00
DAV:   2    -0.646369775033E+03    0.51023E+00   -0.30844E+00 20415   0.184E+01    0.166E+00
DAV:   3    -0.646356851783E+03    0.12923E-01   -0.73491E-01 22065   0.102E+01    0.715E-01
DAV:   4    -0.646354763120E+03    0.20887E-02   -0.17381E-01 21210   0.531E+00    0.291E-01
DAV:   5    -0.646355519765E+03   -0.75664E-03   -0.34139E-02 21480   0.143E+00    0.156E-01
DAV:   6    -0.646354995744E+03    0.52402E-03   -0.74290E-03 18765   0.780E-01    0.868E-02
DAV:   7    -0.646354335134E+03    0.66061E-03   -0.15141E-03 16815   0.541E-01    0.405E-02
DAV:   8    -0.646353868275E+03    0.46686E-03   -0.31024E-04 11625   0.201E-01    0.138E-02
DAV:   9    -0.646353774777E+03    0.93498E-04   -0.12585E-04  9705   0.124E-01    0.800E-03
DAV:  10    -0.646353760348E+03    0.14430E-04   -0.50582E-05  9390   0.808E-02    0.350E-03
DAV:  11    -0.646353751182E+03    0.91660E-05   -0.31193E-05  9390   0.385E-02
   1 F= -.64635375E+03 E0= -.64635375E+03  d E =-.291130E-34
```

Transport needs the bands' slopes within a few kT of each edge, which a uniform mesh smooths over where a valley is narrow. So the levels were found on an 8×8×2 mesh, and its spacing was then halved, up to three times, wherever a band bends sharply near an edge. That gave 255 distinct k-points, 68 of them on the uniform mesh. 12 valence and 10 conduction bands come within 1.2 eV of the edges, and BoltzTraP2 fitted each by a Fourier series that reaches 215 Å in real space. The density, the levels and the fit took 17627 s on 60 CPUs (Intel Xeon).

These are the levels in eV that VASP returned at the 160 k-points that come nearest to either edge, with the nearest first. V1 is the highest valence level and C1 the lowest conduction level.

| k | V3 | V2 | V1 | C1 | C2 | C3 |
| --- | --- | --- | --- | --- | --- | --- |
| (0, 0, 0) | 2.9478 | 2.9516 | 2.9563 | 3.9230 | 4.0948 | 4.3620 |
| (0, 0, 0.125) | 2.9479 | 2.9515 | 2.9563 | 3.9315 | 4.0949 | 4.3627 |
| (0, 0, 0.25) | 2.9481 | 2.9513 | 2.9561 | 3.9526 | 4.0952 | 4.3649 |
| (0, 0, 0.375) | 2.9483 | 2.9512 | 2.9559 | 3.9749 | 4.0955 | 4.3680 |
| (0, 0, 0.5) | 2.9484 | 2.9511 | 2.9558 | 3.9844 | 4.0957 | 4.3697 |
| (0, 0.031, 0) | 2.9069 | 2.9400 | 2.9484 | 3.9504 | 4.1249 | 4.3941 |
| (0, 0.031, 0.125) | 2.9070 | 2.9401 | 2.9484 | 3.9586 | 4.1247 | 4.3946 |
| (0, 0.031, −0.125) | 2.9070 | 2.9401 | 2.9484 | 3.9586 | 4.1249 | 4.3943 |
| (0, 0.031, 0.25) | 2.9072 | 2.9403 | 2.9482 | 3.9792 | 4.1244 | 4.3957 |
| (0, 0.031, −0.25) | 2.9072 | 2.9403 | 2.9482 | 3.9792 | 4.1247 | 4.3953 |
| (0.031, 0, 0) | 2.9072 | 2.9404 | 2.9482 | 3.9504 | 4.1248 | 4.3942 |
| (0.031, 0, 0.125) | 2.9073 | 2.9404 | 2.9481 | 3.9573 | 4.1248 | 4.3944 |
| (0.031, 0, −0.125) | 2.9073 | 2.9405 | 2.9481 | 3.9600 | 4.1247 | 4.3947 |
| (0, 0.031, 0.375) | 2.9075 | 2.9405 | 2.9480 | 4.0011 | 4.1241 | 4.3971 |
| (0, 0.031, −0.375) | 2.9074 | 2.9405 | 2.9480 | 4.0010 | 4.1243 | 4.3967 |
| (0, 0.031, 0.5) | 2.9075 | 2.9406 | 2.9479 | 4.0106 | 4.1240 | 4.3976 |
| (0.031, 0, 0.25) | 2.9075 | 2.9406 | 2.9479 | 3.9772 | 4.1246 | 4.3953 |
| (0.031, 0, −0.25) | 2.9076 | 2.9407 | 2.9479 | 3.9812 | 4.1244 | 4.3958 |
| (0.031, 0, 0.375) | 2.9077 | 2.9408 | 2.9477 | 3.9995 | 4.1243 | 4.3967 |
| (0.031, 0, −0.375) | 2.9078 | 2.9409 | 2.9477 | 4.0025 | 4.1240 | 4.3971 |
| (0.031, 0, 0.5) | 2.9078 | 2.9409 | 2.9476 | 4.0105 | 4.1239 | 4.3976 |
| (0.031, 0.031, 0) | 2.9106 | 2.9379 | 2.9446 | 3.9507 | 4.1250 | 4.3943 |
| (0.031, 0.031, 0.125) | 2.9107 | 2.9379 | 2.9446 | 3.9575 | 4.1250 | 4.3947 |
| (0.031, 0.031, −0.125) | 2.9107 | 2.9379 | 2.9446 | 3.9602 | 4.1250 | 4.3947 |
| (0.031, 0.031, 0.25) | 2.9110 | 2.9381 | 2.9444 | 3.9774 | 4.1247 | 4.3957 |
| (0.031, 0.031, −0.25) | 2.9110 | 2.9381 | 2.9444 | 3.9814 | 4.1247 | 4.3958 |
| (0.031, 0.031, 0.375) | 2.9112 | 2.9383 | 2.9442 | 3.9997 | 4.1243 | 4.3971 |
| (0.031, 0.031, 0.5) | 2.9113 | 2.9384 | 2.9442 | 4.0106 | 4.1241 | 4.3980 |
| (0.031, 0.031, −0.375) | 2.9112 | 2.9383 | 2.9442 | 4.0027 | 4.1243 | 4.3972 |
| (0.031, −0.031, 0.125) | 2.8455 | 2.9272 | 2.9359 | 4.0085 | 4.1817 | 4.4528 |
| (0.031, −0.031, 0) | 2.8455 | 2.9272 | 2.9358 | 4.0020 | 4.1819 | 4.4534 |
| (0.031, −0.031, 0.25) | 2.8455 | 2.9273 | 2.9357 | 4.0275 | 4.1809 | 4.4516 |
| (0.031, −0.031, −0.125) | 2.8455 | 2.9275 | 2.9357 | 4.0111 | 4.1813 | 4.4532 |
| (0.031, −0.031, 0.375) | 2.8455 | 2.9276 | 2.9355 | 4.0491 | 4.1794 | 4.4503 |
| (0.031, −0.031, −0.25) | 2.8455 | 2.9277 | 2.9354 | 4.0315 | 4.1802 | 4.4522 |
| (0.031, −0.031, 0.5) | 2.8454 | 2.9278 | 2.9353 | 4.0600 | 4.1783 | 4.4498 |
| (0.031, −0.031, −0.375) | 2.8454 | 2.9279 | 2.9353 | 4.0522 | 4.1788 | 4.4507 |
| (0.031, 0.062, 0) | 2.8436 | 2.9248 | 2.9324 | 4.0026 | 4.1825 | 4.4537 |
| (0.031, 0.062, 0.125) | 2.8436 | 2.9247 | 2.9324 | 4.0090 | 4.1821 | 4.4536 |
| (0.031, 0.062, 0.25) | 2.8436 | 2.9248 | 2.9323 | 4.0280 | 4.1811 | 4.4528 |
| (0.031, 0.062, −0.125) | 2.8436 | 2.9249 | 2.9322 | 4.0116 | 4.1821 | 4.4532 |
| (0.031, 0.062, 0.375) | 2.8436 | 2.9251 | 2.9321 | 4.0495 | 4.1796 | 4.4515 |
| (0.062, 0.031, 0) | 2.8417 | 2.9251 | 2.9321 | 4.0028 | 4.1823 | 4.4538 |
| (0.062, 0.031, −0.125) | 2.8417 | 2.9251 | 2.9321 | 4.0130 | 4.1818 | 4.4533 |
| (0.031, 0.062, −0.25) | 2.8435 | 2.9252 | 2.9320 | 4.0319 | 4.1810 | 4.4522 |
| (0.062, 0.031, 0.125) | 2.8417 | 2.9252 | 2.9320 | 4.0080 | 4.1821 | 4.4536 |
| (0.062, 0.031, −0.25) | 2.8417 | 2.9253 | 2.9320 | 4.0337 | 4.1806 | 4.4523 |
| (0.031, 0.062, 0.5) | 2.8435 | 2.9253 | 2.9319 | 4.0603 | 4.1787 | 4.4507 |
| (0.031, 0.062, −0.375) | 2.8435 | 2.9253 | 2.9319 | 4.0525 | 4.1795 | 4.4510 |
| (0.062, 0.031, 0.25) | 2.8417 | 2.9255 | 2.9318 | 4.0263 | 4.1811 | 4.4528 |
| (0.062, 0.031, −0.375) | 2.8417 | 2.9255 | 2.9317 | 4.0538 | 4.1791 | 4.4511 |
| (0.062, 0.031, 0.375) | 2.8417 | 2.9257 | 2.9316 | 4.0481 | 4.1797 | 4.4515 |
| (0.062, 0.031, 0.5) | 2.8417 | 2.9257 | 2.9316 | 4.0601 | 4.1786 | 4.4507 |
| (0, 0.062, 0) | 2.8383 | 2.9190 | 2.9274 | 4.0267 | 4.2095 | 4.4810 |
| (0, 0.062, 0.125) | 2.8383 | 2.9191 | 2.9274 | 4.0344 | 4.2089 | 4.4806 |
| (0, 0.062, −0.125) | 2.8383 | 2.9191 | 2.9274 | 4.0343 | 4.2092 | 4.4801 |
| (0, 0.062, 0.25) | 2.8382 | 2.9193 | 2.9272 | 4.0537 | 4.2075 | 4.4789 |
| (0, 0.062, −0.25) | 2.8382 | 2.9193 | 2.9272 | 4.0536 | 4.2079 | 4.4782 |
| (0.062, 0, 0) | 2.8364 | 2.9194 | 2.9272 | 4.0270 | 4.2092 | 4.4812 |
| (0.062, 0, 0.125) | 2.8364 | 2.9194 | 2.9271 | 4.0321 | 4.2090 | 4.4806 |
| (0, 0.062, 0.375) | 2.8382 | 2.9196 | 2.9270 | 4.0746 | 4.2056 | 4.4764 |
| (0, 0.062, −0.375) | 2.8382 | 2.9195 | 2.9270 | 4.0745 | 4.2060 | 4.4758 |
| (0.062, 0, −0.125) | 2.8364 | 2.9195 | 2.9270 | 4.0370 | 4.2085 | 4.4804 |
| (0, 0.062, 0.5) | 2.8382 | 2.9196 | 2.9269 | 4.0838 | 4.2047 | 4.4749 |
| (0.062, 0, 0.25) | 2.8364 | 2.9196 | 2.9269 | 4.0500 | 4.2079 | 4.4788 |
| (0.062, 0, −0.25) | 2.8364 | 2.9197 | 2.9268 | 4.0575 | 4.2070 | 4.4784 |
| (0.062, 0, 0.375) | 2.8364 | 2.9199 | 2.9267 | 4.0715 | 4.2060 | 4.4764 |
| (0.062, 0, 0.5) | 2.8363 | 2.9200 | 2.9266 | 4.0835 | 4.2046 | 4.4750 |
| (0.062, 0, −0.375) | 2.8364 | 2.9199 | 2.9266 | 4.0773 | 4.2051 | 4.4760 |
| (0.062, 0.062, 0) | 2.8345 | 2.9169 | 2.9237 | 4.0277 | 4.2100 | 4.4816 |
| (0.062, 0.062, 0.125) | 2.8345 | 2.9170 | 2.9237 | 4.0328 | 4.2097 | 4.4813 |
| (0.062, 0.062, −0.125) | 2.8345 | 2.9171 | 2.9236 | 4.0377 | 4.2094 | 4.4807 |
| (0.062, 0.062, 0.25) | 2.8345 | 2.9172 | 2.9235 | 4.0506 | 4.2084 | 4.4798 |
| (0.062, 0.062, −0.25) | 2.8345 | 2.9173 | 2.9234 | 4.0580 | 4.2079 | 4.4788 |
| (0.062, 0.062, 0.375) | 2.8345 | 2.9174 | 2.9233 | 4.0720 | 4.2065 | 4.4776 |
| (0.062, 0.062, 0.5) | 2.8345 | 2.9175 | 2.9232 | 4.0840 | 4.2051 | 4.4761 |
| (0.062, 0.062, −0.375) | 2.8345 | 2.9175 | 2.9232 | 4.0778 | 4.2059 | 4.4767 |
| (0.031, −0.062, 0.125) | 2.8185 | 2.8997 | 2.9086 | 4.1020 | 4.2864 | 4.5555 |
| (0.031, −0.062, 0) | 2.8184 | 2.8998 | 2.9085 | 4.0961 | 4.2868 | 4.5571 |
| (0.031, −0.062, 0.25) | 2.8184 | 2.8998 | 2.9085 | 4.1196 | 4.2845 | 4.5514 |
| (0.062, −0.031, 0.125) | 2.8177 | 2.8998 | 2.9085 | 4.1010 | 4.2863 | 4.5559 |
| (0.062, −0.031, 0) | 2.8176 | 2.8999 | 2.9084 | 4.0963 | 4.2866 | 4.5572 |
| (0.062, −0.031, 0.25) | 2.8176 | 2.8999 | 2.9084 | 4.1179 | 4.2845 | 4.5520 |
| (0.031, −0.062, −0.125) | 2.8184 | 2.9000 | 2.9083 | 4.1046 | 4.2857 | 4.5558 |
| (0.031, −0.062, 0.375) | 2.8184 | 2.9001 | 2.9082 | 4.1401 | 4.2815 | 4.5466 |
| (0.062, −0.031, 0.375) | 2.8176 | 2.9002 | 2.9081 | 4.1386 | 4.2816 | 4.5470 |
| (0.062, −0.031, −0.125) | 2.8176 | 2.9002 | 2.9081 | 4.1059 | 4.2854 | 4.5556 |
| (0.031, −0.062, 0.5) | 2.8184 | 2.9004 | 2.9080 | 4.1506 | 4.2794 | 4.5443 |
| (0.031, −0.062, −0.25) | 2.8184 | 2.9003 | 2.9080 | 4.1236 | 4.2834 | 4.5518 |
| (0.031, −0.062, −0.375) | 2.8184 | 2.9005 | 2.9079 | 4.1432 | 4.2805 | 4.5468 |
| (0.062, −0.031, 0.5) | 2.8176 | 2.9005 | 2.9079 | 4.1503 | 4.2793 | 4.5443 |
| (0.062, −0.031, −0.25) | 2.8176 | 2.9005 | 2.9079 | 4.1254 | 4.2830 | 4.5514 |
| (0.062, −0.031, −0.375) | 2.8176 | 2.9006 | 2.9078 | 4.1444 | 4.2801 | 4.5464 |
| (0.031, 0.094, 0.125) | 2.8169 | 2.8978 | 2.9060 | 4.1027 | 4.2870 | 4.5566 |
| (0.031, 0.094, 0) | 2.8169 | 2.8979 | 2.9059 | 4.0968 | 4.2877 | 4.5576 |
| (0.031, 0.094, 0.25) | 2.8169 | 2.8980 | 2.9059 | 4.1203 | 4.2849 | 4.5530 |
| (0.031, 0.094, −0.125) | 2.8169 | 2.8981 | 2.9057 | 4.1052 | 4.2869 | 4.5559 |
| (0.031, 0.094, 0.375) | 2.8169 | 2.8982 | 2.9056 | 4.1406 | 4.2819 | 4.5482 |
| (0.094, 0.031, 0) | 2.8149 | 2.8982 | 2.9056 | 4.0972 | 4.2871 | 4.5577 |
| (0.094, 0.031, −0.125) | 2.8149 | 2.8982 | 2.9056 | 4.1077 | 4.2860 | 4.5556 |
| (0.031, 0.094, −0.25) | 2.8169 | 2.8984 | 2.9055 | 4.1240 | 4.2846 | 4.5519 |
| (0.094, 0.031, 0.125) | 2.8148 | 2.8984 | 2.9055 | 4.1009 | 4.2868 | 4.5571 |
| (0.094, 0.031, −0.25) | 2.8148 | 2.8984 | 2.9055 | 4.1275 | 4.2835 | 4.5513 |
| (0.031, 0.094, 0.5) | 2.8169 | 2.8985 | 2.9054 | 4.1510 | 4.2801 | 4.5455 |
| (0.031, 0.094, −0.375) | 2.8168 | 2.8985 | 2.9053 | 4.1435 | 4.2816 | 4.5473 |
| (0.094, 0.031, 0.25) | 2.8148 | 2.8987 | 2.9052 | 4.1171 | 4.2850 | 4.5538 |
| (0.094, 0.031, −0.375) | 2.8148 | 2.8987 | 2.9052 | 4.1459 | 4.2806 | 4.5468 |
| (0.094, 0.031, 0.375) | 2.8148 | 2.8989 | 2.9050 | 4.1378 | 4.2821 | 4.5490 |
| (0.094, 0.031, 0.5) | 2.8148 | 2.8989 | 2.9050 | 4.1505 | 4.2798 | 4.5457 |
| (0.062, 0.094, 0.125) | 2.8154 | 2.8970 | 2.9045 | 4.1021 | 4.2874 | 4.5571 |
| (0.062, 0.094, 0) | 2.8154 | 2.8971 | 2.9044 | 4.0974 | 4.2880 | 4.5580 |
| (0.062, 0.094, 0.25) | 2.8154 | 2.8971 | 2.9044 | 4.1190 | 4.2855 | 4.5537 |
| (0.062, 0.094, −0.125) | 2.8154 | 2.8973 | 2.9042 | 4.1069 | 4.2870 | 4.5561 |
| (0.094, 0.062, 0) | 2.8141 | 2.8973 | 2.9042 | 4.0977 | 4.2877 | 4.5580 |
| (0.094, 0.062, −0.125) | 2.8141 | 2.8973 | 2.9042 | 4.1082 | 4.2866 | 4.5558 |
| (0.062, 0.094, 0.375) | 2.8154 | 2.8973 | 2.9041 | 4.1395 | 4.2825 | 4.5491 |
| (0.094, 0.062, 0.125) | 2.8141 | 2.8974 | 2.9041 | 4.1014 | 4.2873 | 4.5575 |
| (0.094, 0.062, −0.25) | 2.8141 | 2.8974 | 2.9041 | 4.1279 | 4.2841 | 4.5516 |
| (0.062, 0.094, 0.5) | 2.8153 | 2.8976 | 2.9039 | 4.1511 | 4.2804 | 4.5462 |
| (0.062, 0.094, −0.25) | 2.8153 | 2.8976 | 2.9039 | 4.1263 | 4.2846 | 4.5521 |
| (0.062, 0.094, −0.375) | 2.8153 | 2.8977 | 2.9038 | 4.1451 | 4.2815 | 4.5476 |
| (0.094, 0.062, 0.25) | 2.8141 | 2.8977 | 2.9038 | 4.1176 | 4.2854 | 4.5543 |
| (0.094, 0.062, −0.375) | 2.8141 | 2.8977 | 2.9038 | 4.1462 | 4.2811 | 4.5473 |
| (0.094, 0.062, 0.375) | 2.8141 | 2.8979 | 2.9036 | 4.1382 | 4.2824 | 4.5497 |
| (0.094, 0.062, 0.5) | 2.8141 | 2.8979 | 2.9036 | 4.1508 | 4.2802 | 4.5464 |
| (0, 0.094, 0) | 2.8034 | 2.8838 | 2.8923 | 4.1398 | 4.3360 | 4.6041 |
| (0, 0.094, 0.125) | 2.8033 | 2.8839 | 2.8922 | 4.1468 | 4.3350 | 4.6025 |
| (0, 0.094, −0.125) | 2.8033 | 2.8839 | 2.8922 | 4.1468 | 4.3353 | 4.6020 |
| (0.094, 0, 0) | 2.8015 | 2.8841 | 2.8921 | 4.1404 | 4.3354 | 4.6042 |
| (0, 0.094, 0.25) | 2.8033 | 2.8841 | 2.8920 | 4.1647 | 4.3323 | 4.5976 |
| (0, 0.094, −0.25) | 2.8033 | 2.8841 | 2.8920 | 4.1646 | 4.3328 | 4.5968 |
| (0.094, 0, 0.125) | 2.8015 | 2.8841 | 2.8920 | 4.1439 | 4.3351 | 4.6031 |
| (0.094, 0, −0.125) | 2.8015 | 2.8842 | 2.8919 | 4.1507 | 4.3340 | 4.6016 |
| (0, 0.094, 0.375) | 2.8033 | 2.8844 | 2.8918 | 4.1842 | 4.3288 | 4.5914 |
| (0, 0.094, −0.375) | 2.8033 | 2.8844 | 2.8918 | 4.1840 | 4.3292 | 4.5909 |
| (0.094, 0, 0.25) | 2.8015 | 2.8844 | 2.8918 | 4.1595 | 4.3330 | 4.5986 |
| (0, 0.094, 0.5) | 2.8033 | 2.8845 | 2.8917 | 4.1929 | 4.3271 | 4.5883 |
| (0.094, 0, −0.25) | 2.8014 | 2.8845 | 2.8917 | 4.1700 | 4.3310 | 4.5960 |
| (0.094, 0, 0.375) | 2.8014 | 2.8847 | 2.8915 | 4.1797 | 4.3296 | 4.5925 |
| (0.094, 0, 0.5) | 2.8014 | 2.8849 | 2.8914 | 4.1923 | 4.3269 | 4.5886 |
| (0.094, 0, −0.375) | 2.8014 | 2.8848 | 2.8914 | 4.1879 | 4.3277 | 4.5902 |
| (0.094, 0.094, 0) | 2.7997 | 2.8817 | 2.8887 | 4.1416 | 4.3369 | 4.6050 |
| (0.094, 0.094, 0.125) | 2.7997 | 2.8818 | 2.8886 | 4.1451 | 4.3364 | 4.6042 |
| (0.094, 0.094, −0.125) | 2.7997 | 2.8819 | 2.8886 | 4.1518 | 4.3356 | 4.6023 |
| (0.094, 0.094, 0.25) | 2.7997 | 2.8820 | 2.8884 | 4.1607 | 4.3342 | 4.6001 |
| (0.094, 0.094, −0.25) | 2.7996 | 2.8821 | 2.8883 | 4.1709 | 4.3326 | 4.5969 |
| (0.094, 0.094, 0.375) | 2.7996 | 2.8823 | 2.8882 | 4.1807 | 4.3307 | 4.5943 |
| (0.094, 0.094, −0.375) | 2.7996 | 2.8824 | 2.8881 | 4.1887 | 4.3291 | 4.5916 |
| (0.094, 0.094, 0.5) | 2.7996 | 2.8824 | 2.8880 | 4.1931 | 4.3281 | 4.5904 |
| (0.062, −0.062, 0.25) | 2.7857 | 2.8675 | 2.8766 | 4.2208 | 4.4004 | 4.6598 |
| (0.062, −0.062, 0) | 2.7857 | 2.8677 | 2.8765 | 4.2008 | 4.4034 | 4.6681 |
| (0.062, −0.062, 0.5) | 2.7856 | 2.8682 | 2.8761 | 4.2514 | 4.3932 | 4.6483 |
| (0.062, −0.062, −0.25) | 2.7856 | 2.8683 | 2.8759 | 4.2281 | 4.3982 | 4.6587 |
| (0.062, 0.125, 0.25) | 2.7835 | 2.8649 | 2.8730 | 4.2220 | 4.4018 | 4.6619 |
| (0.062, 0.125, 0) | 2.7835 | 2.8651 | 2.8729 | 4.2021 | 4.4053 | 4.6691 |
| (0.125, 0.062, 0) | 2.7818 | 2.8652 | 2.8727 | 4.2028 | 4.4046 | 4.6690 |
| (0.125, 0.062, −0.25) | 2.7818 | 2.8653 | 2.8726 | 4.2320 | 4.3992 | 4.6581 |
| (0.062, 0.125, 0.5) | 2.7834 | 2.8655 | 2.8725 | 4.2522 | 4.3948 | 4.6505 |
| (0.062, 0.125, −0.25) | 2.7834 | 2.8657 | 2.8723 | 4.2290 | 4.4004 | 4.6597 |
| (0.125, 0.062, 0.25) | 2.7817 | 2.8659 | 2.8722 | 4.2194 | 4.4017 | 4.6637 |

BoltzTraP2 returned 2.9563 eV for the valence band's top and 3.9230 eV for the conduction band's bottom. Their difference is a gap of 0.967 eV, against 0.939 eV in the run that relaxed the cell, which had rVV10 and other settings. A semilocal gap is too narrow, and a hybrid functional widens it by mixing in exact exchange. In separate runs in our DFT code, the dielectric-dependent hybrid of r²SCAN made this state's gap 0.739 eV wider than r²SCAN did, so for transport the two sides were moved that much further apart. That matters only for carriers that heat excites across it, and leaves the masses as they are.

A series can swing between its points, so 24 further k-points beside the edges were calculated and kept out of the fit:

| k | V1 calculated | V1 fitted | C1 calculated | C1 fitted |
| --- | --- | --- | --- | --- |
| (0.004, −0.009, −0.022) | 2.9554 | 2.9553 | 3.9268 | 3.9268 |
| (−0.02, −0.007, 0.056) | 2.9518 | 2.9529 | 3.9338 | 3.9338 |
| (−0.012, 0.024, −0.141) | 2.9491 | 2.9490 | 3.9610 | 3.9610 |
| (−0.051, 0.044, 0.114) | 2.9089 | 2.9089 | 4.1035 | 4.1036 |
| (0.004, −0.009, 0.478) | 2.9549 | 2.9548 | 3.9875 | 3.9874 |
| (−0.02, −0.007, −0.444) | 2.9513 | 2.9524 | 3.9900 | 3.9900 |
| (−0.012, 0.024, 0.359) | 2.9487 | 2.9486 | 4.0000 | 4.0000 |
| (−0.051, 0.044, −0.387) | 2.9089 | 2.9089 | 4.1402 | 4.1403 |
| (0.004, 0.116, −0.022) | 2.8614 | 2.8614 | 4.2290 | 4.2293 |
| (−0.02, 0.119, 0.056) | 2.8367 | 2.8367 | 4.3003 | 4.2999 |
| (−0.012, 0.149, −0.141) | 2.7832 | 2.7833 | 4.4330 | 4.4303 |
| (−0.051, 0.169, 0.114) | 2.6851 | 2.6855 | 4.6569 | 4.6616 |
| (0.004, 0.116, 0.478) | 2.8606 | 2.8606 | 4.2786 | 4.2790 |
| (−0.02, 0.119, −0.444) | 2.8360 | 2.8359 | 4.3444 | 4.3439 |
| (−0.012, 0.149, 0.359) | 2.7823 | 2.7822 | 4.4619 | 4.4590 |
| (−0.051, 0.169, −0.387) | 2.6848 | 2.6853 | 4.6825 | 4.6869 |
| (0.129, −0.009, −0.022) | 2.8280 | 2.8280 | 4.3192 | 4.3185 |
| (0.105, −0.007, 0.056) | 2.8705 | 2.8706 | 4.2040 | 4.2042 |
| (0.113, 0.024, −0.141) | 2.8790 | 2.8790 | 4.1924 | 4.1927 |
| (0.074, 0.044, 0.114) | 2.9231 | 2.9232 | 4.0372 | 4.0372 |
| (0.129, 0.116, −0.022) | 2.8439 | 2.8439 | 4.2712 | 4.2711 |
| (0.105, 0.119, 0.056) | 2.8614 | 2.8613 | 4.2221 | 4.2217 |
| (0.113, 0.149, −0.141) | 2.8253 | 2.8259 | 4.3367 | 4.3388 |
| (0.074, 0.169, 0.114) | 2.8099 | 2.8098 | 4.3858 | 4.3864 |

Over all the bands, weighted by how near each level is to its edge, the root mean square miss is 1.4 meV. The series doesn't overshoot the calculated edges.

#### Valleys and band edges

A valley is a minimum of a band's distance from the gap. Minima with a barrier of under 15 meV between them count as one valley, which is placed at a point of symmetry if it holds one, and its depth is that of its lowest point. These lie within 0.3 eV of their edge. Copies are those that symmetry makes, less any that are joined in that way, and more copies or bands hold more carriers at the same energy.

| Carriers | k | Depth (eV) | Copies | Bands |
| --- | --- | --- | --- | --- |
| holes | (0, 0, 0) | 0.000 | 1 | 2 |
| holes | (0, 0, 0.5) | 0.008 | 1 | 2 |
| holes | (0, 0, 0) | 0.090 | 1 | 2 |
| electrons | (0, 0, 0) | 0.000 | 1 | 1 |
| electrons | (0, 0, 0) | 0.172 | 1 | 1 |

The highest valence band is 1.03 eV wide among the calculated points, and the lowest conduction band 1.16 eV.

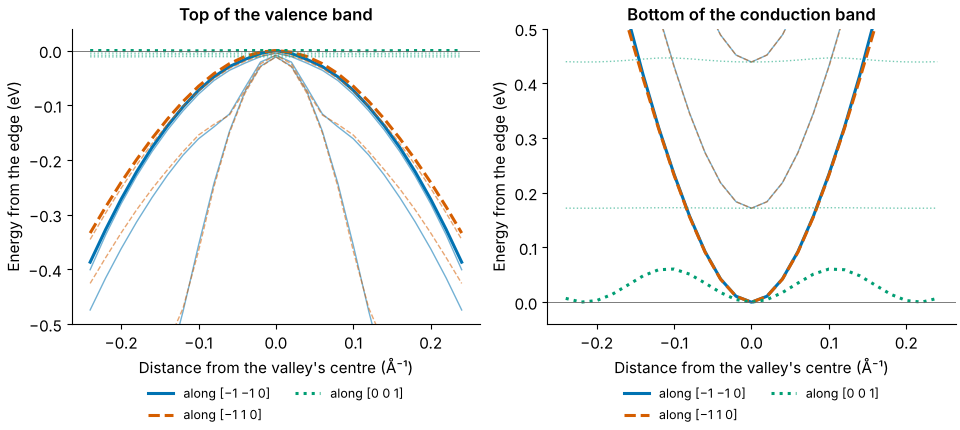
The interpolated bands of ordering F3-43 of NaZn2AsSe (F3) near each edge, in r²SCAN, along the three principal axes of that side's conductivity. Thick lines are the band at the edge, and thin ones any of the next three that come into view. The two panels have their own scales.

The band at the holes' edge, in eV from that edge, through k = (0, 0, 0):

| Distance (Å⁻¹) | Along [−1 −1 0] | Along [−1 1 0] | Along [0 0 1] |
| --- | --- | --- | --- |
| −0.24 | −0.3868 | −0.3336 | 0.0000 |
| −0.22 | −0.3271 | −0.2859 | 0.0000 |
| −0.20 | −0.2718 | −0.2411 | 0.0000 |
| −0.18 | −0.2217 | −0.1994 | −0.0001 |
| −0.16 | −0.1770 | −0.1606 | −0.0002 |
| −0.14 | −0.1376 | −0.1250 | −0.0004 |
| −0.12 | −0.1029 | −0.0931 | −0.0005 |
| −0.10 | −0.0728 | −0.0653 | −0.0005 |
| −0.08 | −0.0480 | −0.0422 | −0.0004 |
| −0.06 | −0.0293 | −0.0240 | −0.0003 |
| −0.04 | −0.0162 | −0.0108 | −0.0001 |
| −0.02 | −0.0054 | −0.0029 | 0.0000 |
| 0.00 | 0.0000 | 0.0000 | 0.0000 |
| 0.02 | −0.0054 | −0.0029 | 0.0000 |
| 0.04 | −0.0162 | −0.0108 | −0.0001 |
| 0.06 | −0.0293 | −0.0240 | −0.0003 |
| 0.08 | −0.0480 | −0.0422 | −0.0004 |
| 0.10 | −0.0728 | −0.0653 | −0.0005 |
| 0.12 | −0.1029 | −0.0931 | −0.0005 |
| 0.14 | −0.1376 | −0.1250 | −0.0004 |
| 0.16 | −0.1770 | −0.1606 | −0.0002 |
| 0.18 | −0.2217 | −0.1994 | −0.0001 |
| 0.20 | −0.2718 | −0.2411 | 0.0000 |
| 0.22 | −0.3271 | −0.2859 | 0.0000 |
| 0.24 | −0.3868 | −0.3336 | 0.0000 |

Its rise is its mean move away from the gap at ±0.04 Å⁻¹, and a parabola has m/mₑ = 3.81 eV Å² × k² over that rise. These masses are the fitted series' at this one point, and the next section's average over all the warm carriers.

| Along | Rise (meV) | Mass (mₑ) |
| --- | --- | --- |
| [−1 −1 0] | 16.20 | 0.38 |
| [−1 1 0] | 10.80 | 0.56 |
| [0 0 1] | 0.10 | flat |

The band at the electrons' edge, in eV from that edge, through k = (0, 0, 0):

| Distance (Å⁻¹) | Along [−1 −1 0] | Along [−1 1 0] | Along [0 0 1] |
| --- | --- | --- | --- |
| −0.24 | 0.9378 | 0.8896 | 0.0070 |
| −0.22 | 0.8470 | 0.7975 | 0.0002 |
| −0.20 | 0.7428 | 0.7007 | 0.0030 |
| −0.18 | 0.6322 | 0.6023 | 0.0144 |
| −0.16 | 0.5213 | 0.5043 | 0.0312 |
| −0.14 | 0.4156 | 0.4087 | 0.0482 |
| −0.12 | 0.3193 | 0.3172 | 0.0594 |
| −0.10 | 0.2338 | 0.2321 | 0.0606 |
| −0.08 | 0.1574 | 0.1560 | 0.0513 |
| −0.06 | 0.0924 | 0.0916 | 0.0350 |
| −0.04 | 0.0426 | 0.0421 | 0.0177 |
| −0.02 | 0.0109 | 0.0108 | 0.0048 |
| 0.00 | 0.0000 | 0.0000 | 0.0000 |
| 0.02 | 0.0109 | 0.0108 | 0.0048 |
| 0.04 | 0.0426 | 0.0421 | 0.0177 |
| 0.06 | 0.0924 | 0.0916 | 0.0350 |
| 0.08 | 0.1574 | 0.1560 | 0.0513 |
| 0.10 | 0.2338 | 0.2321 | 0.0606 |
| 0.12 | 0.3193 | 0.3172 | 0.0594 |
| 0.14 | 0.4156 | 0.4087 | 0.0482 |
| 0.16 | 0.5213 | 0.5043 | 0.0312 |
| 0.18 | 0.6322 | 0.6023 | 0.0144 |
| 0.20 | 0.7428 | 0.7007 | 0.0030 |
| 0.22 | 0.8470 | 0.7975 | 0.0002 |
| 0.24 | 0.9378 | 0.8896 | 0.0070 |

Its rises and masses are found in the same way.

| Along | Rise (meV) | Mass (mₑ) |
| --- | --- | --- |
| [−1 −1 0] | 42.60 | 0.14 |
| [−1 1 0] | 42.10 | 0.14 |
| [0 0 1] | 17.70 | 0.34 |

#### Effective masses

The mass that counts for conduction averages over every valley and band that the carriers occupy. With one time τ between collisions, σ = ne²τ/m, so the calculated σ/τ and n give the tensor 1/m without any knowledge of τ.

For holes at 300 K, BoltzTraP2 returned these densities and conductivities, with σ/τ in 10¹⁶ S/(m s):

| Fermi level into the band (eV) | Holes per cm³ | xx | xy | xz | yy | yz | zz |
| --- | --- | --- | --- | --- | --- | --- | --- |
| −0.210 | 1.17×10¹⁶ | 0.0938 | 0.0009 | 0.0001 | 0.0925 | 0.0000 | 0.0000 |
| −0.190 | 2.54×10¹⁶ | 0.2033 | 0.0019 | 0.0002 | 0.2005 | 0.0000 | 0.0000 |
| −0.170 | 5.50×10¹⁶ | 0.4406 | 0.0040 | 0.0005 | 0.4346 | 0.0000 | 0.0000 |
| −0.150 | 1.19×10¹⁷ | 0.9546 | 0.0087 | 0.0010 | 0.9415 | 0.0001 | 0.0001 |
| −0.130 | 2.58×10¹⁷ | 2.0663 | 0.0187 | 0.0021 | 2.0380 | 0.0002 | 0.0002 |
| −0.110 | 5.58×10¹⁷ | 4.4652 | 0.0402 | 0.0046 | 4.4045 | 0.0005 | 0.0004 |
| −0.090 | 1.20×10¹⁸ | 9.6150 | 0.0852 | 0.0100 | 9.4857 | 0.0010 | 0.0008 |
| −0.070 | 2.57×10¹⁸ | 20.5493 | 0.1764 | 0.0213 | 20.2797 | 0.0022 | 0.0016 |
| −0.050 | 5.40×10¹⁸ | 43.2496 | 0.3472 | 0.0448 | 42.7093 | 0.0045 | 0.0034 |
| −0.030 | 1.10×10¹⁹ | 88.3638 | 0.6213 | 0.0914 | 87.3576 | 0.0092 | 0.0067 |
| −0.010 | 2.15×10¹⁹ | 171.4220 | 0.9480 | 0.1774 | 169.7480 | 0.0176 | 0.0124 |
| +0.010 | 3.87×10¹⁹ | 307.8610 | 1.1714 | 0.3186 | 305.4010 | 0.0310 | 0.0208 |
| +0.030 | 6.36×10¹⁹ | 503.4460 | 1.2130 | 0.5210 | 500.0830 | 0.0499 | 0.0317 |
| +0.050 | 9.58×10¹⁹ | 751.0200 | 1.1964 | 0.7771 | 746.5720 | 0.0738 | 0.0453 |

Between those rows, the 1.0×10¹⁷ holes per cm³ of a net doping of 10¹⁷ have this σ/τ, in the same unit:

```
    0.8009     0.0073     0.0008
    0.0073     0.7899     0.0001
    0.0008     0.0001     0.0001
```

Dividing by ne²/mₑ = 0.2818, also in that unit, gives 1/m in 1/mₑ:

```
    2.842     0.026     0.003
    0.026     2.803     0.000
    0.003     0.000     0.000
```

Its principal masses are 0.35 along [1 1 0], 0.36 along [−1 1 0] and over 30 along [0 0 1]. The conductivity mass of grains side by side is their harmonic mean, 0.531 mₑ. The Fermi level lies 0.155 eV from the edge, inside the gap, where one parabolic band of free electrons would hold 6.35×10¹⁶ per cm³. The density-of-states mass is therefore (1.00×10¹⁷/6.35×10¹⁶)^(2/3) = 1.35 mₑ.

With four different tenths of the k-points left out of the fit, though never the two at the edges, the conductivity mass is 0.5325, 0.5328, 0.5318 and 0.5287. Its largest change, 0.0027 mₑ, is taken as the error from the sampling.

For electrons at 300 K, BoltzTraP2 returned these densities and conductivities, with σ/τ in 10¹⁶ S/(m s):

| Fermi level into the band (eV) | Electrons per cm³ | xx | xy | xz | yy | yz | zz |
| --- | --- | --- | --- | --- | --- | --- | --- |
| −0.136 | 1.23×10¹⁶ | 0.2288 | 0.0008 | 0.0001 | 0.2275 | 0.0001 | 0.0563 |
| −0.116 | 2.67×10¹⁶ | 0.4949 | 0.0017 | 0.0002 | 0.4921 | 0.0001 | 0.1218 |
| −0.096 | 5.75×10¹⁶ | 1.0681 | 0.0037 | 0.0005 | 1.0621 | 0.0003 | 0.2623 |
| −0.076 | 1.24×10¹⁷ | 2.2936 | 0.0079 | 0.0012 | 2.2807 | 0.0007 | 0.5608 |
| −0.056 | 2.63×10¹⁷ | 4.8739 | 0.0167 | 0.0025 | 4.8469 | 0.0015 | 1.1817 |
| −0.036 | 5.48×10¹⁷ | 10.1468 | 0.0348 | 0.0056 | 10.0918 | 0.0032 | 2.4173 |
| −0.016 | 1.10×10¹⁸ | 20.3552 | 0.0694 | 0.0121 | 20.2488 | 0.0067 | 4.6865 |
| +0.004 | 2.10×10¹⁸ | 38.5230 | 0.1295 | 0.0248 | 38.3298 | 0.0134 | 8.3413 |
| +0.024 | 3.71×10¹⁸ | 67.5375 | 0.2216 | 0.0458 | 67.2114 | 0.0249 | 13.2449 |
| +0.044 | 6.04×10¹⁸ | 108.8810 | 0.3486 | 0.0765 | 108.3770 | 0.0417 | 18.5396 |
| +0.064 | 9.12×10¹⁸ | 162.0180 | 0.5142 | 0.1199 | 161.3120 | 0.0622 | 23.0929 |
| +0.084 | 1.28×10¹⁹ | 224.8310 | 0.7162 | 0.1768 | 223.9140 | 0.0826 | 26.2553 |
| +0.104 | 1.71×10¹⁹ | 294.9990 | 0.9368 | 0.2432 | 293.8460 | 0.0966 | 28.0954 |
| +0.124 | 2.19×10¹⁹ | 371.6160 | 1.1547 | 0.3202 | 370.1830 | 0.1028 | 29.0309 |
| +0.144 | 2.73×10¹⁹ | 456.0770 | 1.3492 | 0.4122 | 454.3540 | 0.1073 | 29.4521 |
| +0.164 | 3.34×10¹⁹ | 551.4500 | 1.5072 | 0.5156 | 549.4920 | 0.1160 | 29.6110 |

Between those rows, the 1.0×10¹⁷ electrons per cm³ of a net doping of 10¹⁷ have this σ/τ, in the same unit:

```
    1.8563     0.0064     0.0009
    0.0064     1.8458     0.0005
    0.0009     0.0005     0.4545
```

Dividing by ne²/mₑ = 0.2818, also in that unit, gives 1/m in 1/mₑ:

```
    6.587     0.023     0.003
    0.023     6.550     0.002
    0.003     0.002     1.613
```

Its principal masses are 0.15 along [1 1 0], 0.15 along [−1 1 0] and 0.62 along [0 0 1]. The conductivity mass of grains side by side is their harmonic mean, 0.203 mₑ. The Fermi level lies 0.081 eV from the edge, inside the gap, where one parabolic band of free electrons would hold 1.07×10¹⁸ per cm³. The density-of-states mass is therefore (1.00×10¹⁷/1.07×10¹⁸)^(2/3) = 0.206 mₑ.

With four different tenths of the k-points left out of the fit, though never the two at the edges, the conductivity mass is 0.2034, 0.2034, 0.2034 and 0.2034. Its largest change, 4.3×10⁻⁶ mₑ, is taken as the error from the sampling. BoltzTraP2's four fits and sums, for both carriers, took 33 s on 4 CPUs (AMD EPYC).

Hotter carriers reach further from the edge, where a band is no longer a parabola and other valleys begin:

| Carriers | T (K) | Lightest | Middle | Heaviest | Conductivity mass | Density-of-states mass |
| --- | --- | --- | --- | --- | --- | --- |
| holes | 300 | 0.350 | 0.358 | over 30 | 0.531 | 1.35 |
| holes | 600 | 0.361 | 0.363 | over 30 | 0.543 | 1.22 |
| holes | 900 | 0.369 | 0.370 | over 30 | 0.554 | 1.16 |
| electrons | 300 | 0.152 | 0.153 | 0.620 | 0.203 | 0.206 |
| electrons | 600 | 0.162 | 0.163 | 1.20 | 0.228 | 0.219 |
| electrons | 900 | 0.170 | 0.172 | 1.96 | 0.246 | 0.228 |

#### The undoped crystal

A band holds carriers as N = 2(m kT/2πħ²)^(3/2) levels at its edge would, with m the density-of-states mass above. Heat then excites nᵢ = √(N_c N_v) exp(−E_g/2kT) of each kind. The gap is 0.967 + 0.739 = 1.706 eV, with the correction from the dielectric-dependent hybrid of r²SCAN, and is kept at its value for atoms at rest. Hybrids differ in how much exact exchange they mix in, and so in the gap. In the calculation of this polymorph's optics, HSE06 widens it by 1.321 − 0.903 = 0.418 eV. That would multiply nᵢ at 300 K by exp((0.739 − 0.418) eV/2kT), which is about 500, and shows how uncertain nᵢ is.

| T (K) | N_c (per cm³) | N_v (per cm³) | E_g/2kT | nᵢ (per cm³) | Fermi level above the valence top (eV) |
| --- | --- | --- | --- | --- | --- |
| 300 | 2.35×10¹⁸ | 3.95×10¹⁹ | 32.99 | 45400 | 0.889 |
| 600 | 7.28×10¹⁸ | 9.62×10¹⁹ | 16.49 | 1.81×10¹² | 0.920 |
| 900 | 1.42×10¹⁹ | 1.62×10²⁰ | 11.00 | 8.05×10¹⁴ | 0.947 |

#### The Hall effect

With one kind of carrier alone, a Hall measurement gives n/r in place of the carriers' density n. With one time between collisions, the factor r is 1 for a single parabolic band, and departs from it where bands are warped or where light and heavy carriers conduct together. The sums were taken on a mesh of 81×81×21. For each carrier, S is the sum of v²(−∂f/∂E) along an axis, in 1/mₑ, and A is that of the slopes times the band's curvature in the plane of two axes, in 1/mₑ². For a field along axis 3, r₃ = A₁₂/(S₁S₂), and likewise for the others. None is given where the carriers would have to move along an axis with a mass over 3, since they would hop. A time that changes with energy would raise r. The fit and these sums took 8 s on 16 CPUs (Intel Xeon @ 2.80GHz).

For holes, axes 1, 2 and 3 lie along [−1 −1 0], [−1 1 0] and [0 0 1].

| T (K) | Per cm³ | S₁ | S₂ | S₃ | A₂₃ | A₁₃ | A₁₂ | r₃ |
| --- | --- | --- | --- | --- | --- | --- | --- | --- |
| 300 | 10¹⁷ | 2.855 | 2.790 | 2.263×10⁻⁴ | 5.776×10⁻⁴ | 5.946×10⁻⁴ | 15.43 | 1.94 |
| 300 | 10¹⁹ | 2.848 | 2.795 | 2.140×10⁻⁴ | 5.361×10⁻⁴ | 5.494×10⁻⁴ | 15.44 | 1.94 |
| 300 | 10²⁰ | 2.779 | 2.762 | 1.643×10⁻⁴ | 2.741×10⁻⁴ | 3.015×10⁻⁴ | 14.43 | 1.88 |
| 600 | 10¹⁷ | 2.771 | 2.751 | 2.055×10⁻⁴ | 2.480×10⁻⁴ | 3.032×10⁻⁴ | 14.47 | 1.90 |
| 600 | 10¹⁹ | 2.768 | 2.750 | 2.047×10⁻⁴ | 2.343×10⁻⁴ | 2.912×10⁻⁴ | 14.43 | 1.90 |
| 600 | 10²⁰ | 2.740 | 2.732 | 2.083×10⁻⁴ | 1.313×10⁻⁴ | 2.066×10⁻⁴ | 14.09 | 1.88 |
| 900 | 10¹⁷ | 2.711 | 2.700 | 2.780×10⁻⁴ | 2.413×10⁻⁵ | 1.315×10⁻⁵ | 13.80 | 1.89 |
| 900 | 10¹⁹ | 2.709 | 2.698 | 2.800×10⁻⁴ | 1.526×10⁻⁵ | 2.982×10⁻⁶ | 13.77 | 1.88 |
| 900 | 10²⁰ | 2.688 | 2.681 | 3.019×10⁻⁴ | −6.172×10⁻⁵ | −9.005×10⁻⁵ | 13.55 | 1.88 |

For electrons, axes 1, 2 and 3 lie along [−1 −1 0], [−1 1 0] and [0 0 1].

| T (K) | Per cm³ | S₁ | S₂ | S₃ | A₂₃ | A₁₃ | A₁₂ | r₁ | r₂ | r₃ |
| --- | --- | --- | --- | --- | --- | --- | --- | --- | --- | --- |
| 300 | 10¹⁷ | 6.598 | 6.540 | 1.613 | 10.71 | 10.82 | 43.26 | 1.02 | 1.02 | 1.00 |
| 300 | 10¹⁹ | 6.295 | 6.246 | 0.8529 | 5.336 | 5.392 | 39.43 | 1.00 | 1.00 | 1.00 |
| 300 | 10²⁰ | 5.397 | 5.344 | 0.1034 | 0.4469 | 0.4866 | 29.42 | 0.81 | 0.87 | 1.02 |
| 600 | 10¹⁷ | 6.185 | 6.136 | 0.8366 | 5.303 | 5.360 | 38.27 | 1.03 | 1.04 | 1.01 |
| 600 | 10¹⁹ | 6.023 | 5.978 | 0.5701 | 3.467 | 3.507 | 36.34 | 1.02 | 1.02 | 1.01 |
| 600 | 10²⁰ | 5.295 | 5.226 | 0.1030 | 0.4543 | 0.4948 | 28.34 | 0.84 | 0.91 | 1.02 |
| 900 | 10¹⁷ | 5.868 | 5.818 | 0.5095 | 3.103 | 3.144 | 34.72 | 1.05 | 1.05 | 1.02 |
| 900 | 10¹⁹ | 5.764 | 5.714 | 0.3939 | 2.323 | 2.358 | 33.54 | 1.03 | 1.04 | 1.02 |

### Ordering F3-9

#### The bands

The cell, in Å, is the one relaxed in r²SCAN+rVV10, with 60 atoms. Tensors below are in its Cartesian frame, directions in square brackets are the nearest short multiples of its vectors, within 8°, and k-points are fractions of its reciprocal vectors.

```
    7.0832     0.0001    -0.0003
   -3.5400     6.1373    -0.0002
   -0.0174    -0.0344    29.1095
```

The density was found in r²SCAN without spin–orbit coupling, in VASP, with plane waves to 500 eV on a 4×4×2 mesh. rVV10, which serves the forces, is left out.

VASP printed these iterations, with the energy, its change and the residuals:

```
       N       E                     dE             d eps       ncg     rms          rms(c)
DAV:   1    -0.646970542399E+03   -0.64697E+03   -0.16428E+01 21225   0.202E+01    0.442E+00
DAV:   2    -0.646445107185E+03    0.52544E+00   -0.31755E+00 20415   0.172E+01    0.154E+00
DAV:   3    -0.646437690927E+03    0.74163E-02   -0.54512E-01 21390   0.101E+01    0.699E-01
DAV:   4    -0.646431219588E+03    0.64713E-02   -0.10842E-01 21945   0.482E+00    0.259E-01
DAV:   5    -0.646433143069E+03   -0.19235E-02   -0.29880E-02 21165   0.109E+00    0.148E-01
DAV:   6    -0.646432458434E+03    0.68464E-03   -0.61201E-03 18000   0.127E+00    0.827E-02
DAV:   7    -0.646431744663E+03    0.71377E-03   -0.15996E-03 18405   0.422E-01    0.416E-02
DAV:   8    -0.646431471388E+03    0.27328E-03   -0.30157E-04 12210   0.286E-01    0.168E-02
DAV:   9    -0.646431337314E+03    0.13407E-03   -0.10925E-04  9630   0.157E-01    0.717E-03
DAV:  10    -0.646431338742E+03   -0.14281E-05   -0.15344E-04  9915   0.105E-01    0.576E-03
DAV:  11    -0.646431332995E+03    0.57474E-05   -0.46144E-05  9345   0.510E-02
   1 F= -.64643133E+03 E0= -.64643133E+03  d E =-.527259E-27
```

Transport needs the bands' slopes within a few kT of each edge, which a uniform mesh smooths over where a valley is narrow. So the levels were found on an 8×8×2 mesh, and its spacing was then halved, up to three times, wherever a band bends sharply near an edge. That gave 161 distinct k-points, 68 of them on the uniform mesh. 11 valence and 10 conduction bands come within 1.2 eV of the edges, and BoltzTraP2 fitted each by a Fourier series that reaches 215 Å in real space. The density, the levels and the fit took 10775 s on 60 CPUs (Intel Xeon).

These are the levels in eV that VASP returned at the 117 k-points that come nearest to either edge, with the nearest first. V1 is the highest valence level and C1 the lowest conduction level.

| k | V3 | V2 | V1 | C1 | C2 | C3 |
| --- | --- | --- | --- | --- | --- | --- |
| (0, 0, 0) | 2.8708 | 2.9907 | 2.9957 | 3.9259 | 4.2517 | 4.3257 |
| (0, 0, 0.5) | 2.8708 | 2.9907 | 2.9957 | 4.0137 | 4.2579 | 4.2666 |
| (0, 0, 0.25) | 2.8708 | 2.9907 | 2.9957 | 3.9655 | 4.2524 | 4.3037 |
| (0, 0, 0.125) | 2.8708 | 2.9907 | 2.9957 | 3.9369 | 4.2519 | 4.3201 |
| (0, 0, 0.375) | 2.8708 | 2.9907 | 2.9957 | 3.9982 | 4.2542 | 4.2811 |
| (0, 0.031, 0) | 2.8627 | 2.9460 | 2.9884 | 3.9527 | 4.2834 | 4.3536 |
| (0, 0.031, 0.125) | 2.8627 | 2.9461 | 2.9884 | 3.9633 | 4.2837 | 4.3473 |
| (0, 0.031, 0.25) | 2.8627 | 2.9463 | 2.9884 | 3.9908 | 4.2842 | 4.3303 |
| (0, 0.031, 0.375) | 2.8627 | 2.9465 | 2.9884 | 4.0221 | 4.2849 | 4.3082 |
| (0, 0.031, 0.5) | 2.8627 | 2.9465 | 2.9884 | 4.0368 | 4.2844 | 4.2981 |
| (0, 0.031, −0.375) | 2.8627 | 2.9465 | 2.9884 | 4.0220 | 4.2828 | 4.3106 |
| (0, 0.031, −0.25) | 2.8627 | 2.9463 | 2.9884 | 3.9906 | 4.2828 | 4.3320 |
| (0, 0.031, −0.125) | 2.8627 | 2.9461 | 2.9884 | 3.9632 | 4.2831 | 4.3482 |
| (0.031, 0, 0) | 2.8604 | 2.9482 | 2.9862 | 3.9527 | 4.2834 | 4.3536 |
| (0.031, 0, 0.125) | 2.8604 | 2.9483 | 2.9862 | 3.9634 | 4.2837 | 4.3474 |
| (0.031, 0, 0.25) | 2.8605 | 2.9485 | 2.9862 | 3.9908 | 4.2842 | 4.3303 |
| (0.031, 0, 0.375) | 2.8605 | 2.9487 | 2.9862 | 4.0221 | 4.2850 | 4.3082 |
| (0.031, 0, 0.5) | 2.8605 | 2.9487 | 2.9862 | 4.0368 | 4.2844 | 4.2981 |
| (0.031, 0, −0.375) | 2.8605 | 2.9487 | 2.9862 | 4.0220 | 4.2828 | 4.3107 |
| (0.031, 0, −0.25) | 2.8605 | 2.9485 | 2.9862 | 3.9906 | 4.2828 | 4.3321 |
| (0.031, 0, −0.125) | 2.8604 | 2.9483 | 2.9862 | 3.9632 | 4.2831 | 4.3483 |
| (0.031, −0.031, 0) | 2.8523 | 2.9502 | 2.9841 | 3.9529 | 4.2836 | 4.3537 |
| (0.031, −0.031, 0.125) | 2.8523 | 2.9503 | 2.9841 | 3.9634 | 4.2836 | 4.3479 |
| (0.031, −0.031, 0.25) | 2.8523 | 2.9505 | 2.9841 | 3.9908 | 4.2837 | 4.3313 |
| (0.031, −0.031, 0.375) | 2.8523 | 2.9507 | 2.9841 | 4.0221 | 4.2841 | 4.3096 |
| (0.031, −0.031, 0.5) | 2.8523 | 2.9508 | 2.9841 | 4.0369 | 4.2847 | 4.2981 |
| (0.031, −0.031, −0.375) | 2.8523 | 2.9507 | 2.9841 | 4.0222 | 4.2840 | 4.3096 |
| (0.031, −0.031, −0.25) | 2.8523 | 2.9505 | 2.9841 | 3.9909 | 4.2837 | 4.3313 |
| (0.031, −0.031, −0.125) | 2.8523 | 2.9503 | 2.9841 | 3.9635 | 4.2836 | 4.3479 |
| (0, 0.062, 0) | 2.8242 | 2.8421 | 2.9671 | 4.0271 | 4.3714 | 4.4306 |
| (0, 0.062, 0.25) | 2.8249 | 2.8421 | 2.9671 | 4.0615 | 4.3704 | 4.4065 |
| (0, 0.062, 0.5) | 2.8255 | 2.8421 | 2.9671 | 4.1028 | 4.3576 | 4.3861 |
| (0, 0.062, −0.25) | 2.8248 | 2.8421 | 2.9671 | 4.0612 | 4.3678 | 4.4097 |
| (0.062, 0, 0) | 2.8262 | 2.8396 | 2.9649 | 4.0272 | 4.3713 | 4.4307 |
| (0.062, 0, 0.25) | 2.8270 | 2.8396 | 2.9649 | 4.0615 | 4.3705 | 4.4065 |
| (0.062, 0, 0.5) | 2.8276 | 2.8396 | 2.9648 | 4.1028 | 4.3578 | 4.3861 |
| (0.062, 0, −0.25) | 2.8269 | 2.8396 | 2.9648 | 4.0613 | 4.3678 | 4.4098 |
| (0.062, −0.062, 0) | 2.8279 | 2.8318 | 2.9629 | 4.0277 | 4.3720 | 4.4309 |
| (0.062, −0.062, 0.25) | 2.8286 | 2.8318 | 2.9629 | 4.0617 | 4.3697 | 4.4086 |
| (0.062, −0.062, 0.5) | 2.8294 | 2.8317 | 2.9629 | 4.1029 | 4.3584 | 4.3867 |
| (0.062, −0.062, −0.25) | 2.8286 | 2.8317 | 2.9629 | 4.0618 | 4.3696 | 4.4086 |
| (0.062, 0.062, 0) | 2.6582 | 2.7946 | 2.9140 | 4.1961 | 4.5669 | 4.6052 |
| (0.062, 0.062, 0.25) | 2.6580 | 2.7947 | 2.9139 | 4.2254 | 4.5521 | 4.5908 |
| (0.062, 0.062, 0.5) | 2.6577 | 2.7947 | 2.9139 | 4.2589 | 4.5235 | 4.5863 |
| (0.062, 0.062, −0.25) | 2.6580 | 2.7947 | 2.9139 | 4.2239 | 4.5519 | 4.5933 |
| (0.062, −0.125, 0) | 2.6530 | 2.7840 | 2.9119 | 4.1969 | 4.5677 | 4.6065 |
| (0.062, −0.125, 0.25) | 2.6530 | 2.7841 | 2.9119 | 4.2257 | 4.5505 | 4.5955 |
| (0.062, −0.125, 0.5) | 2.6529 | 2.7841 | 2.9119 | 4.2590 | 4.5241 | 4.5886 |
| (0.062, −0.125, −0.25) | 2.6530 | 2.7841 | 2.9119 | 4.2247 | 4.5544 | 4.5928 |
| (0.125, −0.062, 0) | 2.6511 | 2.7813 | 2.9095 | 4.1970 | 4.5678 | 4.6065 |
| (0.125, −0.062, 0.25) | 2.6510 | 2.7813 | 2.9095 | 4.2247 | 4.5548 | 4.5925 |
| (0.125, −0.062, 0.5) | 2.6510 | 2.7814 | 2.9095 | 4.2590 | 4.5245 | 4.5883 |
| (0.125, −0.062, −0.25) | 2.6510 | 2.7813 | 2.9095 | 4.2258 | 4.5506 | 4.5953 |
| (0, 0.125, 0) | 2.6248 | 2.7617 | 2.8813 | 4.2712 | 4.6495 | 4.6857 |
| (0, 0.125, 0.5) | 2.6239 | 2.7619 | 2.8813 | 4.3295 | 4.5966 | 4.6758 |
| (0, 0.125, 0.25) | 2.6246 | 2.7618 | 2.8813 | 4.2979 | 4.6288 | 4.6775 |
| (0, 0.125, −0.25) | 2.6242 | 2.7618 | 2.8813 | 4.2976 | 4.6270 | 4.6798 |
| (0.125, 0, 0) | 2.6234 | 2.7593 | 2.8793 | 4.2712 | 4.6497 | 4.6855 |
| (0.125, 0, 0.5) | 2.6224 | 2.7595 | 2.8792 | 4.3295 | 4.5971 | 4.6754 |
| (0.125, 0, 0.25) | 2.6231 | 2.7594 | 2.8792 | 4.2979 | 4.6292 | 4.6771 |
| (0.125, 0, −0.25) | 2.6227 | 2.7594 | 2.8792 | 4.2977 | 4.6273 | 4.6794 |
| (0.125, −0.125, 0) | 2.6184 | 2.7491 | 2.8773 | 4.2722 | 4.6501 | 4.6877 |
| (0.125, −0.125, 0.5) | 2.6183 | 2.7491 | 2.8773 | 4.3296 | 4.5980 | 4.6780 |
| (0.125, −0.125, 0.25) | 2.6184 | 2.7491 | 2.8773 | 4.2983 | 4.6287 | 4.6810 |
| (0.125, −0.125, −0.25) | 2.6184 | 2.7491 | 2.8773 | 4.2984 | 4.6286 | 4.6810 |
| (0.062, 0.125, 0) | 2.5707 | 2.7004 | 2.8089 | 4.4634 | 4.8457 | 4.8957 |
| (0.062, 0.125, 0.25) | 2.5703 | 2.7005 | 2.8089 | 4.4875 | 4.8145 | 4.8950 |
| (0.062, 0.125, −0.25) | 2.5702 | 2.7005 | 2.8089 | 4.4847 | 4.8184 | 4.8957 |
| (0.062, 0.125, 0.5) | 2.5698 | 2.7006 | 2.8088 | 4.5131 | 4.7831 | 4.8953 |
| (0.125, 0.062, 0) | 2.5703 | 2.6996 | 2.8082 | 4.4634 | 4.8458 | 4.8953 |
| (0.125, 0.062, 0.25) | 2.5699 | 2.6997 | 2.8082 | 4.4875 | 4.8148 | 4.8947 |
| (0.125, 0.062, 0.5) | 2.5693 | 2.6998 | 2.8082 | 4.5131 | 4.7833 | 4.8950 |
| (0.125, 0.062, −0.25) | 2.5698 | 2.6997 | 2.8082 | 4.4847 | 4.8186 | 4.8954 |
| (0.062, −0.188, 0) | 2.5504 | 2.6872 | 2.8072 | 4.4641 | 4.8452 | 4.8997 |
| (0.062, −0.188, 0.25) | 2.5496 | 2.6873 | 2.8072 | 4.4877 | 4.8136 | 4.8997 |
| (0.062, −0.188, 0.5) | 2.5491 | 2.6874 | 2.8072 | 4.5131 | 4.7835 | 4.8989 |
| (0.062, −0.188, −0.25) | 2.5499 | 2.6873 | 2.8072 | 4.4854 | 4.8192 | 4.8985 |
| (0.125, −0.188, 0) | 2.5466 | 2.6812 | 2.8059 | 4.4645 | 4.8450 | 4.9012 |
| (0.125, −0.188, 0.25) | 2.5466 | 2.6812 | 2.8058 | 4.4879 | 4.8141 | 4.9009 |
| (0.125, −0.188, 0.5) | 2.5465 | 2.6813 | 2.8058 | 4.5130 | 4.7842 | 4.9000 |
| (0.125, −0.188, −0.25) | 2.5465 | 2.6812 | 2.8058 | 4.4855 | 4.8192 | 4.8999 |
| (0.188, −0.062, 0) | 2.5485 | 2.6844 | 2.8047 | 4.4641 | 4.8458 | 4.8989 |
| (0.188, −0.062, 0.25) | 2.5480 | 2.6845 | 2.8047 | 4.4853 | 4.8200 | 4.8977 |
| (0.188, −0.062, −0.25) | 2.5476 | 2.6845 | 2.8047 | 4.4877 | 4.8142 | 4.8990 |
| (0.188, −0.062, 0.5) | 2.5472 | 2.6846 | 2.8046 | 4.5130 | 4.7843 | 4.8981 |
| (0.188, −0.125, 0) | 2.5450 | 2.6792 | 2.8040 | 4.4645 | 4.8455 | 4.9008 |
| (0.188, −0.125, 0.25) | 2.5449 | 2.6792 | 2.8039 | 4.4854 | 4.8198 | 4.8995 |
| (0.188, −0.125, 0.5) | 2.5449 | 2.6793 | 2.8039 | 4.5129 | 4.7848 | 4.8996 |
| (0.188, −0.125, −0.25) | 2.5450 | 2.6792 | 2.8039 | 4.4880 | 4.8145 | 4.9005 |
| (0, 0.188, 0) | 2.5081 | 2.6351 | 2.7395 | 4.5791 | 4.9592 | 5.0119 |
| (0, 0.188, 0.25) | 2.5074 | 2.6353 | 2.7395 | 4.5999 | 4.9290 | 5.0133 |
| (0, 0.188, −0.25) | 2.5067 | 2.6352 | 2.7395 | 4.5997 | 4.9282 | 5.0128 |
| (0, 0.188, 0.5) | 2.5060 | 2.6354 | 2.7394 | 4.6242 | 4.8951 | 5.0146 |
| (0.188, 0, 0) | 2.5070 | 2.6331 | 2.7377 | 4.5791 | 4.9597 | 5.0108 |
| (0.188, 0, 0.25) | 2.5062 | 2.6333 | 2.7377 | 4.5997 | 4.9297 | 5.0122 |
| (0.188, 0, −0.25) | 2.5056 | 2.6332 | 2.7377 | 4.5997 | 4.9287 | 5.0119 |
| (0.188, 0, 0.5) | 2.5047 | 2.6334 | 2.7376 | 4.6240 | 4.8958 | 5.0138 |
| (0.188, −0.188, 0) | 2.4769 | 2.6153 | 2.7358 | 4.5799 | 4.9585 | 5.0161 |
| (0.188, −0.188, 0.25) | 2.4767 | 2.6153 | 2.7357 | 4.6001 | 4.9292 | 5.0156 |
| (0.188, −0.188, 0.5) | 2.4765 | 2.6154 | 2.7357 | 4.6239 | 4.8967 | 5.0159 |
| (0.188, −0.188, −0.25) | 2.4767 | 2.6153 | 2.7357 | 4.6002 | 4.9290 | 5.0157 |
| (0.125, 0.125, 0) | 2.4913 | 2.6122 | 2.7003 | 4.7128 | 5.0776 | 5.0973 |
| (0.125, 0.125, 0.5) | 2.4907 | 2.6126 | 2.7001 | 4.7520 | 5.0214 | 5.0940 |
| (0.125, −0.25, 0) | 2.4474 | 2.5822 | 2.6978 | 4.7135 | 5.0776 | 5.0970 |
| (0.125, −0.25, 0.5) | 2.4460 | 2.5825 | 2.6977 | 4.7518 | 5.0220 | 5.0928 |
| (0.25, −0.125, 0) | 2.4455 | 2.5797 | 2.6953 | 4.7135 | 5.0783 | 5.0972 |
| (0.25, −0.125, 0.5) | 2.4441 | 2.5800 | 2.6953 | 4.7515 | 5.0231 | 5.0932 |
| (0, 0.25, 0) | 2.3629 | 2.4819 | 2.5503 | 4.9000 | 4.9924 | 5.2595 |
| (0, 0.25, 0.5) | 2.3599 | 2.4825 | 2.5496 | 4.9327 | 4.9971 | 5.2015 |
| (0.25, 0, 0) | 2.3619 | 2.4806 | 2.5489 | 4.8997 | 4.9903 | 5.2606 |
| (0.25, 0, 0.5) | 2.3587 | 2.4812 | 2.5481 | 4.9322 | 4.9952 | 5.2025 |
| (0.25, −0.25, 0) | 2.3024 | 2.4395 | 2.5449 | 4.9001 | 4.9928 | 5.2618 |
| (0.25, −0.25, 0.5) | 2.3008 | 2.4397 | 2.5446 | 4.9316 | 4.9977 | 5.2027 |
| (0.25, 0.125, 0) | 2.2045 | 2.3517 | 2.3994 | 4.9631 | 5.1876 | 5.2757 |
| (0.125, 0.25, 0) | 2.2034 | 2.3519 | 2.3988 | 4.9663 | 5.1879 | 5.2735 |
| (0.25, 0.125, 0.5) | 2.1931 | 2.3524 | 2.3981 | 4.9601 | 5.1977 | 5.2712 |
| (0.125, 0.25, 0.5) | 2.1923 | 2.3527 | 2.3977 | 4.9629 | 5.1980 | 5.2691 |

BoltzTraP2 returned 2.9957 eV for the valence band's top and 3.9259 eV for the conduction band's bottom. Their difference is a gap of 0.930 eV, against 0.899 eV in the run that relaxed the cell, which had rVV10 and other settings. A semilocal gap is too narrow, and a hybrid functional widens it by mixing in exact exchange. In separate runs in our DFT code, the dielectric-dependent hybrid of r²SCAN made this state's gap 0.731 eV wider than r²SCAN did, so for transport the two sides were moved that much further apart. That matters only for carriers that heat excites across it, and leaves the masses as they are.

A series can swing between its points, so 24 further k-points beside the edges were calculated and kept out of the fit:

| k | V1 calculated | V1 fitted | C1 calculated | C1 fitted |
| --- | --- | --- | --- | --- |
| (0.004, −0.009, −0.022) | 2.9947 | 2.9951 | 3.9279 | 3.9279 |
| (−0.02, −0.007, 0.056) | 2.9905 | 2.9907 | 3.9435 | 3.9435 |
| (−0.012, 0.024, −0.141) | 2.9906 | 2.9911 | 3.9515 | 3.9515 |
| (−0.051, 0.044, 0.114) | 2.9742 | 2.9732 | 3.9962 | 3.9960 |
| (0.004, −0.009, 0.478) | 2.9947 | 2.9951 | 4.0146 | 4.0146 |
| (−0.02, −0.007, −0.444) | 2.9905 | 2.9907 | 4.0236 | 4.0236 |
| (−0.012, 0.024, 0.359) | 2.9906 | 2.9911 | 4.0051 | 4.0051 |
| (−0.051, 0.044, −0.387) | 2.9742 | 2.9733 | 4.0557 | 4.0557 |
| (0.004, 0.116, −0.022) | 2.8939 | 2.8939 | 4.2395 | 4.2403 |
| (−0.02, 0.119, 0.056) | 2.9075 | 2.9074 | 4.2060 | 4.2069 |
| (−0.012, 0.149, −0.141) | 2.8459 | 2.8462 | 4.3657 | 4.3628 |
| (−0.051, 0.169, 0.114) | 2.8373 | 2.8372 | 4.3952 | 4.3938 |
| (0.004, 0.116, 0.478) | 2.8939 | 2.8939 | 4.2992 | 4.2999 |
| (−0.02, 0.119, −0.444) | 2.9075 | 2.9074 | 4.2641 | 4.2649 |
| (−0.012, 0.149, 0.359) | 2.8459 | 2.8462 | 4.3993 | 4.3964 |
| (−0.051, 0.169, −0.387) | 2.8373 | 2.8372 | 4.4356 | 4.4343 |
| (0.129, −0.009, −0.022) | 2.8802 | 2.8802 | 4.2689 | 4.2689 |
| (0.105, −0.007, 0.056) | 2.9168 | 2.9171 | 4.1734 | 4.1747 |
| (0.113, 0.024, −0.141) | 2.8789 | 2.8789 | 4.2868 | 4.2863 |
| (0.074, 0.044, 0.114) | 2.9201 | 2.9202 | 4.1823 | 4.1826 |
| (0.129, −0.134, −0.022) | 2.8657 | 2.8655 | 4.3017 | 4.3007 |
| (0.105, −0.131, 0.056) | 2.8876 | 2.8877 | 4.2534 | 4.2537 |
| (0.113, −0.101, −0.141) | 2.9072 | 2.9078 | 4.2045 | 4.2057 |
| (0.074, −0.081, 0.114) | 2.9478 | 2.9485 | 4.0846 | 4.0851 |

Over all the bands, weighted by how near each level is to its edge, the root mean square miss is 3.8 meV. The series doesn't overshoot the calculated edges.

#### Valleys and band edges

A valley is a minimum of a band's distance from the gap. Minima with a barrier of under 15 meV between them count as one valley, which is placed at a point of symmetry if it holds one, and its depth is that of its lowest point. These lie within 0.3 eV of their edge. Copies are those that symmetry makes, less any that are joined in that way, and more copies or bands hold more carriers at the same energy.

| Carriers | k | Depth (eV) | Copies | Bands |
| --- | --- | --- | --- | --- |
| holes | (0, 0, 0) | 0.000 | 1 | 1 |
| holes | (0, 0, 0.5) | 0.005 | 1 | 1 |
| holes | (0, 0, 0) | 0.125 | 1 | 1 |
| holes | (0, 0, 0.5) | 0.137 | 1 | 1 |
| holes | (0, 0, 0) | 0.258 | 1 | 2 |
| electrons | (0, 0, 0) | 0.000 | 1 | 1 |

The highest valence band is 0.89 eV wide among the calculated points, and the lowest conduction band 1.06 eV.

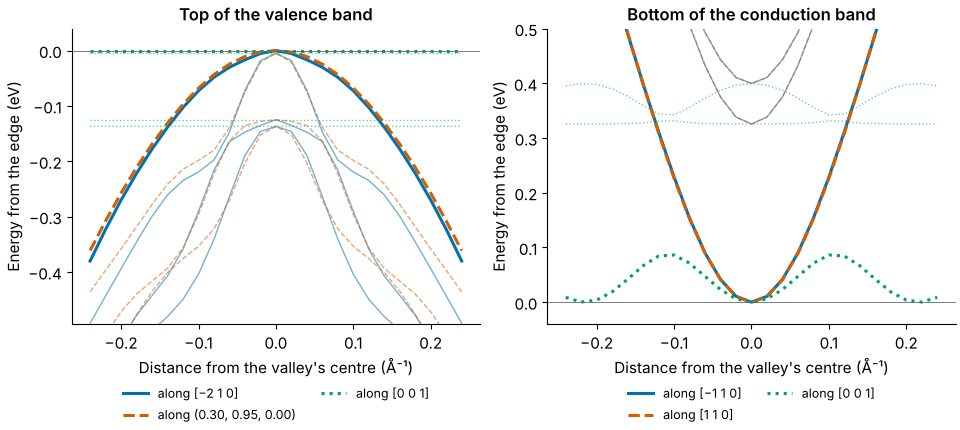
The interpolated bands of ordering F3-9 of NaZn2AsSe (F3) near each edge, in r²SCAN, along the three principal axes of that side's conductivity. Thick lines are the band at the edge, and thin ones any of the next three that come into view. The two panels have their own scales.

The band at the holes' edge, in eV from that edge, through k = (0, 0, 0):

| Distance (Å⁻¹) | Along [−2 1 0] | Along (0.30, 0.95, 0.00) | Along [0 0 1] |
| --- | --- | --- | --- |
| −0.24 | −0.3800 | −0.3611 | 0.0000 |
| −0.22 | −0.3228 | −0.3077 | 0.0000 |
| −0.20 | −0.2699 | −0.2573 | 0.0000 |
| −0.18 | −0.2217 | −0.2111 | 0.0000 |
| −0.16 | −0.1779 | −0.1690 | 0.0000 |
| −0.14 | −0.1383 | −0.1309 | 0.0000 |
| −0.12 | −0.1029 | −0.0970 | 0.0000 |
| −0.10 | −0.0726 | −0.0677 | 0.0000 |
| −0.08 | −0.0483 | −0.0434 | 0.0000 |
| −0.06 | −0.0302 | −0.0245 | 0.0000 |
| −0.04 | −0.0167 | −0.0109 | 0.0000 |
| −0.02 | −0.0054 | −0.0028 | 0.0000 |
| 0.00 | 0.0000 | 0.0000 | 0.0000 |
| 0.02 | −0.0054 | −0.0028 | 0.0000 |
| 0.04 | −0.0167 | −0.0109 | 0.0000 |
| 0.06 | −0.0302 | −0.0245 | 0.0000 |
| 0.08 | −0.0483 | −0.0434 | 0.0000 |
| 0.10 | −0.0726 | −0.0677 | 0.0000 |
| 0.12 | −0.1029 | −0.0970 | 0.0000 |
| 0.14 | −0.1383 | −0.1309 | 0.0000 |
| 0.16 | −0.1779 | −0.1690 | 0.0000 |
| 0.18 | −0.2217 | −0.2111 | 0.0000 |
| 0.20 | −0.2699 | −0.2573 | 0.0000 |
| 0.22 | −0.3228 | −0.3077 | 0.0000 |
| 0.24 | −0.3800 | −0.3611 | 0.0000 |

Its rise is its mean move away from the gap at ±0.04 Å⁻¹, and a parabola has m/mₑ = 3.81 eV Å² × k² over that rise. These masses are the fitted series' at this one point, and the next section's average over all the warm carriers.

| Along | Rise (meV) | Mass (mₑ) |
| --- | --- | --- |
| [−2 1 0] | 16.70 | 0.37 |
| (0.30, 0.95, 0.00) | 10.90 | 0.56 |
| [0 0 1] | 0.00 | flat |

The band at the electrons' edge, in eV from that edge, through k = (0, 0, 0):

| Distance (Å⁻¹) | Along [−1 1 0] | Along [1 1 0] | Along [0 0 1] |
| --- | --- | --- | --- |
| −0.24 | 0.9105 | 0.8652 | 0.0089 |
| −0.22 | 0.8093 | 0.7796 | 0.0003 |
| −0.20 | 0.6979 | 0.6863 | 0.0039 |
| −0.18 | 0.5899 | 0.5892 | 0.0189 |
| −0.16 | 0.4908 | 0.4922 | 0.0420 |
| −0.14 | 0.3989 | 0.3981 | 0.0667 |
| −0.12 | 0.3117 | 0.3090 | 0.0844 |
| −0.10 | 0.2288 | 0.2264 | 0.0863 |
| −0.08 | 0.1537 | 0.1523 | 0.0713 |
| −0.06 | 0.0901 | 0.0895 | 0.0472 |
| −0.04 | 0.0416 | 0.0413 | 0.0232 |
| −0.02 | 0.0107 | 0.0106 | 0.0061 |
| 0.00 | 0.0000 | 0.0000 | 0.0000 |
| 0.02 | 0.0107 | 0.0106 | 0.0061 |
| 0.04 | 0.0416 | 0.0413 | 0.0232 |
| 0.06 | 0.0901 | 0.0895 | 0.0472 |
| 0.08 | 0.1537 | 0.1523 | 0.0713 |
| 0.10 | 0.2288 | 0.2264 | 0.0863 |
| 0.12 | 0.3117 | 0.3090 | 0.0844 |
| 0.14 | 0.3989 | 0.3981 | 0.0667 |
| 0.16 | 0.4908 | 0.4922 | 0.0420 |
| 0.18 | 0.5899 | 0.5892 | 0.0189 |
| 0.20 | 0.6979 | 0.6863 | 0.0039 |
| 0.22 | 0.8093 | 0.7796 | 0.0003 |
| 0.24 | 0.9105 | 0.8652 | 0.0089 |

Its rises and masses are found in the same way.

| Along | Rise (meV) | Mass (mₑ) |
| --- | --- | --- |
| [−1 1 0] | 41.60 | 0.15 |
| [1 1 0] | 41.30 | 0.15 |
| [0 0 1] | 23.20 | 0.26 |

#### Effective masses

The mass that counts for conduction averages over every valley and band that the carriers occupy. With one time τ between collisions, σ = ne²τ/m, so the calculated σ/τ and n give the tensor 1/m without any knowledge of τ.

For holes at 300 K, BoltzTraP2 returned these densities and conductivities, with σ/τ in 10¹⁶ S/(m s):

| Fermi level into the band (eV) | Holes per cm³ | xx | xy | xz | yy | yz | zz |
| --- | --- | --- | --- | --- | --- | --- | --- |
| −0.190 | 1.42×10¹⁶ | 0.1226 | −0.0011 | 0.0000 | 0.1194 | 0.0000 | 0.0000 |
| −0.170 | 3.07×10¹⁶ | 0.2656 | −0.0024 | 0.0000 | 0.2587 | 0.0000 | 0.0000 |
| −0.150 | 6.65×10¹⁶ | 0.5754 | −0.0053 | 0.0000 | 0.5604 | 0.0000 | 0.0000 |
| −0.130 | 1.44×10¹⁷ | 1.2452 | −0.0114 | 0.0000 | 1.2128 | −0.0001 | 0.0000 |
| −0.110 | 3.11×10¹⁷ | 2.6896 | −0.0246 | −0.0001 | 2.6200 | −0.0001 | 0.0001 |
| −0.090 | 6.69×10¹⁷ | 5.7857 | −0.0526 | −0.0002 | 5.6374 | −0.0003 | 0.0002 |
| −0.070 | 1.43×10¹⁸ | 12.3387 | −0.1110 | −0.0004 | 12.0297 | −0.0006 | 0.0005 |
| −0.050 | 3.00×10¹⁸ | 25.8556 | −0.2278 | −0.0009 | 25.2372 | −0.0012 | 0.0011 |
| −0.030 | 6.08×10¹⁸ | 52.3898 | −0.4465 | −0.0018 | 51.2375 | −0.0024 | 0.0023 |
| −0.010 | 1.17×10¹⁹ | 100.2170 | −0.8248 | −0.0035 | 98.2729 | −0.0046 | 0.0047 |
| +0.010 | 2.07×10¹⁹ | 176.3800 | −1.4604 | −0.0062 | 173.3350 | −0.0081 | 0.0094 |
| +0.030 | 3.33×10¹⁹ | 281.3560 | −2.5680 | −0.0098 | 276.4970 | −0.0129 | 0.0185 |
| +0.050 | 4.90×10¹⁹ | 408.0880 | −4.4474 | −0.0141 | 399.8730 | −0.0186 | 0.0357 |
| +0.070 | 6.72×10¹⁹ | 547.7270 | −7.2530 | −0.0187 | 534.0920 | −0.0249 | 0.0665 |
| +0.090 | 8.76×10¹⁹ | 695.5690 | −10.6608 | −0.0235 | 675.2110 | −0.0315 | 0.1174 |

Between those rows, the 1.0×10¹⁷ holes per cm³ of a net doping of 10¹⁷ have this σ/τ, in the same unit:

```
    0.8647    -0.0079     0.0000
   -0.0079     0.8421     0.0000
    0.0000     0.0000     0.0000
```

Dividing by ne²/mₑ = 0.2818, also in that unit, gives 1/m in 1/mₑ:

```
    3.068    -0.028     0.000
   -0.028     2.988     0.000
    0.000     0.000     0.000
```

Its principal masses are 0.32 along [2 −1 0], 0.34 along (0.30, 0.95, 0.00) and over 30 along [0 0 1]. The conductivity mass of grains side by side is their harmonic mean, 0.495 mₑ. The Fermi level lies 0.139 eV from the edge, inside the gap, where one parabolic band of free electrons would hold 1.14×10¹⁷ per cm³. The density-of-states mass is therefore (1.00×10¹⁷/1.14×10¹⁷)^(2/3) = 0.917 mₑ.

With four different tenths of the k-points left out of the fit, though never the two at the edges, the conductivity mass is 0.5019, 0.5012, 0.4676 and 0.4983. Its largest change, 0.028 mₑ, is taken as the error from the sampling.

For electrons at 300 K, BoltzTraP2 returned these densities and conductivities, with σ/τ in 10¹⁶ S/(m s):

| Fermi level into the band (eV) | Electrons per cm³ | xx | xy | xz | yy | yz | zz |
| --- | --- | --- | --- | --- | --- | --- | --- |
| −0.131 | 1.27×10¹⁶ | 0.2276 | −0.0006 | 0.0001 | 0.2269 | 0.0002 | 0.0955 |
| −0.111 | 2.75×10¹⁶ | 0.4921 | −0.0012 | 0.0002 | 0.4907 | 0.0004 | 0.2064 |
| −0.091 | 5.93×10¹⁶ | 1.0611 | −0.0026 | 0.0003 | 1.0580 | 0.0009 | 0.4445 |
| −0.071 | 1.27×10¹⁷ | 2.2740 | −0.0056 | 0.0007 | 2.2675 | 0.0019 | 0.9500 |
| −0.051 | 2.70×10¹⁷ | 4.8133 | −0.0120 | 0.0014 | 4.7994 | 0.0039 | 1.9990 |
| −0.031 | 5.58×10¹⁷ | 9.9462 | −0.0248 | 0.0025 | 9.9171 | 0.0076 | 4.0813 |
| −0.011 | 1.11×10¹⁸ | 19.7049 | −0.0490 | 0.0040 | 19.6459 | 0.0132 | 7.8989 |
| +0.009 | 2.08×10¹⁸ | 36.6433 | −0.0896 | 0.0046 | 36.5308 | 0.0194 | 14.0853 |
| +0.029 | 3.61×10¹⁸ | 62.9985 | −0.1491 | 0.0020 | 62.8017 | 0.0228 | 22.6117 |
| +0.049 | 5.80×10¹⁸ | 99.8909 | −0.2279 | −0.0054 | 99.5839 | 0.0212 | 32.3863 |
| +0.069 | 8.68×10¹⁸ | 147.1690 | −0.3262 | −0.0156 | 146.7460 | 0.0197 | 41.5691 |
| +0.089 | 1.22×10¹⁹ | 203.5350 | −0.4233 | −0.0254 | 203.0220 | 0.0244 | 48.4771 |
| +0.109 | 1.63×10¹⁹ | 266.7070 | −0.4706 | −0.0347 | 266.1660 | 0.0265 | 52.4611 |
| +0.129 | 2.08×10¹⁹ | 333.9650 | −0.4641 | −0.0443 | 333.4410 | 0.0153 | 53.9818 |
| +0.149 | 2.56×10¹⁹ | 402.9660 | −0.4758 | −0.0522 | 402.4430 | −0.0011 | 53.9439 |
| +0.169 | 3.06×10¹⁹ | 472.1750 | −0.5458 | −0.0515 | 471.6110 | −0.0103 | 53.1184 |

Between those rows, the 1.0×10¹⁷ electrons per cm³ of a net doping of 10¹⁷ have this σ/τ, in the same unit:

```
    1.7873    -0.0044     0.0005
   -0.0044     1.7822     0.0015
    0.0005     0.0015     0.7475
```

Dividing by ne²/mₑ = 0.2818, also in that unit, gives 1/m in 1/mₑ:

```
    6.343    -0.016     0.002
   -0.016     6.325     0.005
    0.002     0.005     2.653
```

Its principal masses are 0.16 along [1 −1 0], 0.16 along [1 1 0] and 0.38 along [0 0 1]. The conductivity mass of grains side by side is their harmonic mean, 0.196 mₑ. The Fermi level lies 0.078 eV from the edge, inside the gap, where one parabolic band of free electrons would hold 1.23×10¹⁸ per cm³. The density-of-states mass is therefore (1.00×10¹⁷/1.23×10¹⁸)^(2/3) = 0.188 mₑ.

With four different tenths of the k-points left out of the fit, though never the two at the edges, the conductivity mass is 0.1954, 0.1957, 0.1959 and 0.1958. Its largest change, 4.0×10⁻⁴ mₑ, is taken as the error from the sampling. BoltzTraP2's four fits and sums, for both carriers, took 46 s on 4 CPUs (Intel Xeon @ 2.80GHz).

Hotter carriers reach further from the edge, where a band is no longer a parabola and other valleys begin:

| Carriers | T (K) | Lightest | Middle | Heaviest | Conductivity mass | Density-of-states mass |
| --- | --- | --- | --- | --- | --- | --- |
| holes | 300 | 0.325 | 0.336 | over 30 | 0.495 | 0.917 |
| holes | 600 | 0.350 | 0.362 | over 30 | 0.534 | 0.800 |
| holes | 900 | 0.376 | 0.392 | over 30 | 0.575 | 0.782 |
| electrons | 300 | 0.157 | 0.158 | 0.377 | 0.196 | 0.188 |
| electrons | 600 | 0.170 | 0.171 | 0.647 | 0.226 | 0.199 |
| electrons | 900 | 0.182 | 0.183 | 1.01 | 0.251 | 0.206 |

#### The undoped crystal

A band holds carriers as N = 2(m kT/2πħ²)^(3/2) levels at its edge would, with m the density-of-states mass above. Heat then excites nᵢ = √(N_c N_v) exp(−E_g/2kT) of each kind. The gap is 0.930 + 0.731 = 1.661 eV, with the correction from the dielectric-dependent hybrid of r²SCAN, and is kept at its value for atoms at rest. Hybrids differ in how much exact exchange they mix in, and so in the gap. In the calculation of this polymorph's optics, HSE06 widens it by 1.321 − 0.903 = 0.418 eV. That would multiply nᵢ at 300 K by exp((0.731 − 0.418) eV/2kT), which is about 430, and shows how uncertain nᵢ is.

| T (K) | N_c (per cm³) | N_v (per cm³) | E_g/2kT | nᵢ (per cm³) | Fermi level above the valence top (eV) |
| --- | --- | --- | --- | --- | --- |
| 300 | 2.04×10¹⁸ | 2.20×10¹⁹ | 32.13 | 74700 | 0.861 |
| 600 | 6.30×10¹⁸ | 5.08×10¹⁹ | 16.06 | 1.89×10¹² | 0.885 |
| 900 | 1.22×10¹⁹ | 9.02×10¹⁹ | 10.71 | 7.39×10¹⁴ | 0.908 |

#### The Hall effect

With one kind of carrier alone, a Hall measurement gives n/r in place of the carriers' density n. With one time between collisions, the factor r is 1 for a single parabolic band, and departs from it where bands are warped or where light and heavy carriers conduct together. The sums were taken on a mesh of 81×81×21. For each carrier, S is the sum of v²(−∂f/∂E) along an axis, in 1/mₑ, and A is that of the slopes times the band's curvature in the plane of two axes, in 1/mₑ². For a field along axis 3, r₃ = A₁₂/(S₁S₂), and likewise for the others. None is given where the carriers would have to move along an axis with a mass over 3, since they would hop. A time that changes with energy would raise r. The fit and these sums took 7 s on 16 CPUs (AMD EPYC).

For holes, axes 1, 2 and 3 lie along [−2 1 0], (0.32, 0.95, 0.00) and [0 0 1].

| T (K) | Per cm³ | S₁ | S₂ | S₃ | A₂₃ | A₁₃ | A₁₂ | r₃ |
| --- | --- | --- | --- | --- | --- | --- | --- | --- |
| 300 | 10¹⁷ | 3.076 | 2.977 | 1.216×10⁻⁴ | −1.399×10⁻⁴ | −7.528×10⁻⁴ | 18.91 | 2.07 |
| 300 | 10¹⁹ | 3.058 | 2.978 | 1.385×10⁻⁴ | −2.226×10⁻⁴ | −9.422×10⁻⁴ | 18.91 | 2.08 |
| 300 | 10²⁰ | 2.790 | 2.669 | 5.532×10⁻⁴ | 1.191×10⁻⁴ | −0.001976 | 13.33 | 1.79 |
| 600 | 10¹⁷ | 2.854 | 2.761 | 3.497×10⁻⁴ | 3.742×10⁻⁴ | −7.135×10⁻⁴ | 15.17 | 1.93 |
| 600 | 10¹⁹ | 2.835 | 2.742 | 3.692×10⁻⁴ | 4.222×10⁻⁴ | −7.037×10⁻⁴ | 14.84 | 1.91 |
| 600 | 10²⁰ | 2.662 | 2.561 | 5.196×10⁻⁴ | 0.001189 | 3.765×10⁻⁵ | 11.77 | 1.73 |
| 900 | 10¹⁷ | 2.661 | 2.556 | 4.961×10⁻⁴ | 9.500×10⁻⁴ | −5.987×10⁻⁶ | 12.23 | 1.80 |
| 900 | 10¹⁹ | 2.648 | 2.542 | 5.063×10⁻⁴ | 9.908×10⁻⁴ | 3.793×10⁻⁵ | 12.02 | 1.79 |
| 900 | 10²⁰ | 2.543 | 2.430 | 5.770×10⁻⁴ | 0.001330 | 4.913×10⁻⁴ | 10.41 | 1.68 |

For electrons, axes 1, 2 and 3 lie along [−1 1 0], [1 1 0] and [0 0 1].

| T (K) | Per cm³ | S₁ | S₂ | S₃ | A₂₃ | A₁₃ | A₁₂ | r₁ | r₂ | r₃ |
| --- | --- | --- | --- | --- | --- | --- | --- | --- | --- | --- |
| 300 | 10¹⁷ | 6.360 | 6.319 | 2.653 | 17.12 | 17.25 | 40.31 | 1.02 | 1.02 | 1.00 |
| 300 | 10¹⁹ | 5.982 | 5.954 | 1.584 | 9.743 | 9.806 | 35.71 | 1.03 | 1.04 | 1.00 |
| 300 | 10²⁰ | 4.709 | 4.701 | 0.1954 | 0.9518 | 0.9655 | 22.97 | 1.04 | 1.05 | 1.04 |
| 600 | 10¹⁷ | 5.875 | 5.849 | 1.545 | 9.610 | 9.677 | 34.66 | 1.06 | 1.07 | 1.01 |
| 600 | 10¹⁹ | 5.655 | 5.634 | 1.078 | 6.503 | 6.550 | 32.15 | 1.07 | 1.07 | 1.01 |
| 600 | 10²⁰ | 4.703 | 4.694 | 0.1918 | 0.9260 | 0.9392 | 22.92 | 1.03 | 1.04 | 1.04 |
| 900 | 10¹⁷ | 5.496 | 5.476 | 0.9936 | 6.007 | 6.051 | 30.66 | 1.10 | 1.11 | 1.02 |
| 900 | 10¹⁹ | 5.346 | 5.329 | 0.7659 | 4.516 | 4.551 | 29.07 | 1.11 | 1.11 | 1.02 |

### The polymorph's means

Each ordering counts by the share that it stands for at 300 K, among those that have the value.

| Ordering | Share | Holes' mass | Electrons' mass |
| --- | --- | --- | --- |
| F3-1 | 0.183 | 0.544 | 0.192 |
| F3-43 | 0.582 | 0.531 | 0.203 |
| F3-9 | 0.194 | 0.495 | 0.196 |
| Mean | 0.959 | 0.526 | 0.200 |

#### Limits

A mass's error bar is its largest change when a tenth of the k-points is left out of the fit. That covers the sampling alone, and not the functional or the model. Along [0 0 1] the holes' mass is over 3, so their motion that way would be by hopping, and band transport's values along it aren't to be believed. Spin–orbit coupling is left out of F3-1, F3-43 and F3-9, though heavy elements make up much of a band edge in the run that relaxed the cell, so that side's mass is uncertain. No Boltzmann mobility of F3-1 is given. It would need the elastic constants of this cell from DFT. Whether the crystal can be doped is a question for its defects.

## Thermoelectric transport

The bands are VASP's, in r²SCAN, with a Hubbard U where the polymorph has one.

### Thermoelectric transport in NaZn2AsSe (F3)

The values are means over the orderings F3-1 (18%), F3-43 (58%) and F3-9 (19%), by the shares that they stand for at 300 K. The other 4% of the polymorph is left out, and may differ. Each is treated as a perfect crystal, so the scattering by disorder among them is left out. The bands, and any rates of scattering, are those of the calculation of the carriers.

### Ordering F3-1

#### From the bands alone

The Seebeck coefficient S is the mean entropy that a carrier takes with it, over its charge. It depends on how the time between collisions changes with energy, and not on its size, so with few carriers, all of one kind, the bands nearly settle it. Rigid bands are filled to each doping. Two simple models show how much it hangs on the scattering: one time for all carriers, and a rate in proportion to the density of states, as sound waves give. σ/τ is the conductivity for each second of that one time. A mean S is tr(σS)/tr σ, in which each direction counts by its conductivity, so off-diagonal terms can put it outside the three entries shown. The second model's rate can turn the sign of S, which is that model's doing and no prediction. Where heat excites about as many carriers as the doping gives, electrons and holes cancel in S, which then hangs on the gap and on the ratio of their times.

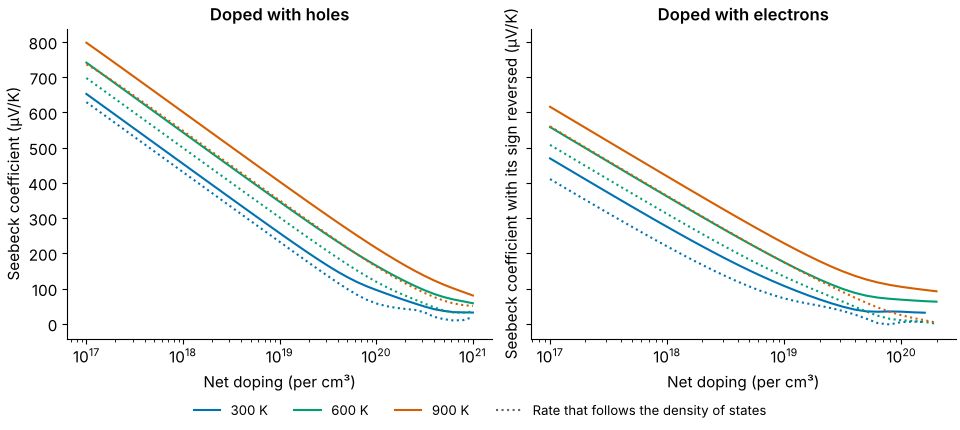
The Seebeck coefficient of ordering F3-1 of NaZn2AsSe (F3) from its bands alone, for grains side by side. Solid lines give every carrier the same time between collisions, and dotted ones a rate of scattering in proportion to the density of states.

With holes, BoltzTraP2's sums give the following, with S in μV/K:

| T (K) | Net doping per cm³ | Fermi level into the band (eV) | S xx | S yy | S zz | Mean S | Mean S in the second model | σ/τ (S/(m s)) |
| --- | --- | --- | --- | --- | --- | --- | --- | --- |
| 300 | 10¹⁷ | −0.143 | +652 | +652 | +787 | +652 | +629 | 5.18×10¹⁵ |
| 300 | 3×10¹⁷ | −0.114 | +558 | +558 | +692 | +558 | +534 | 1.55×10¹⁶ |
| 300 | 10¹⁸ | −0.083 | +454 | +454 | +589 | +454 | +430 | 5.18×10¹⁶ |
| 300 | 3×10¹⁸ | −0.053 | +360 | +360 | +494 | +360 | +336 | 1.55×10¹⁷ |
| 300 | 10¹⁹ | −0.019 | +257 | +257 | +388 | +257 | +233 | 5.13×10¹⁷ |
| 300 | 3×10¹⁹ | +0.020 | +168 | +168 | +287 | +168 | +140 | 1.51×10¹⁸ |
| 300 | 10²⁰ | +0.088 | +96 | +96 | +130 | +96 | +58 | 4.81×10¹⁸ |
| 300 | 3×10²⁰ | +0.197 | +51 | +51 | −15 | +51 | +35 | 1.39×10¹⁹ |
| 300 | 10²¹ | +0.420 | +32 | +32 | +49 | +32 | +19 | 4.19×10¹⁹ |
| 600 | 10¹⁷ | −0.329 | +741 | +741 | +777 | +741 | +697 | 4.89×10¹⁵ |
| 600 | 3×10¹⁷ | −0.272 | +646 | +647 | +683 | +647 | +603 | 1.47×10¹⁶ |
| 600 | 10¹⁸ | −0.210 | +543 | +543 | +579 | +543 | +499 | 4.89×10¹⁶ |
| 600 | 3×10¹⁸ | −0.152 | +449 | +449 | +484 | +449 | +405 | 1.47×10¹⁷ |
| 600 | 10¹⁹ | −0.087 | +346 | +346 | +377 | +346 | +302 | 4.87×10¹⁷ |
| 600 | 3×10¹⁹ | −0.023 | +255 | +255 | +276 | +255 | +210 | 1.45×10¹⁸ |
| 600 | 10²⁰ | +0.065 | +165 | +165 | +152 | +165 | +119 | 4.73×10¹⁸ |
| 600 | 3×10²⁰ | +0.186 | +98 | +98 | +61 | +98 | +60 | 1.37×10¹⁹ |
| 600 | 10²¹ | +0.415 | +58 | +58 | +155 | +58 | +35 | 4.24×10¹⁹ |
| 900 | 10¹⁷ | −0.537 | +798 | +798 | −613 | +798 | +736 | 4.72×10¹⁵ |
| 900 | 3×10¹⁷ | −0.452 | +704 | +704 | +320 | +704 | +650 | 1.41×10¹⁶ |
| 900 | 10¹⁸ | −0.358 | +601 | +601 | +579 | +601 | +547 | 4.71×10¹⁶ |
| 900 | 3×10¹⁸ | −0.273 | +506 | +506 | +539 | +506 | +453 | 1.41×10¹⁷ |
| 900 | 10¹⁹ | −0.177 | +403 | +403 | +444 | +403 | +350 | 4.70×10¹⁷ |
| 900 | 3×10¹⁹ | −0.086 | +311 | +311 | +350 | +311 | +258 | 1.40×10¹⁸ |
| 900 | 10²⁰ | +0.028 | +215 | +215 | +255 | +215 | +162 | 4.62×10¹⁸ |
| 900 | 3×10²⁰ | +0.166 | +139 | +139 | +236 | +139 | +90 | 1.34×10¹⁹ |
| 900 | 10²¹ | +0.405 | +80 | +80 | +376 | +80 | +50 | 4.25×10¹⁹ |

With four different tenths of the k-points left out of the fit, the mean S at 300 K and 10¹⁹ holes per cm³ is +257.4, +257.3, +257.5 and +257.2.

With electrons, BoltzTraP2's sums give the following, with S in μV/K:

| T (K) | Net doping per cm³ | Fermi level into the band (eV) | S xx | S yy | S zz | Mean S | Mean S in the second model | σ/τ (S/(m s)) |
| --- | --- | --- | --- | --- | --- | --- | --- | --- |
| 300 | 10¹⁷ | −0.076 | −476 | −476 | −443 | −469 | −411 | 1.47×10¹⁶ |
| 300 | 3×10¹⁷ | −0.047 | −382 | −382 | −349 | −376 | −318 | 4.40×10¹⁶ |
| 300 | 10¹⁸ | −0.013 | −282 | −282 | −247 | −275 | −220 | 1.45×10¹⁷ |
| 300 | 3×10¹⁸ | +0.023 | −196 | −196 | −156 | −189 | −138 | 4.24×10¹⁷ |
| 300 | 10¹⁹ | +0.080 | −115 | −115 | −61 | −107 | −72 | 1.30×10¹⁸ |
| 300 | 3×10¹⁹ | +0.170 | −55 | −55 | −1 | −51 | −38 | 3.31×10¹⁸ |
| 300 | 10²⁰ | +0.369 | −35 | −35 | −20 | −34 | −5 | 8.93×10¹⁸ |
| 600 | 10¹⁷ | −0.212 | −567 | −567 | −505 | −558 | −508 | 1.27×10¹⁶ |
| 600 | 3×10¹⁷ | −0.155 | −473 | −473 | −410 | −464 | −414 | 3.82×10¹⁶ |
| 600 | 10¹⁸ | −0.090 | −370 | −370 | −307 | −361 | −312 | 1.26×10¹⁷ |
| 600 | 3×10¹⁸ | −0.028 | −278 | −278 | −213 | −269 | −222 | 3.73×10¹⁷ |
| 600 | 10¹⁹ | +0.052 | −182 | −182 | −112 | −174 | −134 | 1.18×10¹⁸ |
| 600 | 3×10¹⁹ | +0.158 | −107 | −107 | −37 | −102 | −66 | 3.17×10¹⁸ |
| 600 | 10²⁰ | +0.355 | −70 | −70 | −35 | −68 | −10 | 8.88×10¹⁸ |
| 900 | 10¹⁷ | −0.370 | −624 | −624 | −547 | −616 | −560 | 1.14×10¹⁶ |
| 900 | 3×10¹⁷ | −0.284 | −530 | −530 | −453 | −521 | −466 | 3.42×10¹⁶ |
| 900 | 10¹⁸ | −0.189 | −427 | −427 | −349 | −418 | −363 | 1.14×10¹⁷ |
| 900 | 3×10¹⁸ | −0.100 | −334 | −334 | −256 | −326 | −271 | 3.37×10¹⁷ |
| 900 | 10¹⁹ | +0.008 | −235 | −235 | −156 | −228 | −174 | 1.09×10¹⁸ |
| 900 | 3×10¹⁹ | +0.132 | −157 | −157 | −78 | −152 | −94 | 3.02×10¹⁸ |
| 900 | 10²⁰ | +0.329 | −107 | −107 | −50 | −105 | −24 | 8.67×10¹⁸ |

With four different tenths of the k-points left out of the fit, the mean S at 300 K and 10¹⁹ electrons per cm³ is −106.6, −107.2, −107.2 and −107.1.

### Ordering F3-43

#### From the bands alone

The Seebeck coefficient S is the mean entropy that a carrier takes with it, over its charge. It depends on how the time between collisions changes with energy, and not on its size, so with few carriers, all of one kind, the bands nearly settle it. Rigid bands are filled to each doping. Two simple models show how much it hangs on the scattering: one time for all carriers, and a rate in proportion to the density of states, as sound waves give. σ/τ is the conductivity for each second of that one time. A mean S is tr(σS)/tr σ, in which each direction counts by its conductivity, so off-diagonal terms can put it outside the three entries shown. The second model's rate can turn the sign of S, which is that model's doing and no prediction. Where heat excites about as many carriers as the doping gives, electrons and holes cancel in S, which then hangs on the gap and on the ratio of their times.

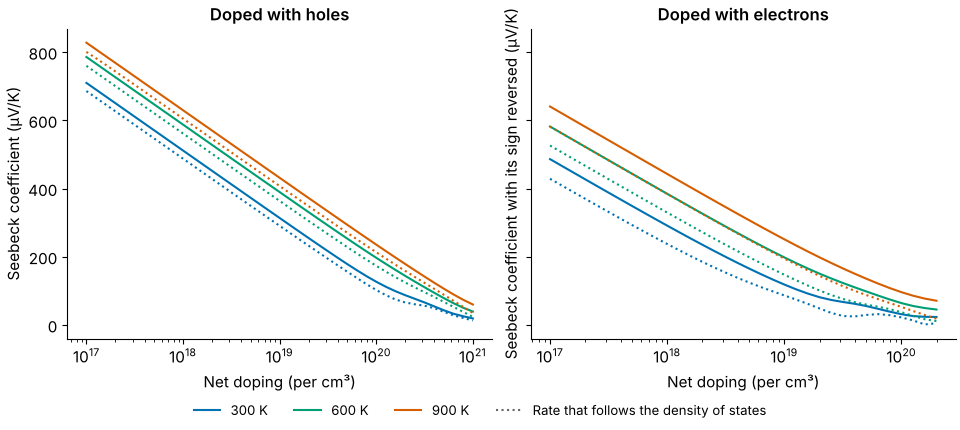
The Seebeck coefficient of ordering F3-43 of NaZn2AsSe (F3) from its bands alone, for grains side by side. Solid lines give every carrier the same time between collisions, and dotted ones a rate of scattering in proportion to the density of states.

With holes, BoltzTraP2's sums give the following, with S in μV/K:

| T (K) | Net doping per cm³ | Fermi level into the band (eV) | S xx | S yy | S zz | Mean S | Mean S in the second model | σ/τ (S/(m s)) |
| --- | --- | --- | --- | --- | --- | --- | --- | --- |
| 300 | 10¹⁷ | −0.155 | +709 | +711 | +670 | +710 | +686 | 5.30×10¹⁵ |
| 300 | 3×10¹⁷ | −0.126 | +614 | +616 | +575 | +615 | +591 | 1.59×10¹⁶ |
| 300 | 10¹⁸ | −0.095 | +511 | +512 | +472 | +511 | +488 | 5.30×10¹⁶ |
| 300 | 3×10¹⁸ | −0.066 | +416 | +418 | +379 | +417 | +393 | 1.59×10¹⁷ |
| 300 | 10¹⁹ | −0.033 | +313 | +314 | +279 | +314 | +291 | 5.30×10¹⁷ |
| 300 | 3×10¹⁹ | +0.001 | +220 | +221 | +195 | +220 | +198 | 1.59×10¹⁸ |
| 300 | 10²⁰ | +0.052 | +126 | +127 | +139 | +127 | +102 | 5.20×10¹⁸ |
| 300 | 3×10²⁰ | +0.137 | +68 | +69 | +95 | +68 | +57 | 1.53×10¹⁹ |
| 300 | 10²¹ | +0.361 | +19 | +19 | +60 | +19 | +13 | 4.71×10¹⁹ |
| 600 | 10¹⁷ | −0.355 | +785 | +786 | +807 | +786 | +760 | 5.19×10¹⁵ |
| 600 | 3×10¹⁷ | −0.298 | +691 | +692 | +713 | +691 | +665 | 1.56×10¹⁶ |
| 600 | 10¹⁸ | −0.236 | +587 | +588 | +610 | +588 | +561 | 5.19×10¹⁶ |
| 600 | 3×10¹⁸ | −0.179 | +493 | +493 | +516 | +493 | +467 | 1.56×10¹⁷ |
| 600 | 10¹⁹ | −0.115 | +389 | +390 | +415 | +390 | +364 | 5.18×10¹⁷ |
| 600 | 3×10¹⁹ | −0.054 | +296 | +296 | +327 | +296 | +271 | 1.55×10¹⁸ |
| 600 | 10²⁰ | +0.025 | +197 | +197 | +239 | +197 | +173 | 5.14×10¹⁸ |
| 600 | 3×10²⁰ | +0.127 | +114 | +114 | +166 | +114 | +99 | 1.53×10¹⁹ |
| 600 | 10²¹ | +0.357 | +40 | +39 | +183 | +39 | +23 | 4.61×10¹⁹ |
| 900 | 10¹⁷ | −0.573 | +827 | +828 | +673 | +828 | +801 | 5.08×10¹⁵ |
| 900 | 3×10¹⁷ | −0.488 | +733 | +733 | +877 | +733 | +709 | 1.52×10¹⁶ |
| 900 | 10¹⁸ | −0.394 | +629 | +630 | +825 | +630 | +605 | 5.08×10¹⁶ |
| 900 | 3×10¹⁸ | −0.309 | +535 | +535 | +744 | +535 | +511 | 1.52×10¹⁷ |
| 900 | 10¹⁹ | −0.214 | +431 | +432 | +647 | +431 | +407 | 5.08×10¹⁷ |
| 900 | 3×10¹⁹ | −0.125 | +337 | +337 | +558 | +337 | +314 | 1.52×10¹⁸ |
| 900 | 10²⁰ | −0.018 | +235 | +236 | +473 | +235 | +213 | 5.04×10¹⁸ |
| 900 | 3×10²⁰ | +0.108 | +146 | +146 | +427 | +146 | +127 | 1.49×10¹⁹ |
| 900 | 10²¹ | +0.348 | +60 | +59 | +442 | +60 | +35 | 4.45×10¹⁹ |

With four different tenths of the k-points left out of the fit, the mean S at 300 K and 10¹⁹ holes per cm³ is +313.7, +313.7, +313.5 and +312.8.

With electrons, BoltzTraP2's sums give the following, with S in μV/K:

| T (K) | Net doping per cm³ | Fermi level into the band (eV) | S xx | S yy | S zz | Mean S | Mean S in the second model | σ/τ (S/(m s)) |
| --- | --- | --- | --- | --- | --- | --- | --- | --- |
| 300 | 10¹⁷ | −0.081 | −493 | −493 | −433 | −486 | −429 | 1.39×10¹⁶ |
| 300 | 3×10¹⁷ | −0.052 | −399 | −399 | −339 | −392 | −336 | 4.15×10¹⁶ |
| 300 | 10¹⁸ | −0.019 | −298 | −298 | −236 | −291 | −237 | 1.37×10¹⁷ |
| 300 | 3×10¹⁸ | +0.017 | −210 | −210 | −144 | −203 | −157 | 4.02×10¹⁷ |
| 300 | 10¹⁹ | +0.069 | −123 | −123 | −51 | −119 | −87 | 1.26×10¹⁸ |
| 300 | 3×10¹⁹ | +0.154 | −70 | −71 | −4 | −69 | −28 | 3.42×10¹⁸ |
| 300 | 10²⁰ | +0.315 | −32 | −32 | +2 | −31 | −22 | 1.02×10¹⁹ |
| 600 | 10¹⁷ | −0.221 | −587 | −587 | −500 | −582 | −526 | 1.24×10¹⁶ |
| 600 | 3×10¹⁷ | −0.164 | −493 | −493 | −405 | −487 | −432 | 3.70×10¹⁶ |
| 600 | 10¹⁸ | −0.100 | −390 | −390 | −302 | −385 | −330 | 1.23×10¹⁷ |
| 600 | 3×10¹⁸ | −0.039 | −298 | −298 | −208 | −293 | −239 | 3.65×10¹⁷ |
| 600 | 10¹⁹ | +0.039 | −202 | −202 | −109 | −198 | −147 | 1.18×10¹⁸ |
| 600 | 3×10¹⁹ | +0.135 | −129 | −128 | −35 | −126 | −79 | 3.34×10¹⁸ |
| 600 | 10²⁰ | +0.309 | −65 | −64 | −2 | −64 | −37 | 9.98×10¹⁸ |
| 900 | 10¹⁷ | −0.384 | −645 | −645 | −545 | −640 | −582 | 1.15×10¹⁶ |
| 900 | 3×10¹⁷ | −0.299 | −550 | −550 | −450 | −546 | −487 | 3.44×10¹⁶ |
| 900 | 10¹⁸ | −0.204 | −447 | −447 | −347 | −443 | −384 | 1.14×10¹⁷ |
| 900 | 3×10¹⁸ | −0.116 | −354 | −354 | −253 | −350 | −292 | 3.41×10¹⁷ |
| 900 | 10¹⁹ | −0.010 | −255 | −254 | −153 | −251 | −195 | 1.12×10¹⁸ |
| 900 | 3×10¹⁹ | +0.106 | −172 | −172 | −71 | −169 | −117 | 3.21×10¹⁸ |
| 900 | 10²⁰ | +0.294 | −97 | −97 | −30 | −96 | −53 | 9.69×10¹⁸ |

With four different tenths of the k-points left out of the fit, the mean S at 300 K and 10¹⁹ electrons per cm³ is −118.5, −118.5, −118.5 and −118.5.

### Ordering F3-9

#### From the bands alone

The Seebeck coefficient S is the mean entropy that a carrier takes with it, over its charge. It depends on how the time between collisions changes with energy, and not on its size, so with few carriers, all of one kind, the bands nearly settle it. Rigid bands are filled to each doping. Two simple models show how much it hangs on the scattering: one time for all carriers, and a rate in proportion to the density of states, as sound waves give. σ/τ is the conductivity for each second of that one time. A mean S is tr(σS)/tr σ, in which each direction counts by its conductivity, so off-diagonal terms can put it outside the three entries shown. The second model's rate can turn the sign of S, which is that model's doing and no prediction. Where heat excites about as many carriers as the doping gives, electrons and holes cancel in S, which then hangs on the gap and on the ratio of their times.

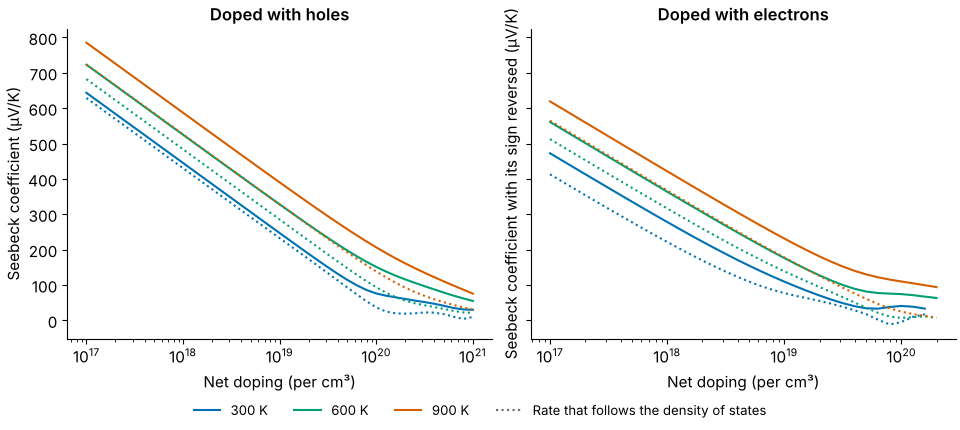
The Seebeck coefficient of ordering F3-9 of NaZn2AsSe (F3) from its bands alone, for grains side by side. Solid lines give every carrier the same time between collisions, and dotted ones a rate of scattering in proportion to the density of states.

With holes, BoltzTraP2's sums give the following, with S in μV/K:

| T (K) | Net doping per cm³ | Fermi level into the band (eV) | S xx | S yy | S zz | Mean S | Mean S in the second model | σ/τ (S/(m s)) |
| --- | --- | --- | --- | --- | --- | --- | --- | --- |
| 300 | 10¹⁷ | −0.139 | +643 | +644 | +823 | +644 | +629 | 5.69×10¹⁵ |
| 300 | 3×10¹⁷ | −0.111 | +548 | +550 | +728 | +549 | +534 | 1.71×10¹⁶ |
| 300 | 10¹⁸ | −0.079 | +444 | +446 | +625 | +445 | +430 | 5.69×10¹⁶ |
| 300 | 3×10¹⁸ | −0.050 | +350 | +351 | +530 | +351 | +336 | 1.71×10¹⁷ |
| 300 | 10¹⁹ | −0.015 | +247 | +247 | +427 | +247 | +233 | 5.67×10¹⁷ |
| 300 | 3×10¹⁹ | +0.025 | +155 | +154 | +329 | +154 | +138 | 1.68×10¹⁸ |
| 300 | 10²⁰ | +0.101 | +76 | +76 | +160 | +76 | +37 | 5.13×10¹⁸ |
| 300 | 3×10²⁰ | +0.217 | +53 | +52 | −31 | +53 | +22 | 1.37×10¹⁹ |
| 300 | 10²¹ | +0.421 | +28 | +32 | +88 | +30 | +10 | 4.01×10¹⁹ |
| 600 | 10¹⁷ | −0.322 | +723 | +723 | +808 | +723 | +682 | 5.28×10¹⁵ |
| 600 | 3×10¹⁷ | −0.265 | +629 | +628 | +714 | +629 | +588 | 1.58×10¹⁶ |
| 600 | 10¹⁸ | −0.203 | +525 | +525 | +611 | +525 | +484 | 5.27×10¹⁶ |
| 600 | 3×10¹⁸ | −0.145 | +431 | +430 | +516 | +431 | +389 | 1.58×10¹⁷ |
| 600 | 10¹⁹ | −0.080 | +328 | +328 | +410 | +328 | +285 | 5.24×10¹⁷ |
| 600 | 3×10¹⁹ | −0.014 | +238 | +237 | +306 | +237 | +191 | 1.55×10¹⁸ |
| 600 | 10²⁰ | +0.078 | +151 | +151 | +176 | +151 | +94 | 4.91×10¹⁸ |
| 600 | 3×10²⁰ | +0.202 | +100 | +98 | +99 | +99 | +44 | 1.36×10¹⁹ |
| 600 | 10²¹ | +0.413 | +54 | +56 | +219 | +55 | +21 | 3.98×10¹⁹ |
| 900 | 10¹⁷ | −0.528 | +786 | +785 | +693 | +785 | +723 | 4.90×10¹⁵ |
| 900 | 3×10¹⁷ | −0.442 | +691 | +690 | +807 | +691 | +630 | 1.47×10¹⁶ |
| 900 | 10¹⁸ | −0.349 | +588 | +587 | +728 | +587 | +526 | 4.90×10¹⁶ |
| 900 | 3×10¹⁸ | −0.263 | +493 | +493 | +636 | +493 | +432 | 1.47×10¹⁷ |
| 900 | 10¹⁹ | −0.167 | +391 | +390 | +533 | +390 | +328 | 4.88×10¹⁷ |
| 900 | 3×10¹⁹ | −0.075 | +299 | +298 | +440 | +299 | +235 | 1.45×10¹⁸ |
| 900 | 10²⁰ | +0.040 | +207 | +206 | +349 | +206 | +138 | 4.67×10¹⁸ |
| 900 | 3×10²⁰ | +0.177 | +138 | +137 | +337 | +138 | +72 | 1.32×10¹⁹ |
| 900 | 10²¹ | +0.398 | +75 | +76 | +347 | +76 | +30 | 3.83×10¹⁹ |

With four different tenths of the k-points left out of the fit, the mean S at 300 K and 10¹⁹ holes per cm³ is +247.1, +247.1, +240.9 and +246.9.

With electrons, BoltzTraP2's sums give the following, with S in μV/K:

| T (K) | Net doping per cm³ | Fermi level into the band (eV) | S xx | S yy | S zz | Mean S | Mean S in the second model | σ/τ (S/(m s)) |
| --- | --- | --- | --- | --- | --- | --- | --- | --- |
| 300 | 10¹⁷ | −0.078 | −480 | −480 | −437 | −473 | −413 | 1.44×10¹⁶ |
| 300 | 3×10¹⁷ | −0.048 | −386 | −386 | −343 | −379 | −320 | 4.30×10¹⁶ |
| 300 | 10¹⁸ | −0.014 | −286 | −286 | −241 | −278 | −222 | 1.42×10¹⁷ |
| 300 | 3×10¹⁸ | +0.022 | −200 | −200 | −149 | −192 | −141 | 4.14×10¹⁷ |
| 300 | 10¹⁹ | +0.077 | −117 | −117 | −54 | −110 | −77 | 1.27×10¹⁸ |
| 300 | 3×10¹⁹ | +0.166 | −54 | −54 | +4 | −51 | −40 | 3.27×10¹⁸ |
| 300 | 10²⁰ | +0.367 | −41 | −41 | −18 | −41 | +5 | 9.02×10¹⁸ |
| 600 | 10¹⁷ | −0.214 | −569 | −570 | −498 | −561 | −513 | 1.25×10¹⁶ |
| 600 | 3×10¹⁷ | −0.157 | −475 | −475 | −403 | −467 | −418 | 3.73×10¹⁶ |
| 600 | 10¹⁸ | −0.092 | −372 | −372 | −300 | −364 | −317 | 1.24×10¹⁷ |
| 600 | 3×10¹⁸ | −0.030 | −280 | −280 | −205 | −272 | −227 | 3.66×10¹⁷ |
| 600 | 10¹⁹ | +0.050 | −183 | −183 | −104 | −176 | −139 | 1.16×10¹⁸ |
| 600 | 3×10¹⁹ | +0.156 | −107 | −107 | −24 | −103 | −69 | 3.14×10¹⁸ |
| 600 | 10²⁰ | +0.351 | −76 | −75 | −17 | −74 | −7 | 9.01×10¹⁸ |
| 900 | 10¹⁷ | −0.372 | −627 | −627 | −537 | −619 | −565 | 1.12×10¹⁶ |
| 900 | 3×10¹⁷ | −0.286 | −532 | −532 | −443 | −525 | −470 | 3.37×10¹⁶ |
| 900 | 10¹⁸ | −0.192 | −429 | −429 | −339 | −422 | −367 | 1.12×10¹⁷ |
| 900 | 3×10¹⁸ | −0.102 | −336 | −336 | −245 | −329 | −275 | 3.32×10¹⁷ |
| 900 | 10¹⁹ | +0.005 | −238 | −238 | −143 | −232 | −178 | 1.07×10¹⁸ |
| 900 | 3×10¹⁹ | +0.129 | −160 | −160 | −60 | −155 | −96 | 3.00×10¹⁸ |
| 900 | 10²⁰ | +0.324 | −112 | −112 | −26 | −110 | −25 | 8.81×10¹⁸ |

With four different tenths of the k-points left out of the fit, the mean S at 300 K and 10¹⁹ electrons per cm³ is −109.3, −109.6, −109.7 and −109.7.

#### Limits

The error bar on a Seebeck coefficient from the bands alone is its largest change when a tenth of the k-points is left out of the fit. That covers the sampling alone, and not the functional or the model. Along [0 0 1] the holes' mass is over 3, so their motion that way would be by hopping, and band transport's values along it aren't to be believed. Spin–orbit coupling is left out of F3-1, F3-43 and F3-9, though heavy elements make up much of a band edge in the run that relaxed the cell, so that side's mass is uncertain. No power factor of F3-1 is given. It would need the elastic constants of this cell from DFT. The bands are taken as rigid, and as they are at 0 K. Whether the crystal can be doped so far, or survives these temperatures, isn't decided here.

## The gap against temperature of NaZn2AsSe in polymorph F3

Structure: F3-1 (Cm), 60 atoms, which stands for 18% of the polymorph's weight at 300 K; these results are for that ordering alone

Atoms move even at 0 K, and that moves the band edges. The shift is found here by freezing the motion. In a supercell every phonon is given its root mean square amplitude at a temperature, with a random sign, and DFT gives the levels of that one arrangement. Each pattern of signs is calculated forward and reversed, which cancels every term that is odd in the displacements, and several patterns show how much is left of the cross terms between modes. The same signs serve at every temperature. Freezing the atoms is sound between levels that lie far more than a phonon's energy apart, and is rough for closer ones.

The levels are from VASP with r²SCAN+rVV10 at a cutoff of 500 eV. The density is summed at the one wave vector (¼, ¼, ¼) of the supercell, which can split degenerate levels a little, and the wave vectors of the band edges are added with no weight. The weighted point alone sets the Fermi level, so the occupations that VASP prints at the others mean nothing, and the edges are found by counting bands. Only differences from the same supercell at rest are used. A single edge's shift is measured from the cell's mean electrostatic potential, and only the gap's is free of that reference.

### The supercells and their phonons

A displaced supercell samples only the phonons whose waves fit it, so it should be wide in every direction. Among the multiples of the cell of its size, the roundest was taken. There is no smaller one to check it against.

| Supercell | Atoms | Rows, in the cell's vectors | Lengths (Å) | Volume (Å³) |
| --- | --- | --- | --- | --- |
| Main | 60 | 1 0 0; 1 1 0; 0 0 1 | 7.08, 7.08, 29.14 | 1265 |

The phonons come from PET-MAD, a potential learned from r²SCAN, which is the one meant here unless another is named, by displacements of 0.02 Å at DFT's lattice. Its atoms were first relaxed, and moved by at most 0.061 Å. The modes are then laid on DFT's own positions. All of that took 65 s of wall time on 16 virtual x86-64 CPUs, loading included. The main supercell has 177 modes besides the translations, all real. Their frequencies in THz are:

```
0.67 0.68 0.70 0.70 1.10 1.10 1.10 1.18 1.19 1.19 1.39 1.40 1.57 1.57 1.72 1.73
1.73 1.74 1.74 1.89 1.89 1.90 2.06 2.15 2.15 2.28 2.28 2.31 2.31 2.32 2.32 2.33
2.33 2.33 2.43 2.47 2.47 2.54 2.54 2.59 2.59 2.62 2.62 2.69 2.69 2.70 2.70 2.77
2.77 2.97 2.97 3.01 3.01 3.03 3.03 3.10 3.10 3.26 3.26 3.35 3.35 3.73 3.75 3.94
3.95 3.98 4.00 4.02 4.02 4.09 4.10 4.10 4.15 4.15 4.17 4.17 4.29 4.29 4.29 4.30
4.34 4.34 4.36 4.36 4.39 4.39 4.45 4.48 4.48 4.48 4.53 4.57 4.58 4.61 4.68 4.71
4.72 4.72 4.72 4.72 4.75 4.79 4.81 4.81 4.82 4.82 4.82 4.93 4.93 4.94 4.94 4.99
4.99 5.03 5.03 5.06 5.06 5.09 5.09 5.14 5.19 5.19 5.20 5.20 5.30 5.30 5.36 5.36
5.37 5.37 5.42 5.42 5.46 5.46 5.55 5.55 5.65 5.65 5.70 5.88 6.08 6.24 6.24 6.34
6.34 6.44 6.44 6.46 6.46 6.61 6.70 6.70 6.72 6.72 6.76 6.76 6.79 6.79 6.88 6.89
6.97 7.71 7.72 8.00 8.00 8.06 8.09 8.35 8.35 8.44 8.45 8.47 8.48 8.73 8.73 8.76
8.76
```

A mode of angular frequency ω has the mean square amplitude σ² = (ħ/2ω) coth(ħω/2kT), in coordinates weighted by the square root of the mass. Summed over the modes, that gives each element's root mean square displacement along one axis, in pm:

| T (K) | Na | Zn | As | Se |
| --- | --- | --- | --- | --- |
| 0 | 7.3 | 5.1 | 4.4 | 4.5 |
| 75 | 8.6 | 7.2 | 6.2 | 6.2 |
| 150 | 10.8 | 9.7 | 8.2 | 8.3 |
| 300 | 14.7 | 13.5 | 11.4 | 11.6 |
| 600 | 20.6 | 19.0 | 16.0 | 16.3 |

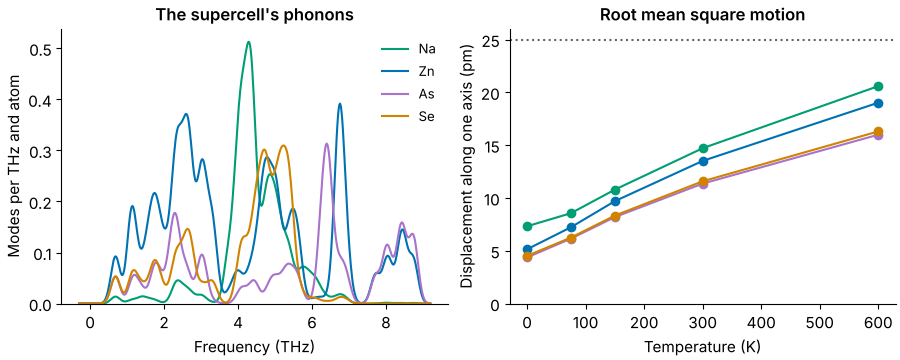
The phonons from which the supercell of 60 atoms is displaced, divided among the elements by their shares of each mode's kinetic energy (left), and each element's harmonic motion (right). Temperatures at which any element passes the dotted line aren't used.

Harmonic motion is taken as a guide only up to 25 pm, and the supercells are displaced as at 0, 300 and 600 K.

### The main supercell, of 60 atoms

At rest its 624 electrons fill 312 bands. VASP's settings, its cycles and its levels round the gap were:

```
ENCUT = 500
EDIFF = 1.8e-05
NBANDS = 366
ISMEAR = 0
SIGMA = 0.02
METAGGA = R2SCAN
LUSE_VDW = True
BPARAM = 11.95
CPARAM = 0.0093
ISYM = -1
```

```
       N       E                     dE             d eps       ncg     rms          rms(c)
DAV:   1    -0.627629604011E+03   -0.62763E+03   -0.15649E+01  2145   0.208E+01    0.426E+00
DAV:   2    -0.627133551279E+03    0.49605E+00   -0.29594E+00  2055   0.196E+01    0.176E+00
DAV:   3    -0.627116677044E+03    0.16874E-01   -0.82274E-01  2190   0.112E+01    0.705E-01
DAV:   4    -0.627116602800E+03    0.74243E-04   -0.19169E-01  2265   0.553E+00    0.295E-01
DAV:   5    -0.627116766286E+03   -0.16349E-03   -0.38753E-02  2190   0.168E+00    0.163E-01
DAV:   6    -0.627116592381E+03    0.17390E-03   -0.11764E-02  2070   0.117E+00    0.102E-01
DAV:   7    -0.627115858949E+03    0.73343E-03   -0.21262E-03  1890   0.593E-01    0.464E-02
DAV:   8    -0.627115376379E+03    0.48257E-03   -0.70257E-04  2085   0.208E-01    0.185E-02
DAV:   9    -0.627115286454E+03    0.89925E-04   -0.19084E-04  1635   0.174E-01    0.982E-03
DAV:  10    -0.627115236097E+03    0.50357E-04   -0.39780E-05  1260   0.741E-02    0.444E-03
DAV:  11    -0.627115209313E+03    0.26784E-04   -0.11577E-05   975   0.316E-02    0.218E-03
DAV:  12    -0.627115199782E+03    0.95307E-05   -0.59200E-06   975   0.250E-02
   1 F= -.62711520E+03 E0= -.62711520E+03  d E =-.241835E-35
```

```
 k-point     2 :       0.0000    0.0000    0.0000
  band No.  band energies     occupation
    307       2.7726      1.96203
    308       2.7932      1.46586
    309       2.9397      0.00000
    310       2.9562      0.00000
    311       3.0322      0.00000
    312       3.0533      0.00000
    313       3.8398      0.00000
    314       4.2009      0.00000
    315       4.3194      0.00000
    316       4.6431      0.00000
    317       4.6603      0.00000
    318       4.8476      0.00000
```

In the supercell's zone the valence edge lies at Γ, and the conduction edge at Γ. The gap at rest is 3.8398 − 3.0533 = 0.7865 eV, the energy is −627.1152 eV, and the root mean square force 0.098 eV/Å.

Vibrations mix levels that are closer than a phonon's energy, which here reaches 36 meV. So each edge is followed as the mean of a group of levels, cut off at the widest spacing that starts within 36 meV of the edge and ends beyond 35 meV. That is the mean of 2 levels within 0.021 eV for the valence edge, at 3.0427 eV, and one level for the conduction edge, at 3.8398 eV. Their separation at rest is 0.7971 eV, and its change is taken as the gap's shift.

#### Main supercell at 0 K

Pattern 1, forward: 12 cycles, energy −626.2618 eV, root mean square force 0.328 eV/Å.

```
 k-point     2 :       0.0000    0.0000    0.0000
  band No.  band energies     occupation
    307       2.7432      2.00000
    308       2.8014      1.48158
    309       2.8557      0.00142
    310       2.9205      0.00000
    311       3.0573      0.00000
    312       3.1835      0.00000
    313       3.8019      0.00000
    314       4.2177      0.00000
    315       4.3561      0.00000
    316       4.6065      0.00000
    317       4.6798      0.00000
    318       4.7801      0.00000
```

Pattern 1, reversed: 12 cycles, energy −626.3662 eV, root mean square force 0.283 eV/Å.

```
 k-point     2 :       0.0000    0.0000    0.0000
  band No.  band energies     occupation
    307       2.7232      2.00000
    308       2.7823      1.97405
    309       2.9263      0.00000
    310       3.0335      0.00000
    311       3.0419      0.00000
    312       3.1768      0.00000
    313       3.8511      0.00000
    314       4.1602      0.00000
    315       4.2940      0.00000
    316       4.6123      0.00000
    317       4.6873      0.00000
    318       4.7985      0.00000
```

Pattern 2, forward: 12 cycles, energy −626.2487 eV, root mean square force 0.324 eV/Å.

```
 k-point     2 :       0.0000    0.0000    0.0000
  band No.  band energies     occupation
    307       2.8009      2.00000
    308       2.8614      1.99802
    309       2.9751      0.00000
    310       3.0019      0.00000
    311       3.0559      0.00000
    312       3.1692      0.00000
    313       3.8608      0.00000
    314       4.2685      0.00000
    315       4.3463      0.00000
    316       4.5301      0.00000
    317       4.5488      0.00000
    318       4.8126      0.00000
```

Pattern 2, reversed: 12 cycles, energy −626.3775 eV, root mean square force 0.272 eV/Å.

```
 k-point     2 :       0.0000    0.0000    0.0000
  band No.  band energies     occupation
    307       2.7597      0.00000
    308       2.8438      0.00000
    309       2.8821      0.00000
    310       2.9333      0.00000
    311       3.0132      0.00000
    312       3.0964      0.00000
    313       3.7295      0.00000
    314       4.1377      0.00000
    315       4.3395      0.00000
    316       4.6703      0.00000
    317       4.7335      0.00000
    318       4.7783      0.00000
```

Pattern 3, forward: 12 cycles, energy −626.3383 eV, root mean square force 0.291 eV/Å.

```
 k-point     2 :       0.0000    0.0000    0.0000
  band No.  band energies     occupation
    307       2.8442      2.00000
    308       2.8746      1.99858
    309       2.9774      0.00005
    310       3.0100      0.00000
    311       3.0893      0.00000
    312       3.2370      0.00000
    313       3.8095      0.00000
    314       4.2322      0.00000
    315       4.2608      0.00000
    316       4.5056      0.00000
    317       4.6092      0.00000
    318       4.7520      0.00000
```

Pattern 3, reversed: 12 cycles, energy −626.2738 eV, root mean square force 0.301 eV/Å.

```
 k-point     2 :       0.0000    0.0000    0.0000
  band No.  band energies     occupation
    307       2.7200      0.00000
    308       2.8709      0.00000
    309       2.8789      0.00000
    310       2.9030      0.00000
    311       3.0123      0.00000
    312       3.0249      0.00000
    313       3.7982      0.00000
    314       4.1581      0.00000
    315       4.3953      0.00000
    316       4.6354      0.00000
    317       4.7635      0.00000
    318       4.8068      0.00000
```

| Pattern | Separation, forward (eV) | Reversed (eV) | Their mean (eV) | Less that at rest (meV) | Valence edge's shift (meV) | Conduction edge's shift (meV) |
| --- | --- | --- | --- | --- | --- | --- |
| 1 | 0.6815 | 0.7418 | 0.7116 | −85.4 | +72.1 | −13.3 |
| 2 | 0.7483 | 0.6747 | 0.7115 | −85.6 | +40.9 | −44.7 |
| 3 | 0.6463 | 0.7796 | 0.7130 | −84.1 | +48.1 | −36.0 |

The mean shift of the gap is −85.0 meV, with a standard error of 0.5 meV over the 3 patterns.

#### Main supercell at 300 K

Pattern 1, forward: 12 cycles, energy −624.6509 eV, root mean square force 0.483 eV/Å.

```
 k-point     2 :       0.0000    0.0000    0.0000
  band No.  band energies     occupation
    307       2.7633      2.00000
    308       2.7665      2.00000
    309       2.8699      0.44279
    310       2.9733      0.00000
    311       3.0614      0.00000
    312       3.2290      0.00000
    313       3.7655      0.00000
    314       4.2361      0.00000
    315       4.3641      0.00000
    316       4.5679      0.00000
    317       4.6777      0.00000
    318       4.7485      0.00000
```

Pattern 1, reversed: 12 cycles, energy −624.7860 eV, root mean square force 0.424 eV/Å.

```
 k-point     2 :       0.0000    0.0000    0.0000
  band No.  band energies     occupation
    307       2.6803      2.00000
    308       2.8203      1.87100
    309       2.9686      0.00000
    310       3.0648      0.00000
    311       3.1411      0.00000
    312       3.2460      0.00000
    313       3.8233      0.00000
    314       4.1552      0.00000
    315       4.2829      0.00000
    316       4.5447      0.00000
    317       4.6668      0.00000
    318       4.6912      0.00000
```

Pattern 2, forward: 12 cycles, energy −624.6259 eV, root mean square force 0.452 eV/Å.

```
 k-point     2 :       0.0000    0.0000    0.0000
  band No.  band energies     occupation
    307       2.7793      2.00000
    308       2.9150      2.00000
    309       3.0503      1.91667
    310       3.1206      0.00119
    311       3.1463      0.00000
    312       3.3054      0.00000
    313       3.8144      0.00000
    314       4.2688      0.00000
    315       4.3934      0.00000
    316       4.4299      0.00000
    317       4.4772      0.00000
    318       4.6986      0.00000
```

Pattern 2, reversed: 12 cycles, energy −624.8011 eV, root mean square force 0.420 eV/Å.

```
 k-point     2 :       0.0000    0.0000    0.0000
  band No.  band energies     occupation
    307       2.7962      0.00000
    308       2.8111      0.00000
    309       2.8742      0.00000
    310       2.9911      0.00000
    311       3.0370      0.00000
    312       3.1312      0.00000
    313       3.6608      0.00000
    314       4.1056      0.00000
    315       4.3340      0.00000
    316       4.5655      0.00000
    317       4.6778      0.00000
    318       4.8281      0.00000
```

Pattern 3, forward: 12 cycles, energy −624.7418 eV, root mean square force 0.434 eV/Å.

```
 k-point     2 :       0.0000    0.0000    0.0000
  band No.  band energies     occupation
    307       2.7859      2.00000
    308       2.9847      2.00000
    309       2.9883      2.00000
    310       3.1127      0.00306
    311       3.2005      0.00000
    312       3.4242      0.00000
    313       3.7232      0.00000
    314       4.1808      0.00000
    315       4.3237      0.00000
    316       4.3923      0.00000
    317       4.5503      0.00000
    318       4.6055      0.00000
```

Pattern 3, reversed: 12 cycles, energy −624.5584 eV, root mean square force 0.456 eV/Å.

```
 k-point     2 :       0.0000    0.0000    0.0000
  band No.  band energies     occupation
    307       2.7610      0.00000
    308       2.8389      0.00000
    309       2.8410      0.00000
    310       2.9793      0.00000
    311       3.0208      0.00000
    312       3.0292      0.00000
    313       3.7462      0.00000
    314       4.1384      0.00000
    315       4.4238      0.00000
    316       4.5653      0.00000
    317       4.7074      0.00000
    318       4.8270      0.00000
```

| Pattern | Separation, forward (eV) | Reversed (eV) | Their mean (eV) | Less that at rest (meV) | Valence edge's shift (meV) | Conduction edge's shift (meV) |
| --- | --- | --- | --- | --- | --- | --- |
| 1 | 0.6203 | 0.6298 | 0.6250 | −172.0 | +126.6 | −45.4 |
| 2 | 0.5885 | 0.5767 | 0.5826 | −214.4 | +112.2 | −102.2 |
| 3 | 0.4108 | 0.7212 | 0.5660 | −231.0 | +125.9 | −105.1 |

The mean shift of the gap is −205.8 meV, with a standard error of 17.6 meV over the 3 patterns.

#### Main supercell at 600 K

Pattern 1, forward: 12 cycles, energy −622.2717 eV, root mean square force 0.692 eV/Å.

```
 k-point     2 :       0.0000    0.0000    0.0000
  band No.  band energies     occupation
    307       2.6882      2.00000
    308       2.7876      2.00000
    309       2.9295      0.01016
    310       3.0153      0.00000
    311       3.1195      0.00000
    312       3.2982      0.00000
    313       3.7091      0.00000
    314       4.2096      0.00000
    315       4.3758      0.00000
    316       4.5363      0.00000
    317       4.6018      0.00000
    318       4.7468      0.00000
```

Pattern 1, reversed: 12 cycles, energy −622.4548 eV, root mean square force 0.610 eV/Å.

```
 k-point     2 :       0.0000    0.0000    0.0000
  band No.  band energies     occupation
    307       2.6680      2.00000
    308       2.8404      0.40342
    309       2.9790      0.00000
    310       3.0930      0.00000
    311       3.1994      0.00000
    312       3.3373      0.00000
    313       3.7950      0.00000
    314       4.1449      0.00000
    315       4.2742      0.00000
    316       4.5044      0.00000
    317       4.5848      0.00000
    318       4.6834      0.00000
```

Pattern 2, forward: 12 cycles, energy −622.2116 eV, root mean square force 0.633 eV/Å.

```
 k-point     2 :       0.0000    0.0000    0.0000
  band No.  band energies     occupation
    307       2.7139      2.00000
    308       2.9946      2.00000
    309       3.0590      2.00000
    310       3.2066      0.00000
    311       3.2739      0.00000
    312       3.4113      0.00000
    313       3.7499      0.00000
    314       4.2333      0.00000
    315       4.3187      0.00000
    316       4.3634      0.00000
    317       4.5017      0.00000
    318       4.5942      0.00000
```

Pattern 2, reversed: 12 cycles, energy −622.4749 eV, root mean square force 0.608 eV/Å.

```
 k-point     2 :       0.0000    0.0000    0.0000
  band No.  band energies     occupation
    307       2.7642      0.00000
    308       2.8378      0.00000
    309       2.8483      0.00000
    310       3.0453      0.00000
    311       3.1015      0.00000
    312       3.1923      0.00000
    313       3.5855      0.00000
    314       4.0727      0.00000
    315       4.3212      0.00000
    316       4.4766      0.00000
    317       4.6185      0.00000
    318       4.8312      0.00000
```

Pattern 3, forward: 12 cycles, energy −622.3282 eV, root mean square force 0.637 eV/Å.

```
 k-point     2 :       0.0000    0.0000    0.0000
  band No.  band energies     occupation
    307       2.7222      2.00000
    308       2.9767      2.00000
    309       3.0852      2.00000
    310       3.2204      1.99997
    311       3.3074      0.04681
    312       3.5886      0.00000
    313       3.6061      0.00000
    314       4.1420      0.00000
    315       4.2661      0.00000
    316       4.3837      0.00000
    317       4.4773      0.00000
    318       4.5129      0.00000
```

Pattern 3, reversed: 12 cycles, energy −621.9194 eV, root mean square force 0.693 eV/Å.

```
 k-point     2 :       0.0000    0.0000    0.0000
  band No.  band energies     occupation
    307       2.7777      1.92656
    308       2.8001      1.16628
    309       2.8338      0.02997
    310       3.0207      0.00000
    311       3.0586      0.00000
    312       3.0768      0.00000
    313       3.6881      0.00000
    314       4.1085      0.00000
    315       4.4328      0.00000
    316       4.4889      0.00000
    317       4.5987      0.00000
    318       4.7553      0.00000
```

| Pattern | Separation, forward (eV) | Reversed (eV) | Their mean (eV) | Less that at rest (meV) | Valence edge's shift (meV) | Conduction edge's shift (meV) |
| --- | --- | --- | --- | --- | --- | --- |
| 1 | 0.5002 | 0.5267 | 0.5134 | −283.6 | +195.9 | −87.8 |
| 2 | 0.4073 | 0.4386 | 0.4229 | −374.1 | +202.0 | −172.1 |
| 3 | 0.1581 | 0.6204 | 0.3892 | −407.8 | +215.1 | −192.7 |

The mean shift of the gap is −355.2 meV, with a standard error of 37.1 meV over the 3 patterns.

### Wider groups of levels

Displacements also make the edge's levels repel those a little further out. That narrows the gap in the real crystal too, but a supercell holds only a few of those levels, and one that happens to lie close can push far too hard. In a flat band the outermost level is also just that of the site which the displacements favour most. The mean of a wider group, cut off at the widest spacing between 0.15 and 0.35 eV from the edge, has none of these effects among its own levels, real or not, though it keeps those with deeper ones, and may take in other bands that move differently. Its difference from the edge's own shift is counted as an error. In the main supercell the wide groups have 4 and 1 of the valence and conduction levels, whose means lie 0.8445 eV apart at rest.

| Supercell | T (K) | Pattern | Separation, forward (eV) | Reversed (eV) | Their mean less that at rest (meV) |
| --- | --- | --- | --- | --- | --- |
| Main | 0 | 1 | 0.7976 | 0.8065 | −42.4 |
| Main | 0 | 2 | 0.8103 | 0.7483 | −65.2 |
| Main | 0 | 3 | 0.7311 | 0.8434 | −57.2 |
| Main | 300 | 1 | 0.7321 | 0.7182 | −119.3 |
| Main | 300 | 2 | 0.6587 | 0.6524 | −188.9 |
| Main | 300 | 3 | 0.5418 | 0.7786 | −184.3 |
| Main | 600 | 1 | 0.6185 | 0.6428 | −213.8 |
| Main | 600 | 2 | 0.5122 | 0.5387 | −319.0 |
| Main | 600 | 3 | 0.3057 | 0.6906 | −346.3 |

### The amplitudes against DFT's forces

The displaced supercells also test the amplitudes. DFT's forces F do the work W = −F·u against the displacements u, which for harmonic motion is twice the energy E above rest. So 2E − W/2 is the quadratic part of DFT's energy, which should equal the potential's harmonic energy, and W/2 − E is the quartic part.

| T (K) | Pattern | Potential's harmonic energy (eV) | E, mean of the pair (eV) | W, mean of the pair (eV) | Quadratic part (eV) | Quartic part (eV) |
| --- | --- | --- | --- | --- | --- | --- |
| 0 | 1 | 0.807 | 0.801 | 1.621 | 0.792 | 0.009 |
| 0 | 2 | 0.807 | 0.802 | 1.616 | 0.796 | 0.006 |
| 0 | 3 | 0.807 | 0.809 | 1.646 | 0.795 | 0.014 |
| 300 | 1 | 2.401 | 2.397 | 4.930 | 2.328 | 0.068 |
| 300 | 2 | 2.401 | 2.402 | 4.979 | 2.314 | 0.088 |
| 300 | 3 | 2.401 | 2.465 | 5.190 | 2.335 | 0.130 |
| 600 | 1 | 4.633 | 4.752 | 10.078 | 4.465 | 0.287 |
| 600 | 2 | 4.633 | 4.772 | 10.139 | 4.475 | 0.297 |
| 600 | 3 | 4.633 | 4.991 | 11.011 | 4.477 | 0.514 |

The mean work over twice the potential's mean harmonic energy is r = 1.008 at 0 K, r = 1.048 at 300 K and r = 1.123 at 600 K. A ratio above 1, from either part, means that DFT's own amplitudes would be smaller. Their squares, and with them the shift, go as 1/√r at 0 K and nearer to 1/r when warm.

### Polar waves longer than the supercell

A periodic supercell holds no wave longer than itself, and so misses the long-range field of those longitudinal optical phonons, which binds a free electron and a free hole. That part is added by Fröhlich's model, to lowest order, over a sphere of wave vectors with the volume of the supercell's zone. Its radius is q = (6π²/1265)^(1/3) = 0.3604 Å⁻¹. A phonon of energy ħω and strength s moves an edge of mass m into the gap by s (e²k/π) [(n + 1) arctan(q/k) + (n/2) ln|(q − k)/(q + k)|], where k = √(2mω/ħ), n is its Bose occupation and e² = 14.400 eV Å. The second term, for absorption, works against the first, so this part need not grow on warming. Its singularity at q = k is rounded off over a tenth of k.

The phonons and strengths are the poles of the inverse of the direction-averaged permittivity, from this structure's Born charges, modes at Γ and electronic permittivity, ε∞ = 7.416. Those three are taken from the calculation of the permittivity and Born charges, by perturbation theory and finite displacements. The strengths add up to 0.0577, which is 1/ε∞ less the inverse of the static permittivity. The bands' curvatures are second differences of VASP's r²SCAN levels in the relaxed structure, at each edge and 0.05 Å⁻¹ to either side of it:

| Inverse mass (1/mₑ) | Along x | Along y | Along z |
| --- | --- | --- | --- |
| Holes | 6.116 | 6.110 | 0.005 |
| Electrons | 6.751 | 6.751 | 4.116 |

The masses are the inverses of these, and are capped at 50 electron masses. An inverse mass under 0.1 means that the level moves by under 1 meV over that step, or the wrong way, so it shows little more than that the band is flat there. The formula is averaged over 400 directions d, along each of which the inverse mass is the sum of d²/m over x, y and z.

| Phonon (meV) | Strength s | Hole at 0 K (meV) | Electron at 0 K (meV) | Hole at 300 K (meV) | Electron at 300 K (meV) | Hole at 600 K (meV) | Electron at 600 K (meV) |
| --- | --- | --- | --- | --- | --- | --- | --- |
| 6.93 | 0.0002 | 0.0 | 0.0 | 0.1 | 0.1 | 0.3 | 0.2 |
| 8.18 | 0.0029 | 0.6 | 0.4 | 1.9 | 1.4 | 3.5 | 2.6 |
| 9.14 | 0.0008 | 0.2 | 0.1 | 0.5 | 0.4 | 0.9 | 0.6 |
| 10.06 | 0.0003 | 0.1 | 0.0 | 0.2 | 0.1 | 0.3 | 0.2 |
| 15.10 | 0.0001 | 0.0 | 0.0 | 0.1 | 0.0 | 0.1 | 0.1 |
| 17.21 | 0.0002 | 0.1 | 0.0 | 0.1 | 0.1 | 0.2 | 0.1 |
| 18.39 | 0.0001 | 0.0 | 0.0 | 0.1 | 0.1 | 0.1 | 0.1 |
| 18.65 | 0.0004 | 0.1 | 0.1 | 0.2 | 0.1 | 0.3 | 0.2 |
| 20.22 | 0.0036 | 1.0 | 0.8 | 1.8 | 1.3 | 2.9 | 2.2 |
| 23.77 | 0.0292 | 8.9 | 6.5 | 13.9 | 10.5 | 21.8 | 17.0 |
| 25.58 | 0.0005 | 0.1 | 0.1 | 0.2 | 0.2 | 0.3 | 0.3 |
| 27.22 | 0.0019 | 0.6 | 0.4 | 0.9 | 0.7 | 1.3 | 1.0 |
| 29.24 | 0.0002 | 0.1 | 0.1 | 0.1 | 0.1 | 0.2 | 0.1 |
| 32.28 | 0.0019 | 0.7 | 0.5 | 0.9 | 0.7 | 1.3 | 1.0 |
| 33.80 | 0.0017 | 0.6 | 0.4 | 0.8 | 0.6 | 1.1 | 0.9 |
| 36.06 | 0.0136 | 5.0 | 3.7 | 6.3 | 4.8 | 9.0 | 7.1 |
| Sum | 0.0577 | 18.1 | 13.2 | 28.0 | 21.2 | 43.6 | 33.8 |

Both edges move into the gap, so its shift is minus their sum. A band isn't parabolic over the whole sphere, so the sum is repeated with every mass halved and doubled, and the larger change is its error bar.

| T (K) | Shift of the gap (meV) | With the masses halved | Doubled | Error bar |
| --- | --- | --- | --- | --- |
| 0 | −31.3 | −22.8 | −42.5 | 11.2 |
| 300 | −49.2 | −36.4 | −65.6 | 16.3 |
| 600 | −77.4 | −57.7 | −101.8 | 24.4 |

Fröhlich's coupling constant, the sum of s e²k/2ħω averaged over directions, is 0.85 for holes and 0.57 for electrons with these masses. The carriers' calculation uses its own bands' thermally averaged masses and one effective phonon, so its constants differ.

### Thermal expansion

The gap's change with volume hasn't been calculated, so the shifts are at a fixed lattice.

### Error bars and the sum

The sampling error is the standard error over the patterns. The error from the choice of levels is the difference from the wide groups' mean shifts, of −54.9 meV at 0 K, −164.1 meV at 300 K and −293.0 meV at 600 K. The error from the amplitudes is the shift times |1/√r − 1| at 0 K, and times |1/r − 1| above.

| T (K) | Sampling (meV) | Choice of levels (meV) | Supercell's size, by the wider groups (meV) | Amplitudes (meV) | In quadrature (meV) | DFT's restoring work over the harmonic one |
| --- | --- | --- | --- | --- | --- | --- |
| 0 | 0.5 | 30.1 | not tested | 0.3 | 30.1 | 1.01 |
| 300 | 17.6 | 41.7 | not tested | 9.5 | 46.2 | 1.05 |
| 600 | 37.1 | 62.1 | not tested | 39.0 | 82.2 | 1.12 |

The parts add up as follows, and their bars in quadrature.

| T (K) | In the supercell (meV) | By longer polar waves (meV) | In all (meV) |
| --- | --- | --- | --- |
| 0 | −85 ± 30 | −31 ± 11 | −116 ± 32 |
| 300 | −206 ± 46 | −49 ± 16 | −255 ± 49 |
| 600 | −355 ± 82 | −77 ± 24 | −432 ± 86 |

Between 300 and 600 K the slope is (−432 − (−255))/300 = −0.590 meV/K. The patterns' own slopes in the supercell are −0.372, −0.532 and −0.589 meV/K, with a standard error of 0.065. The errors from the levels, the size and the amplitudes change between those temperatures by 0.068, 0.000 and 0.098 meV/K, and all four in quadrature give ±0.136 meV/K.

If one phonon of energy E did it all, the supercell's shift would be A coth(E/2kT). A least-squares fit to the three temperatures gives A = −88.5 meV and E = 25.8 meV, and misses by at most 14.1 meV. Fitted one at a time, the patterns give 33.1, 24.6 and 22.1 meV, a standard error of 3.3. Fitted in the same way, the wider groups of levels give 20.0. The supercell's mean phonon has 18.2 meV.

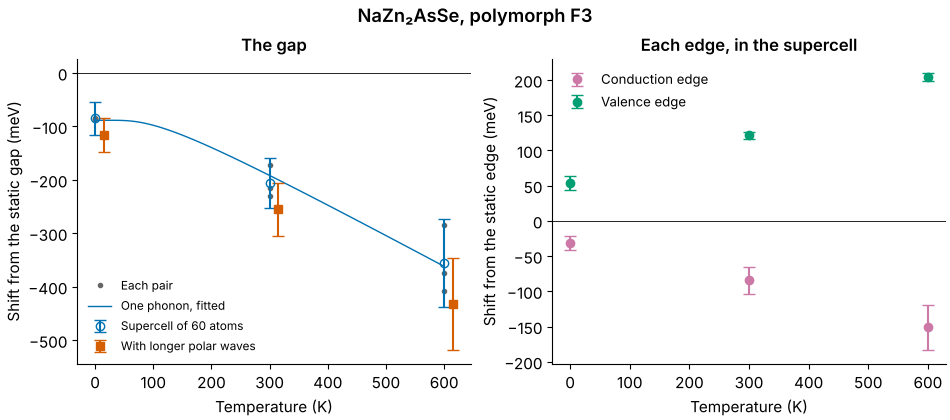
The gap's shift from its value with the atoms at rest, with its error bars (left), and each edge's shift in the main supercell, with its standard error (right). Points of one temperature are set a little apart.

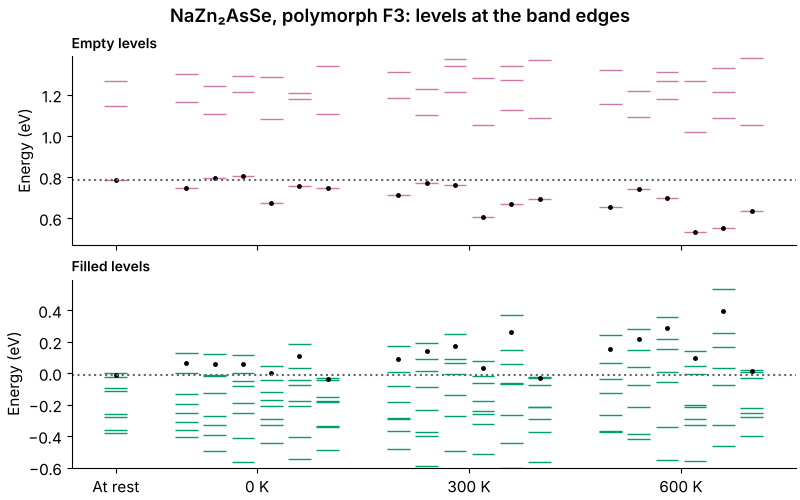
The levels at each band edge's wave vector in the main supercell, at rest and in each displaced arrangement that is used, measured from the highest filled level at rest. Black dots are the means that stand for the edges, and the dotted lines are those at rest.

### Limits

No bar covers the functional's error in the coupling. Self-trapping and spin–orbit coupling are left out. Each edge is followed at one wave vector, and another may pass it.

The highest filled and the lowest empty level come within 0.15 eV of each other in 1 of 6 arrangements at 600 K. The least gap among them is 0.02 eV. So that row is beyond what frozen displacements can describe well.

The longer polar waves' part is for a free electron and a free hole, and would be smaller for a bound pair. Its bar is from halving and doubling the masses.

Thermal expansion is left out.

### Wall time and hardware

Phonons by finite displacements in PET-MAD, supercells of 60 atoms: 65 s of wall time on 16 virtual x86-64 CPUs, loading included
VASP, r²SCAN+rVV10, self-consistent supercell of 60 atoms: a median of 4 min of wall time each (3 to 6 over 16 runs, to the nearest minute), on 60 virtual x86-64 CPUs of shared hosts

## Absorption with the atoms in motion, of NaZn2AsSe in polymorph F3

Structure: F3-1 (Cm), 60 atoms, which stands for 18% of the polymorph's weight at 300 K; these results are for that ordering alone

Displacing a supercell's atoms lets light drive transitions that the static crystal forbids, by momentum or by symmetry, and it shifts and smears the allowed ones. So the independent-particle spectrum of the main supercell of 60 atoms, from the calculation of the gap against temperature, is compared at rest and as displaced for 300 K. Each is VASP's, in r²SCAN+rVV10 at the held density, on a 5×5×2 mesh of 25 distinct wave vectors, with Gaussians of 0.1 eV. It is used up to 4.83 eV, within which the empty bands cover every transition. The density comes from one wave vector and the mesh need not have the crystal's symmetry, so directions that should be alike can differ a little.

### At rest

The least gap on the mesh is 0.8308 eV. VASP printed these diagonal components:

```
  frequency dependent IMAGINARY DIELECTRIC FUNCTION (independent particle, no local field effects) density-density
     E(ev)      X         Y         Z
     0.00000    -0.00000    -0.00000    -0.00000
     0.10000     0.00000     0.00000     0.00000
     0.20000     0.00000     0.00000     0.00000
     0.30000     0.00000     0.00000     0.00000
     0.40000     0.00000     0.00000     0.00000
     0.50000     0.00000     0.00000     0.00000
     0.60000     0.00060     0.00099     0.00000
     0.70000     0.02892     0.03975     0.00000
     0.80000     0.23014     0.26378     0.00002
     0.90000     0.44415     0.44910     0.00002
     1.00000     0.26922     0.25432     0.00001
     1.10000     0.26074     0.29830     0.00002
     1.20000     0.75798     0.79470     0.00002
     1.30000     0.71455     0.70391     0.00001
     1.40000     0.81897     0.85245     0.00001
     1.50000     1.47129     1.55007     0.00001
     1.60000     1.79418     1.75292     0.00007
     1.70000     1.25454     1.22923     0.00296
     1.80000     1.73096     1.84360     0.08412
     1.90000     4.50616     4.80521     0.69346
     2.00000     7.35007     7.37475     0.84616
     2.10000     5.28738     4.95103     0.17804
     2.20000     2.07099     1.87414     0.16995
     2.30000     0.82675     0.78225     0.18959
     2.40000     0.60691     0.62730     0.39031
     2.50000     1.07590     1.09124     0.85869
     2.60000     0.94193     0.90392     1.70883
     2.70000     1.05150     1.17057     2.45064
     2.80000     1.72335     1.73477     1.67005
     2.90000     1.99148     2.01770     0.91395
     3.00000     2.60644     2.57028     0.98548
     3.10000     4.16264     4.13989     2.05221
     3.20000     9.81509     9.83381     2.75728
     3.30000     8.82679     8.63172     2.75219
     3.40000     5.60740     5.56326     5.32507
     3.50000     5.02555     4.98764     6.70444
     3.60000     5.07750     5.03851     5.55740
     3.70000     8.12170     7.87136     8.63961
     3.80000    14.04555    13.56638     9.43753
     3.90000    16.96608    17.02326     7.97146
     4.00000    11.22826    11.28112     8.30170
     4.10000    10.69000    10.61743     9.73438
     4.20000    12.06542    11.92292     9.50965
     4.30000    12.94084    12.72707    11.08966
     4.40000    17.17324    16.91814    11.37285
     4.50000    19.30465    19.06954    11.90750
     4.60000    16.23857    16.16594    10.74849
     4.70000    13.50079    13.32062    10.54878
     4.80000    15.35323    15.13394     8.94895
```

### At 300 K, pattern 1, forward

The least gap on the mesh is 0.5868 eV. VASP printed these diagonal components:

```
  frequency dependent IMAGINARY DIELECTRIC FUNCTION (independent particle, no local field effects) density-density
     E(ev)      X         Y         Z
     0.00000    -0.00000    -0.00000    -0.00000
     0.10000     0.00000     0.00000     0.00000
     0.20000     0.00000     0.00000     0.00001
     0.30000     0.00000     0.00013     0.00004
     0.40000     0.00012     0.01436     0.00051
     0.50000     0.00242     0.22077     0.00709
     0.60000     0.03868     0.46699     0.01527
     0.70000     0.28467     0.18882     0.00832
     0.80000     0.41270     0.10240     0.00525
     0.90000     0.69114     0.10356     0.00437
     1.00000     0.74782     0.31362     0.00702
     1.10000     0.37659     0.78482     0.00730
     1.20000     0.26871     0.71234     0.00376
     1.30000     0.53472     0.94574     0.00213
     1.40000     0.96137     1.26321     0.00520
     1.50000     1.10077     1.05695     0.01477
     1.60000     1.35481     1.38863     0.01304
     1.70000     1.84401     1.36429     0.04329
     1.80000     4.04789     2.65510     0.54237
     1.90000     5.03701     4.52543     1.09484
     2.00000     4.38861     4.64534     0.34881
     2.10000     4.36447     4.54541     0.13234
     2.20000     2.45708     2.64621     0.42974
     2.30000     1.47906     1.35556     0.66735
     2.40000     1.32432     1.19369     0.88589
     2.50000     1.29625     1.36808     2.37253
     2.60000     1.55323     1.36883     2.37544
     2.70000     1.59008     1.61353     1.35062
     2.80000     1.52261     1.77801     1.41289
     2.90000     1.98016     2.00892     1.99066
     3.00000     3.69655     3.37613     2.62955
     3.10000     6.44265     5.66173     3.24510
     3.20000     8.58491     7.46805     4.43656
     3.30000     8.00960     7.61255     5.71370
     3.40000     7.23851     8.12460     6.59468
     3.50000     7.29555     7.63979     7.89365
     3.60000     7.02343     7.34889     9.03236
     3.70000     9.66513     9.54337     9.36089
     3.80000    12.92435    14.04895     9.07399
     3.90000    14.61753    15.29433     9.12424
     4.00000    13.62055    12.96122     9.22254
     4.10000    12.74444    12.56215     9.25078
     4.20000    12.81240    12.81303     9.83450
     4.30000    14.12382    13.20070    10.20080
     4.40000    15.38470    14.35555     9.77226
     4.50000    16.24139    14.96918     9.12342
     4.60000    16.68802    15.53818     8.43874
     4.70000    15.93388    15.24568     8.62830
     4.80000    15.52154    14.75904     9.02866
```

### At 300 K, pattern 1, reversed

The least gap on the mesh is 0.6187 eV. VASP printed these diagonal components:

```
  frequency dependent IMAGINARY DIELECTRIC FUNCTION (independent particle, no local field effects) density-density
     E(ev)      X         Y         Z
     0.00000    -0.00000    -0.00000    -0.00000
     0.10000     0.00000     0.00000     0.00000
     0.20000     0.00000     0.00000     0.00001
     0.30000     0.00001     0.00001     0.00002
     0.40000     0.00139     0.00281     0.00001
     0.50000     0.04244     0.08157     0.00019
     0.60000     0.23737     0.32543     0.00096
     0.70000     0.47707     0.22727     0.00262
     0.80000     0.44719     0.32749     0.00684
     0.90000     0.26497     0.58993     0.00814
     1.00000     0.28101     0.31243     0.00683
     1.10000     0.48844     0.37134     0.00705
     1.20000     0.34235     0.57790     0.00779
     1.30000     0.55302     0.60245     0.00581
     1.40000     1.19445     1.07916     0.00507
     1.50000     1.53796     1.42719     0.00805
     1.60000     1.50530     1.34065     0.01605
     1.70000     1.41432     1.36437     0.06212
     1.80000     2.38521     4.36971     0.47082
     1.90000     3.89104     6.16624     0.79387
     2.00000     5.21750     3.44751     0.30918
     2.10000     4.94275     3.03767     0.24841
     2.20000     2.23506     2.40762     0.31885
     2.30000     1.37813     1.75418     0.50978
     2.40000     1.22359     1.12437     1.06266
     2.50000     1.22724     1.21126     1.62715
     2.60000     1.44363     1.63228     1.89602
     2.70000     1.84172     1.71340     1.72672
     2.80000     2.24200     1.99686     1.89037
     2.90000     2.74376     2.39132     1.94641
     3.00000     4.10010     3.81577     1.92633
     3.10000     5.95605     7.87663     2.49926
     3.20000     7.88078     8.46527     3.47684
     3.30000     8.14167     6.88974     4.22435
     3.40000     6.46199     6.04217     4.81958
     3.50000     6.91291     6.35830     5.39192
     3.60000     8.75527     7.84426     6.11490
     3.70000    11.79571    11.47038     6.85552
     3.80000    14.94536    14.30794     7.07512
     3.90000    13.55455    12.77279     8.04361
     4.00000    11.07230    11.09644     8.98146
     4.10000    11.80997    11.05537     9.02451
     4.20000    13.78463    13.15044     9.85895
     4.30000    14.31692    15.08604    11.06053
     4.40000    15.80900    15.74170    11.09345
     4.50000    16.50147    15.64130    11.17335
     4.60000    15.18728    15.13731    10.76112
     4.70000    15.40966    15.61131    10.07397
     4.80000    15.96159    15.84959     9.75246
```

### At 300 K, pattern 2, forward

The least gap on the mesh is 0.5613 eV. VASP printed these diagonal components:

```
  frequency dependent IMAGINARY DIELECTRIC FUNCTION (independent particle, no local field effects) density-density
     E(ev)      X         Y         Z
     0.00000     0.00000     0.00000     0.00000
     0.10000     0.00000     0.00001     0.00002
     0.20000     0.00001     0.00002     0.00004
     0.30000     0.00048     0.00038     0.00006
     0.40000     0.03247     0.02524     0.00008
     0.50000     0.30076     0.23357     0.00043
     0.60000     0.42754     0.33394     0.00146
     0.70000     0.39061     0.39795     0.00590
     0.80000     0.50078     0.62354     0.00707
     0.90000     0.25846     0.33398     0.00402
     1.00000     0.27927     0.31272     0.00381
     1.10000     0.52982     0.55459     0.00534
     1.20000     0.64157     0.79391     0.00536
     1.30000     1.02616     1.46187     0.00738
     1.40000     1.24486     1.15269     0.00906
     1.50000     1.60288     1.03147     0.01750
     1.60000     1.47889     1.36346     0.01969
     1.70000     2.62853     2.79722     0.01802
     1.80000     3.34965     5.22473     0.15195
     1.90000     2.72794     5.57046     0.97827
     2.00000     4.75733     3.53219     0.97289
     2.10000     4.65152     2.23680     0.16800
     2.20000     1.72270     1.36310     0.17024
     2.30000     1.30410     1.32134     0.51168
     2.40000     1.46959     1.58433     0.66658
     2.50000     1.38495     1.66422     1.19195
     2.60000     1.78222     2.04348     2.63789
     2.70000     2.49446     2.47044     2.82871
     2.80000     2.04630     1.85860     1.74885
     2.90000     2.65039     2.38279     1.60636
     3.00000     3.72212     4.44171     1.92592
     3.10000     5.75609     7.82443     3.49102
     3.20000     7.43898     7.73039     4.54346
     3.30000     7.90022     6.50354     4.92356
     3.40000     7.51792     6.92391     5.97409
     3.50000     7.01709     7.33976     7.19671
     3.60000     8.57676     9.22807     8.48760
     3.70000    11.45851    12.78410     8.63091
     3.80000    13.63073    13.92522     8.67734
     3.90000    12.64544    12.75906     8.56246
     4.00000    11.43725    11.52546     8.61602
     4.10000    11.54778    12.05042     8.64682
     4.20000    12.67306    12.97359     9.08814
     4.30000    14.42645    13.73661     9.91178
     4.40000    15.63112    14.30434    10.30667
     4.50000    15.84877    14.83472    10.48834
     4.60000    16.74472    16.15651    10.83215
     4.70000    16.81520    15.85608    10.50513
     4.80000    15.24333    14.85538     9.40713
```

### At 300 K, pattern 2, reversed

The least gap on the mesh is 0.5557 eV. VASP printed these diagonal components:

```
  frequency dependent IMAGINARY DIELECTRIC FUNCTION (independent particle, no local field effects) density-density
     E(ev)      X         Y         Z
     0.00000     0.00000     0.00000     0.00000
     0.10000     0.00000     0.00000     0.00000
     0.20000     0.00000     0.00000     0.00000
     0.30000     0.00027     0.00036     0.00003
     0.40000     0.01659     0.02229     0.00081
     0.50000     0.15758     0.19464     0.00635
     0.60000     0.38857     0.30220     0.00965
     0.70000     0.45825     0.18500     0.00641
     0.80000     0.27588     0.26886     0.00731
     0.90000     0.14660     0.30420     0.00808
     1.00000     0.29362     0.23450     0.00571
     1.10000     0.80602     0.43290     0.00621
     1.20000     0.90462     0.54654     0.00637
     1.30000     1.32312     1.08979     0.00549
     1.40000     1.22463     1.72493     0.01376
     1.50000     1.37541     2.16053     0.02778
     1.60000     1.72870     1.83075     0.20853
     1.70000     2.40850     1.89485     0.66319
     1.80000     4.99632     3.34958     0.41115
     1.90000     4.47164     3.78665     0.07059
     2.00000     3.38845     4.01873     0.12171
     2.10000     3.09482     3.59784     0.69166
     2.20000     1.90878     2.54510     1.03878
     2.30000     1.14777     1.60473     0.73982
     2.40000     1.28263     1.28786     1.15698
     2.50000     1.43946     1.55868     1.53244
     2.60000     2.03103     2.09169     1.62622
     2.70000     2.14546     2.40762     1.66099
     2.80000     2.35245     2.23733     1.55385
     2.90000     2.75841     2.45610     2.08287
     3.00000     3.63619     3.53289     2.76123
     3.10000     5.78326     5.10365     3.47415
     3.20000     6.81711     6.88645     4.30345
     3.30000     8.78936     8.37759     5.53054
     3.40000     7.63603     7.82274     6.28238
     3.50000     6.52375     7.31936     7.05926
     3.60000     7.64970     8.49484     7.59081
     3.70000    10.40180    10.85839     8.08659
     3.80000    13.93508    13.43332     8.65600
     3.90000    14.08239    14.08236     9.40113
     4.00000    12.74668    13.06269     9.59658
     4.10000    11.86673    11.98890     9.26728
     4.20000    12.18500    12.34251     9.30691
     4.30000    13.25393    13.62651     9.40091
     4.40000    14.86377    14.73091     9.70857
     4.50000    15.94352    15.83110     9.72723
     4.60000    15.13462    15.27699     9.44351
     4.70000    14.97689    14.32352     9.12811
     4.80000    15.41809    14.59520     8.95909
```

### The onset and the weight

VASP's data file has the same curves more finely. Averaged over the three directions, over steps of 0.02 eV, and over each pair of arrangements, they are:

```
E (eV), at rest, pattern 1, pattern 2
0.28 0.0000 0.0000 0.0001
0.30 0.0000 0.0000 0.0003
0.32 0.0000 0.0001 0.0007
0.34 0.0000 0.0002 0.0018
0.36 0.0000 0.0006 0.0040
0.38 0.0000 0.0015 0.0085
0.40 0.0000 0.0033 0.0166
0.42 0.0000 0.0068 0.0300
0.44 0.0000 0.0131 0.0501
0.46 0.0000 0.0234 0.0777
0.48 0.0000 0.0387 0.1115
0.50 0.0000 0.0594 0.1488
0.52 0.0000 0.0848 0.1849
0.54 0.0000 0.1128 0.2148
0.56 0.0001 0.1401 0.2348
0.58 0.0002 0.1635 0.2437
0.60 0.0006 0.1803 0.2436
0.62 0.0014 0.1901 0.2383
0.64 0.0031 0.1941 0.2327
0.66 0.0065 0.1952 0.2303
0.68 0.0128 0.1961 0.2331
0.70 0.0232 0.1982 0.2409
0.72 0.0393 0.2018 0.2522
0.74 0.0619 0.2058 0.2645
0.76 0.0913 0.2095 0.2750
0.78 0.1263 0.2128 0.2809
0.80 0.1647 0.2171 0.2800
0.82 0.2034 0.2241 0.2709
0.84 0.2391 0.2349 0.2535
0.86 0.2684 0.2489 0.2296
0.88 0.2885 0.2639 0.2025
0.90 0.2969 0.2767 0.1762
0.92 0.2923 0.2845 0.1552
0.94 0.2745 0.2864 0.1436
0.96 0.2458 0.2838 0.1445
0.98 0.2106 0.2798 0.1597
1.00 0.1749 0.2785 0.1890
1.02 0.1454 0.2826 0.2296
1.04 0.1282 0.2931 0.2764
1.06 0.1280 0.3083 0.3224
1.08 0.1476 0.3249 0.3611
1.10 0.1875 0.3388 0.3884
1.12 0.2459 0.3467 0.4044
1.14 0.3174 0.3467 0.4138
1.16 0.3936 0.3397 0.4248
1.18 0.4634 0.3289 0.4461
1.20 0.5160 0.3192 0.4843
1.22 0.5440 0.3164 0.5407
1.24 0.5462 0.3252 0.6113
1.26 0.5280 0.3488 0.6876
1.28 0.4998 0.3881 0.7593
1.30 0.4736 0.4413 0.8178
1.32 0.4587 0.5047 0.8586
1.34 0.4600 0.5732 0.8818
1.36 0.4779 0.6406 0.8912
1.38 0.5110 0.7013 0.8934
1.40 0.5581 0.7506 0.8954
1.42 0.6200 0.7863 0.9036
1.44 0.6983 0.8100 0.9224
1.46 0.7926 0.8260 0.9531
1.48 0.8984 0.8404 0.9930
1.50 1.0065 0.8580 1.0356
1.52 1.1041 0.8805 1.0723
1.54 1.1780 0.9052 1.0960
1.56 1.2178 0.9264 1.1044
1.58 1.2181 0.9376 1.1032
1.60 1.1805 0.9357 1.1065
1.62 1.1129 0.9234 1.1333
1.64 1.0287 0.9100 1.2024
1.66 0.9440 0.9098 1.3264
1.68 0.8740 0.9405 1.5077
1.70 0.8311 1.0194 1.7370
1.72 0.8233 1.1615 1.9965
1.74 0.8549 1.3765 2.2639
1.76 0.9285 1.6658 2.5172
1.78 1.0486 2.0190 2.7374
1.80 1.2239 2.4120 2.9103
1.82 1.4684 2.8068 3.0262
1.84 1.7989 3.1569 3.0803
1.86 2.2270 3.4180 3.0745
1.88 2.7488 3.5600 3.0192
1.90 3.3358 3.5783 2.9340
1.92 3.9335 3.4963 2.8452
1.94 4.4723 3.3588 2.7786
1.96 4.8851 3.2171 2.7513
1.98 5.1258 3.1123 2.7636
2.00 5.1793 3.0625 2.7980
2.02 5.0584 3.0590 2.8242
2.04 4.7928 3.0721 2.8103
2.06 4.4173 3.0640 2.7351
2.08 3.9660 3.0031 2.5953
2.10 3.4715 2.8744 2.4052
2.12 2.9673 2.6829 2.1894
2.14 2.4849 2.4490 1.9733
2.16 2.0504 2.2001 1.7752
2.18 1.6793 1.9617 1.6037
2.20 1.3756 1.7514 1.4597
2.22 1.1340 1.5774 1.3409
2.24 0.9450 1.4397 1.2457
2.26 0.7985 1.3337 1.1742
2.28 0.6859 1.2529 1.1276
2.30 0.6010 1.1917 1.1064
2.32 0.5395 1.1466 1.1086
2.34 0.5005 1.1169 1.1295
2.36 0.4856 1.1038 1.1627
2.38 0.4989 1.1099 1.2016
2.40 0.5435 1.1371 1.2412
2.42 0.6185 1.1860 1.2793
2.44 0.7166 1.2544 1.3166
2.46 0.8242 1.3375 1.3563
2.48 0.9254 1.4277 1.4034
2.50 1.0069 1.5164 1.4631
2.52 1.0631 1.5949 1.5402
2.54 1.0977 1.6559 1.6381
2.56 1.1215 1.6954 1.7569
2.58 1.1476 1.7127 1.8924
2.60 1.1860 1.7107 2.0350
2.62 1.2409 1.6954 2.1699
2.64 1.3108 1.6742 2.2797
2.66 1.3910 1.6543 2.3483
2.68 1.4752 1.6418 2.3658
2.70 1.5570 1.6401 2.3320
2.72 1.6294 1.6510 2.2578
2.74 1.6851 1.6743 2.1625
2.76 1.7178 1.7091 2.0696
2.78 1.7247 1.7541 2.0003
2.80 1.7084 1.8075 1.9690
2.82 1.6773 1.8672 1.9800
2.84 1.6438 1.9319 2.0295
2.86 1.6208 2.0020 2.1084
2.88 1.6187 2.0817 2.2081
2.90 1.6427 2.1786 2.3239
2.92 1.6925 2.3034 2.4575
2.94 1.7636 2.4673 2.6163
2.96 1.8497 2.6793 2.8105
2.98 1.9465 2.9440 3.0497
3.00 2.0553 3.2603 3.3399
3.02 2.1857 3.6219 3.6798
3.04 2.3577 4.0185 4.0599
3.06 2.6026 4.4369 4.4624
3.08 2.9587 4.8624 4.8631
3.10 3.4623 5.2786 5.2355
3.12 4.1322 5.6692 5.5575
3.14 4.9516 6.0186 5.8163
3.16 5.8551 6.3139 6.0130
3.18 6.7325 6.5469 6.1619
3.20 7.4510 6.7148 6.2867
3.22 7.8935 6.8197 6.4110
3.24 7.9969 6.8676 6.5500
3.26 7.7747 6.8672 6.7049
3.28 7.3121 6.8288 6.8625
3.30 6.7386 6.7645 7.0016
3.32 6.1874 6.6884 7.1012
3.34 5.7614 6.6158 7.1485
3.36 5.5127 6.5618 7.1427
3.38 5.4408 6.5379 7.0953
3.40 5.5027 6.5490 7.0263
3.42 5.6299 6.5924 6.9593
3.44 5.7474 6.6596 6.9168
3.46 5.7927 6.7401 6.9165
3.48 5.7316 6.8263 6.9694
3.50 5.5686 6.9158 7.0795
3.52 5.3469 7.0127 7.2446
3.54 5.1361 7.1263 7.4592
3.56 5.0120 7.2687 7.7167
3.58 5.0350 7.4528 8.0115
3.60 5.2356 7.6905 8.3399
3.62 5.6118 7.9902 8.6998
3.64 6.1363 8.3560 9.0888
3.66 6.7692 8.7847 9.5025
3.68 7.4711 9.2661 9.9333
3.70 8.2124 9.7826 10.3694
3.72 8.9789 10.3116 10.7953
3.74 9.7724 10.8277 11.1929
3.76 10.6022 11.3056 11.5434
3.78 11.4691 11.7218 11.8295
3.80 12.3467 12.0565 12.0376
3.82 13.1688 12.2945 12.1603
3.84 13.8350 12.4269 12.1982
3.86 14.2349 12.4532 12.1598
3.88 14.2859 12.3820 12.0608
3.90 13.9667 12.2310 11.9209
3.92 13.3318 12.0246 11.7600
3.94 12.5009 11.7901 11.5949
3.96 11.6265 11.5539 11.4372
3.98 10.8538 11.3388 11.2930
4.00 10.2864 11.1622 11.1653
4.02 9.9677 11.0355 11.0564
4.04 9.8810 10.9642 10.9698
4.06 9.9660 10.9492 10.9109
4.08 10.1443 10.9883 10.8854
4.10 10.3458 11.0773 10.8970
4.12 10.5281 11.2110 10.9463
4.14 10.6826 11.3832 11.0298
4.16 10.8258 11.5861 11.1418
4.18 10.9825 11.8097 11.2765
4.20 11.1677 12.0421 11.4292
4.22 11.3782 12.2708 11.5975
4.24 11.5968 12.4848 11.7803
4.26 11.8088 12.6773 11.9763
4.28 12.0183 12.8467 12.1822
4.30 12.2577 12.9975 12.3925
4.32 12.5793 13.1377 12.5990
4.34 13.0335 13.2757 12.7932
4.36 13.6407 13.4161 12.9687
4.38 14.3723 13.5574 13.1226
4.40 15.1511 13.6916 13.2566
4.42 15.8721 13.8074 13.3755
4.44 16.4357 13.8937 13.4848
4.46 16.7761 13.9440 13.5885
4.48 16.8737 13.9579 13.6871
4.50 16.7494 13.9402 13.7781
4.52 16.4470 13.8983 13.8563
4.54 16.0161 13.8399 13.9152
4.56 15.5029 13.7714 13.9488
4.58 14.9475 13.6981 13.9536
4.60 14.3860 13.6255 13.9299
4.62 13.8513 13.5602 13.8823
4.64 13.3719 13.5093 13.8186
4.66 12.9707 13.4788 13.7472
4.68 12.6644 13.4715 13.6741
4.70 12.4638 13.4846 13.6006
4.72 12.3752 13.5098 13.5232
4.74 12.4022 13.5346 13.4358
4.76 12.5454 13.5452 13.3330
4.78 12.7998 13.5288 13.2131
4.80 13.1494 13.4762 13.0793
```

Each is summed from zero, a row standing for 0.01 eV on either side, and the table gives the photon energy by which the area reaches each value. Areas are used since the mesh leaves spikes in the curve itself.

| Area under ε₂ from zero (eV) | Reached at rest by (eV) | At 300 K, pattern 1 (eV) | At 300 K, pattern 2 (eV) | Shift (meV) |
| --- | --- | --- | --- | --- |
| 0.01 | 0.806 | 0.572 | 0.515 | −263 ± 28 |
| 0.03 | 0.888 | 0.679 | 0.604 | −246 ± 38 |
| 0.1 | 1.182 | 0.973 | 0.884 | −253 ± 44 |
| 0.3 | 1.514 | 1.442 | 1.352 | −117 ± 45 |
| 1 | 1.949 | 1.897 | 1.828 | −87 ± 34 |
| 3 | 3.035 | 2.918 | 2.829 | −162 ± 44 |

The area in each window, in eV, shows how the motion changes the absorption there.

| Window (eV) | At rest | At 300 K |
| --- | --- | --- |
| 0.0 to 0.5 | 0.0000 | 0.0049 ± 0.0026 |
| 0.5 to 1.0 | 0.0588 | 0.1081 ± 0.0030 |
| 1.0 to 1.5 | 0.2266 | 0.2802 ± 0.0392 |
| 1.5 to 2.0 | 0.9731 | 1.0259 ± 0.0342 |
| 2.0 to 2.5 | 0.9035 | 0.8772 ± 0.0433 |
| 2.5 to 3.0 | 0.7609 | 1.0292 ± 0.0669 |
| 3.0 to 3.5 | 2.7105 | 3.0664 ± 0.0166 |
| 3.5 to 4.0 | 4.7773 | 5.1396 ± 0.0498 |
| 4.0 to 4.5 | 6.2361 | 6.1338 ± 0.0974 |

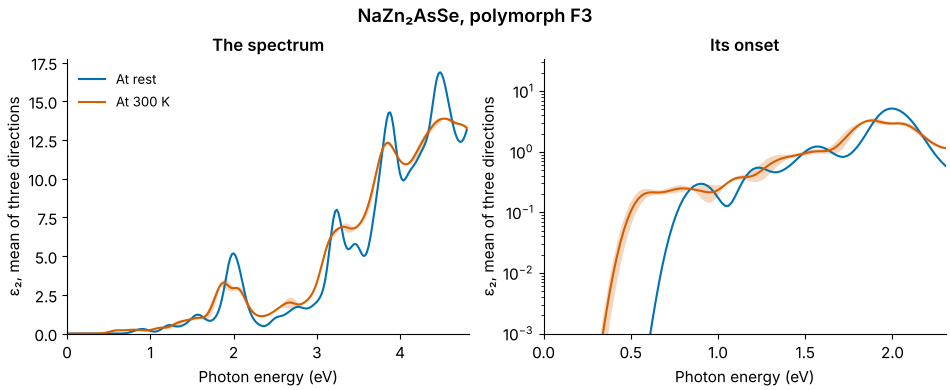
The imaginary part of the permittivity in a supercell of 60 atoms, at rest and displaced as at 300 K, on a linear and a logarithmic scale. The shading spans the two pairs of arrangements. Both curves have the same Gaussian smearing of 0.1 eV.

### Limits

The mesh's least gap at rest is 0.83 eV, against 0.79 eV at the wave vectors where the gap's shift is followed. A mesh this coarse can leave false peaks in either curve, and no finer one was tried.

The smallest areas can follow the smearing's tail and each arrangement's outermost levels, whose least gaps on the mesh are 0.59, 0.62, 0.56 and 0.56 eV. Those depend on the supercell's size, so these shifts aren't the gap's.

Electrons and holes don't interact, the gap is that of r²SCAN+rVV10, and spin–orbit coupling, thermal expansion and polar waves longer than the supercell are left out.

The bars are half the difference between two pairs of arrangements, and at least one in the last digit. They cover sampling alone, and two pairs can agree by chance.

The displacements are those of PET-MAD's harmonic phonons, and DFT's restoring work on them is 1.05 times the harmonic one.

### Wall time and hardware

VASP, r²SCAN+rVV10, self-consistent density and optical spectrum of a supercell of 60 atoms: a median of 20 min of wall time each (17 to 26 over 5 runs, to the nearest minute), on 60 virtual x86-64 CPUs of shared hosts, with one rank on each or on every other one
